# Simulated properties of Na3Li3In3Ga3Cu4C4, polymorph S1 (part 1 of 3)

The nominal charges in Na3Li3In3Ga3Cu4C4 are Na +1, Li +1, In +1, Ga +1, Cu +1 and C -4. A structure search gave the polymorphs and their orderings their names. “The learned potential” is the interatomic potential of that search. PET-MAD and PET-OMat are open learned potentials, and are named wherever they're used. Our DFT code, like VASP, is a plane-wave DFT code. These logs supplement a report on the compound, whose other calculations supply the inputs that aren't derived here.

S1, an ordered state, as partly relaxed in r²SCAN+rVV10 with no U, in fractional coordinates:
P1; a 6.302, b 9.293, c 17.653, α 92.2, β 97.0, γ 101.7
Na 0.509 0.526 0.616
Na 0.686 0.859 0.493
Na 0.099 0.329 0.223
Na 0.579 0.263 0.226
Na 0.999 0.535 0.507
Na 0.885 0.204 0.611
Na 0.347 0.195 0.499
Na 0.952 0.010 0.360
Na 0.252 0.888 0.608
Li 0.652 0.345 0.393
Li 0.146 0.998 0.182
Li 0.625 0.844 0.170
Li 0.458 0.012 0.387
Li 0.168 0.376 0.396
Li 0.292 0.700 0.400
Li 0.805 0.626 0.228
Li 0.792 0.655 0.384
Li 0.306 0.669 0.252
In 0.435 0.717 0.768
In 0.155 0.230 0.044
In 0.415 0.519 0.111
In 0.025 0.558 0.687
In 0.380 0.966 0.042
In 0.634 0.063 0.801
In 0.132 0.066 0.771
In 0.776 0.860 0.671
In 0.074 0.719 0.106
Ga 0.753 0.376 0.771
Ga 0.727 0.341 0.067
Ga 0.943 0.751 0.806
Ga 0.710 0.345 0.921
Ga 0.022 0.999 0.927
Ga 0.326 0.388 0.799
Ga 0.421 0.223 0.681
Ga 0.797 0.098 0.118
Ga 0.388 0.684 0.965
Cu 0.664 0.571 0.867
Cu 0.052 0.491 0.997
Cu 0.013 0.737 0.949
Cu 0.022 0.258 0.879
Cu 0.365 0.161 0.917
Cu 0.368 0.423 0.944
Cu 0.774 0.866 0.035
Cu 0.316 0.892 0.881
Cu 0.676 0.831 0.897
Cu 0.716 0.094 0.963
Cu 0.071 0.530 0.855
Cu 0.716 0.587 0.014
C 0.396 0.538 0.476
C 0.584 0.531 0.463
C 0.269 0.121 0.286
C 0.324 0.214 0.341
C 0.752 0.149 0.458
C 0.927 0.242 0.461
C 0.657 0.782 0.285
C 0.562 0.815 0.339
C 0.225 0.908 0.462
C 0.058 0.807 0.457
C 0.052 0.548 0.312
C 0.877 0.457 0.316
Na has 2 to 8 C at 2.50–3.18 Å; Li has 1 to 6 C at 2.08–2.52 Å; C–C contacts of 1.25–1.26 Å; Cu–Cu contacts of 2.43–2.51 Å; Ga–Cu contacts of 2.39–2.40 Å.
By those neighbours, the Na polyhedra share corners, edges and faces with one another and form sheets; the Li polyhedra share corners, edges and faces with one another and form sheets; no two In share an anion; no two Ga share an anion; no two Cu share an anion. All the bonds between cations and anions together form isolated groups and sheets.

A calculation below may use another cell or other axes, or relax the structure again.

## Vibrations at the zone centre, in DFT: polymorph S1 of Na3Li3In3Ga3Cu4C4

### The relaxed cell

Frequencies are curvatures of the energy at its minimum, and a low one moves a lot with a small error in the structure. So the cell and the atoms were relaxed again with the settings that give the forces: r²SCAN+rVV10 in our DFT code, with projector-augmented waves up to 500 eV and a mesh of 6×4×2 k-points through Γ. All the runs here are without spin polarisation or spin–orbit coupling, so what follows holds for the unpolarised crystal only. Our DFT code's steps follow, between which the energy can also shift slightly as the basis follows the cell. The aim was forces under 0.004 eV/Å and stresses under 0.01 GPa.

| Step | Energy above the lowest (meV/atom) | Largest force component (eV/Å) | Pressure (GPa) |
| --- | --- | --- | --- |
| 1 | 0.596 | 0.2519 | -0.058 |
| 2 | 0.236 | 0.0708 | 0.081 |
| 3 | 0.109 | 0.0681 | 0.041 |
| 4 | 0.039 | 0.0287 | 0.014 |
| 5 | 0.006 | 0.0090 | 0.006 |
| 6 | 0.003 | 0.0056 | -0.001 |
| 7 | 0.002 | 0.0019 | -0.001 |
| 8 | 0.000 | 0.0019 | -0.001 |

The volume went from 16.710 to 16.714 Å³ per atom. The total energy at rest is -3040.2071 eV per atom, which compares only with runs of the same build and settings. The space group is P1 and the point group 1. The primitive cell that it returned, averaged over that symmetry, has these vectors, as rows in Å. They fix the Cartesian axes x, y and z of every tensor below:

```
 6.3083   0.0019  -0.0122
-1.8824   9.1454   0.0099
-2.1943  -1.1383  17.3851
```

| Atom | Fractional coordinates in the primitive cell |
| --- | --- |
| Li1 | 0.65024 0.34448 0.39255 |
| Li2 | 0.14378 0.99913 0.18106 |
| Li3 | 0.62235 0.84461 0.16920 |
| Li4 | 0.45612 0.01047 0.38660 |
| Li5 | 0.16860 0.37555 0.39666 |
| Li6 | 0.29265 0.69824 0.40050 |
| Li7 | 0.80519 0.62647 0.22693 |
| Li8 | 0.79316 0.65390 0.38404 |
| Li9 | 0.30733 0.66689 0.25293 |
| C1 | 0.39491 0.53689 0.47836 |
| C2 | 0.57869 0.53084 0.46022 |
| C3 | 0.26694 0.11998 0.28480 |
| C4 | 0.32281 0.21405 0.34024 |
| C5 | 0.75018 0.14811 0.45732 |
| C6 | 0.92529 0.24144 0.46056 |
| C7 | 0.65712 0.78091 0.28478 |
| C8 | 0.56256 0.81506 0.33912 |
| C9 | 0.22347 0.90668 0.46177 |
| C10 | 0.05908 0.80453 0.45795 |
| C11 | 0.05184 0.54686 0.31174 |
| C12 | 0.87661 0.45664 0.31484 |
| Na1 | 0.51431 0.52833 0.61819 |
| Na2 | 0.68750 0.85999 0.49386 |
| Na3 | 0.09819 0.33000 0.22253 |
| Na4 | 0.57748 0.26205 0.22486 |
| Na5 | 0.99937 0.53403 0.50839 |
| Na6 | 0.88107 0.20495 0.61097 |
| Na7 | 0.34282 0.19171 0.49890 |
| Na8 | 0.95022 0.00942 0.35918 |
| Na9 | 0.24762 0.88517 0.60927 |
| Cu1 | 0.66708 0.57035 0.86666 |
| Cu2 | 0.04904 0.49008 0.99646 |
| Cu3 | 0.01675 0.73795 0.94924 |
| Cu4 | 0.02206 0.25808 0.87864 |
| Cu5 | 0.36701 0.16171 0.91728 |
| Cu6 | 0.36993 0.42284 0.94538 |
| Cu7 | 0.79340 0.87118 0.03732 |
| Cu8 | 0.31884 0.89347 0.88099 |
| Cu9 | 0.67783 0.82874 0.89961 |
| Cu10 | 0.71692 0.09311 0.96304 |
| Cu11 | 0.06893 0.52896 0.85481 |
| Cu12 | 0.71747 0.59240 0.01531 |
| Ga1 | 0.75310 0.37250 0.77087 |
| Ga2 | 0.72223 0.34309 0.06672 |
| Ga3 | 0.94531 0.75251 0.80641 |
| Ga4 | 0.71070 0.34456 0.92013 |
| Ga5 | 0.02176 0.99963 0.92522 |
| Ga6 | 0.32515 0.38833 0.79887 |
| Ga7 | 0.41870 0.22347 0.68148 |
| Ga8 | 0.79715 0.10010 0.11557 |
| Ga9 | 0.38728 0.68299 0.96353 |
| In1 | 0.43524 0.72033 0.77003 |
| In2 | 0.15478 0.22957 0.04282 |
| In3 | 0.41365 0.51889 0.11014 |
| In4 | 0.03030 0.55599 0.68948 |
| In5 | 0.38125 0.96577 0.04081 |
| In6 | 0.63148 0.06260 0.80239 |
| In7 | 0.13124 0.06808 0.77100 |
| In8 | 0.76875 0.86502 0.67350 |
| In9 | 0.08209 0.71913 0.10617 |

On the 6×4×2 k-mesh, r²SCAN+rVV10 gives this structure no gap. The levels are filled as a metal's, with a Gaussian smearing of 0.1 eV, and the frequencies can depend on both that width and the mesh. The response to an electric field wasn't calculated, as that is done here only for gaps above 0.3 eV.

### Displaced cells and force constants

Each atom that symmetry doesn't relate to an earlier one was moved by 0.015 Å, in as many directions as its site's symmetry needs, and in both senses unless symmetry turns one into the other. That takes 360 cells, where there would be 360 without symmetry. Our DFT code returned these energies in eV (at zero smearing) and forces along x, y and z in eV/Å, with the shifts in Å:

```
at rest; energy -182412.426177
Li1 0.00105 -0.00017 -0.00057
Li2 0.00130 -0.00002 0.00149
Li3 -0.00062 -0.00014 0.00085
Li4 0.00096 -0.00052 -0.00119
Li5 -0.00093 -0.00026 -0.00086
Li6 -0.00006 0.00028 -0.00030
Li7 -0.00143 0.00193 0.00087
Li8 0.00033 -0.00035 0.00036
Li9 -0.00054 0.00017 0.00066
C1 -0.00015 -0.00084 -0.00005
C2 -0.00048 -0.00046 -0.00017
C3 -0.00153 0.00178 0.00081
C4 0.00009 -0.00022 -0.00110
C5 -0.00091 0.00013 0.00136
C6 -0.00039 -0.00034 0.00155
C7 0.00077 -0.00030 -0.00050
C8 0.00047 -0.00148 -0.00081
C9 0.00066 0.00077 0.00071
C10 0.00076 0.00000 0.00002
C11 0.00135 -0.00040 -0.00026
C12 0.00051 0.00105 -0.00079
Na1 0.00027 0.00022 0.00048
Na2 0.00032 0.00001 -0.00053
Na3 0.00028 -0.00034 0.00073
Na4 -0.00071 -0.00123 0.00072
Na5 0.00020 -0.00010 -0.00060
Na6 0.00057 0.00014 -0.00069
Na7 -0.00030 -0.00007 -0.00022
Na8 -0.00053 0.00046 -0.00059
Na9 0.00013 -0.00033 -0.00003
Cu1 -0.00034 -0.00020 -0.00005
Cu2 -0.00019 0.00012 -0.00027
Cu3 0.00037 -0.00013 -0.00012
Cu4 -0.00040 0.00008 0.00003
Cu5 0.00087 0.00058 0.00014
Cu6 -0.00031 -0.00071 0.00029
Cu7 0.00107 -0.00055 0.00010
Cu8 -0.00048 0.00048 -0.00041
Cu9 -0.00006 -0.00013 0.00005
Cu10 -0.00019 0.00000 -0.00051
Cu11 0.00030 -0.00006 0.00022
Cu12 -0.00034 0.00051 0.00071
Ga1 -0.00026 0.00002 -0.00046
Ga2 0.00152 -0.00090 -0.00089
Ga3 0.00016 -0.00083 -0.00009
Ga4 -0.00036 -0.00054 0.00107
Ga5 0.00044 0.00006 -0.00024
Ga6 -0.00010 0.00076 -0.00055
Ga7 0.00013 0.00078 0.00053
Ga8 -0.00060 0.00189 -0.00154
Ga9 -0.00040 0.00014 -0.00017
In1 -0.00021 -0.00029 0.00023
In2 -0.00037 -0.00008 0.00099
In3 -0.00129 -0.00044 0.00076
In4 0.00024 -0.00014 -0.00132
In5 0.00060 0.00021 -0.00007
In6 0.00015 -0.00030 0.00012
In7 0.00000 0.00007 0.00029
In8 -0.00074 -0.00022 -0.00047
In9 -0.00063 0.00049 0.00024

Li1 moved by 0.01500 0.00000 -0.00003; energy -182412.425838
Li1 -0.04627 -0.00568 0.00036
Li2 0.00143 0.00035 0.00222
Li3 -0.00066 -0.00007 0.00092
Li4 -0.00072 0.00037 -0.00195
Li5 0.00924 -0.00048 -0.00047
Li6 0.00107 0.00015 0.00086
Li7 -0.00208 0.00268 0.00010
Li8 -0.00153 0.00094 0.00069
Li9 0.00005 0.00054 0.00066
C1 -0.00163 0.00084 0.00029
C2 0.00744 -0.00726 -0.00461
C3 0.00075 -0.00067 -0.00324
C4 0.00645 0.00562 0.00649
C5 0.00641 -0.00289 0.00389
C6 0.00042 -0.00227 0.00258
C7 0.00098 -0.00062 -0.00041
C8 0.00065 -0.00113 -0.00097
C9 0.00065 0.00076 0.00123
C10 0.00071 0.00016 -0.00042
C11 -0.00164 -0.00036 -0.00252
C12 0.01455 0.00579 -0.00238
Na1 0.00023 0.00038 -0.00042
Na2 -0.00006 -0.00150 -0.00050
Na3 0.00175 -0.00122 0.00104
Na4 -0.00312 -0.00153 0.00032
Na5 0.00207 0.00322 0.00318
Na6 0.00049 0.00015 0.00028
Na7 0.00248 0.00348 -0.00424
Na8 0.00119 0.00005 -0.00137
Na9 0.00024 -0.00048 -0.00011
Cu1 -0.00035 -0.00020 -0.00008
Cu2 -0.00019 0.00014 -0.00032
Cu3 0.00036 -0.00015 -0.00009
Cu4 -0.00040 0.00010 0.00005
Cu5 0.00086 0.00058 0.00009
Cu6 -0.00029 -0.00071 0.00029
Cu7 0.00108 -0.00051 0.00012
Cu8 -0.00048 0.00047 -0.00037
Cu9 -0.00007 -0.00010 0.00006
Cu10 -0.00023 0.00004 -0.00055
Cu11 0.00031 -0.00007 0.00022
Cu12 -0.00033 0.00052 0.00068
Ga1 -0.00027 0.00003 -0.00048
Ga2 0.00152 -0.00092 -0.00084
Ga3 0.00017 -0.00078 -0.00014
Ga4 -0.00036 -0.00058 0.00110
Ga5 0.00044 0.00010 -0.00023
Ga6 -0.00011 0.00077 -0.00057
Ga7 0.00010 0.00068 0.00054
Ga8 -0.00064 0.00193 -0.00163
Ga9 -0.00039 0.00013 -0.00017
In1 -0.00021 -0.00026 0.00018
In2 -0.00043 -0.00012 0.00091
In3 -0.00123 -0.00043 0.00070
In4 0.00029 -0.00022 -0.00132
In5 0.00056 0.00018 -0.00010
In6 0.00014 -0.00033 0.00015
In7 0.00002 0.00006 0.00037
In8 -0.00076 -0.00002 -0.00052
In9 -0.00070 0.00034 0.00043

Li1 moved by -0.01500 0.00000 0.00003; energy -182412.425807
Li1 0.04848 0.00564 -0.00118
Li2 0.00118 -0.00039 0.00076
Li3 -0.00057 -0.00022 0.00079
Li4 0.00264 -0.00139 -0.00044
Li5 -0.01116 -0.00002 -0.00127
Li6 -0.00118 0.00042 -0.00147
Li7 -0.00078 0.00116 0.00165
Li8 0.00218 -0.00169 0.00004
Li9 -0.00112 -0.00020 0.00065
C1 0.00126 -0.00262 -0.00043
C2 -0.00835 0.00661 0.00444
C3 -0.00379 0.00422 0.00486
C4 -0.00708 -0.00656 -0.00906
C5 -0.00815 0.00312 -0.00110
C6 -0.00097 0.00135 0.00071
C7 0.00056 0.00001 -0.00059
C8 0.00030 -0.00184 -0.00064
C9 0.00068 0.00078 0.00019
C10 0.00082 -0.00016 0.00047
C11 0.00437 -0.00037 0.00203
C12 -0.01313 -0.00340 0.00030
Na1 0.00031 0.00007 0.00137
Na2 0.00071 0.00151 -0.00056
Na3 -0.00121 0.00054 0.00043
Na4 0.00169 -0.00091 0.00118
Na5 -0.00170 -0.00339 -0.00436
Na6 0.00064 0.00012 -0.00166
Na7 -0.00309 -0.00367 0.00386
Na8 -0.00224 0.00086 0.00020
Na9 0.00001 -0.00019 0.00004
Cu1 -0.00032 -0.00021 -0.00003
Cu2 -0.00019 0.00010 -0.00021
Cu3 0.00038 -0.00010 -0.00016
Cu4 -0.00040 0.00006 0.00001
Cu5 0.00088 0.00057 0.00020
Cu6 -0.00033 -0.00070 0.00029
Cu7 0.00106 -0.00059 0.00009
Cu8 -0.00048 0.00050 -0.00045
Cu9 -0.00004 -0.00016 0.00003
Cu10 -0.00016 -0.00003 -0.00046
Cu11 0.00029 -0.00004 0.00023
Cu12 -0.00035 0.00049 0.00075
Ga1 -0.00025 0.00001 -0.00043
Ga2 0.00152 -0.00089 -0.00094
Ga3 0.00015 -0.00088 -0.00004
Ga4 -0.00036 -0.00050 0.00104
Ga5 0.00043 0.00002 -0.00025
Ga6 -0.00010 0.00074 -0.00053
Ga7 0.00016 0.00088 0.00052
Ga8 -0.00056 0.00185 -0.00145
Ga9 -0.00040 0.00015 -0.00017
In1 -0.00021 -0.00032 0.00028
In2 -0.00032 -0.00005 0.00107
In3 -0.00136 -0.00046 0.00081
In4 0.00020 -0.00007 -0.00133
In5 0.00063 0.00023 -0.00003
In6 0.00016 -0.00026 0.00010
In7 -0.00002 0.00008 0.00021
In8 -0.00073 -0.00043 -0.00041
In9 -0.00055 0.00064 0.00005

Li1 moved by -0.00302 0.01469 0.00002; energy -182412.425787
Li1 0.00508 -0.05197 -0.00344
Li2 0.00143 0.00025 0.00227
Li3 -0.00064 -0.00005 0.00079
Li4 0.00277 0.00444 -0.00118
Li5 -0.00364 -0.00428 -0.00128
Li6 -0.00043 0.00210 -0.00082
Li7 -0.00162 0.00245 0.00011
Li8 0.00194 0.00823 -0.00083
Li9 -0.00027 0.00080 0.00003
C1 0.00576 0.00102 -0.00068
C2 -0.01113 0.01082 0.00421
C3 -0.00145 0.00086 0.00127
C4 0.00160 0.01019 -0.00077
C5 -0.00496 0.00307 -0.00007
C6 -0.00207 0.00875 0.00004
C7 0.00106 -0.00116 -0.00018
C8 0.00026 -0.00367 -0.00063
C9 0.00030 -0.00111 0.00086
C10 0.00050 -0.00223 -0.00019
C11 0.00255 -0.00261 -0.00077
C12 0.00043 0.01413 -0.00089
Na1 0.00023 -0.00005 0.00197
Na2 0.00039 0.00276 -0.00056
Na3 0.00082 -0.00163 0.00076
Na4 -0.00062 -0.00341 0.00368
Na5 0.00253 -0.00033 0.00265
Na6 0.00064 0.00008 -0.00227
Na7 0.00147 -0.00040 -0.00264
Na8 -0.00134 0.00261 -0.00009
Na9 0.00003 -0.00001 0.00005
Cu1 -0.00034 -0.00021 -0.00003
Cu2 -0.00016 0.00012 -0.00021
Cu3 0.00038 -0.00015 -0.00015
Cu4 -0.00038 0.00006 0.00005
Cu5 0.00086 0.00058 0.00014
Cu6 -0.00031 -0.00068 0.00030
Cu7 0.00111 -0.00054 0.00013
Cu8 -0.00051 0.00049 -0.00041
Cu9 -0.00009 -0.00010 0.00009
Cu10 -0.00020 0.00004 -0.00059
Cu11 0.00031 -0.00006 0.00020
Cu12 -0.00037 0.00050 0.00074
Ga1 -0.00029 0.00001 -0.00045
Ga2 0.00155 -0.00094 -0.00083
Ga3 0.00010 -0.00087 -0.00007
Ga4 -0.00035 -0.00055 0.00112
Ga5 0.00042 0.00010 -0.00024
Ga6 -0.00009 0.00069 -0.00056
Ga7 0.00019 0.00091 0.00066
Ga8 -0.00059 0.00187 -0.00205
Ga9 -0.00038 0.00015 -0.00021
In1 -0.00019 -0.00032 0.00027
In2 -0.00040 -0.00013 0.00093
In3 -0.00126 -0.00056 0.00098
In4 0.00019 -0.00005 -0.00140
In5 0.00054 0.00022 -0.00011
In6 0.00015 -0.00025 0.00013
In7 -0.00006 0.00009 0.00021
In8 -0.00071 -0.00055 -0.00041
In9 -0.00073 0.00043 0.00034

Li1 moved by 0.00302 -0.01469 -0.00002; energy -182412.425798
Li1 -0.00299 0.05119 0.00118
Li2 0.00117 -0.00028 0.00071
Li3 -0.00059 -0.00023 0.00092
Li4 -0.00091 -0.00559 -0.00120
Li5 0.00178 0.00376 -0.00044
Li6 0.00032 -0.00154 0.00022
Li7 -0.00124 0.00139 0.00164
Li8 -0.00123 -0.00871 0.00156
Li9 -0.00081 -0.00047 0.00128
C1 -0.00606 -0.00273 0.00059
C2 0.00969 -0.01082 -0.00390
C3 -0.00156 0.00267 0.00031
C4 -0.00160 -0.01064 -0.00141
C5 0.00348 -0.00322 0.00311
C6 0.00142 -0.00963 0.00323
C7 0.00048 0.00055 -0.00081
C8 0.00068 0.00071 -0.00098
C9 0.00104 0.00264 0.00055
C10 0.00102 0.00223 0.00022
C11 0.00020 0.00182 0.00028
C12 0.00065 -0.01197 -0.00080
Na1 0.00031 0.00049 -0.00102
Na2 0.00026 -0.00275 -0.00048
Na3 -0.00027 0.00094 0.00071
Na4 -0.00081 0.00099 -0.00220
Na5 -0.00213 0.00011 -0.00386
Na6 0.00049 0.00019 0.00089
Na7 -0.00208 0.00030 0.00219
Na8 0.00031 -0.00170 -0.00108
Na9 0.00023 -0.00066 -0.00011
Cu1 -0.00033 -0.00020 -0.00007
Cu2 -0.00022 0.00011 -0.00032
Cu3 0.00036 -0.00011 -0.00010
Cu4 -0.00042 0.00009 0.00001
Cu5 0.00088 0.00058 0.00014
Cu6 -0.00031 -0.00073 0.00029
Cu7 0.00103 -0.00056 0.00008
Cu8 -0.00045 0.00048 -0.00042
Cu9 -0.00002 -0.00016 0.00001
Cu10 -0.00018 -0.00004 -0.00043
Cu11 0.00029 -0.00005 0.00025
Cu12 -0.00031 0.00051 0.00069
Ga1 -0.00024 0.00003 -0.00046
Ga2 0.00149 -0.00087 -0.00094
Ga3 0.00022 -0.00079 -0.00011
Ga4 -0.00037 -0.00054 0.00101
Ga5 0.00046 0.00001 -0.00024
Ga6 -0.00012 0.00082 -0.00054
Ga7 0.00007 0.00064 0.00039
Ga8 -0.00061 0.00191 -0.00103
Ga9 -0.00041 0.00013 -0.00013
In1 -0.00023 -0.00026 0.00019
In2 -0.00034 -0.00003 0.00105
In3 -0.00132 -0.00032 0.00053
In4 0.00029 -0.00024 -0.00125
In5 0.00066 0.00020 -0.00003
In6 0.00014 -0.00034 0.00012
In7 0.00005 0.00004 0.00037
In8 -0.00077 0.00010 -0.00053
In9 -0.00053 0.00055 0.00014

Li1 moved by -0.00187 -0.00097 0.01485; energy -182412.425788
Li1 0.00774 0.00162 -0.05034
Li2 0.00142 0.00035 0.00201
Li3 -0.00064 -0.00018 0.00081
Li4 0.00040 -0.00024 -0.00329
Li5 -0.00245 0.00013 -0.00466
Li6 -0.00112 0.00043 -0.00224
Li7 -0.00110 0.00090 0.00183
Li8 0.00085 -0.00188 -0.00256
Li9 -0.00093 -0.00039 0.00085
C1 0.00273 -0.00089 -0.00087
C2 -0.00673 0.00297 0.01199
C3 -0.00231 0.00261 0.00088
C4 0.00261 -0.00045 0.00888
C5 0.00168 -0.00066 0.00663
C6 -0.00050 -0.00309 0.00677
C7 0.00024 0.00027 -0.00039
C8 0.00100 -0.00153 0.00029
C9 0.00098 0.00098 0.00110
C10 0.00036 -0.00017 0.00081
C11 0.00431 0.00236 0.00170
C12 -0.00663 -0.00458 0.00700
Na1 0.00018 0.00042 0.00198
Na2 0.00046 0.00007 -0.00014
Na3 0.00002 -0.00026 0.00192
Na4 -0.00070 0.00100 0.01108
Na5 0.00330 0.00360 0.00184
Na6 0.00082 -0.00024 0.00088
Na7 -0.00457 -0.00450 0.00279
Na8 -0.00011 0.00080 -0.00221
Na9 0.00006 -0.00030 0.00046
Cu1 -0.00037 -0.00020 -0.00007
Cu2 -0.00026 0.00013 -0.00035
Cu3 0.00042 -0.00012 -0.00031
Cu4 -0.00039 0.00004 -0.00012
Cu5 0.00089 0.00062 0.00013
Cu6 -0.00034 -0.00071 0.00014
Cu7 0.00106 -0.00057 0.00005
Cu8 -0.00047 0.00050 -0.00056
Cu9 -0.00009 -0.00018 0.00010
Cu10 -0.00019 -0.00003 -0.00071
Cu11 0.00025 -0.00008 0.00000
Cu12 -0.00028 0.00049 0.00061
Ga1 -0.00030 0.00002 -0.00050
Ga2 0.00143 -0.00101 -0.00092
Ga3 0.00010 -0.00082 -0.00028
Ga4 -0.00038 -0.00057 0.00101
Ga5 0.00041 0.00004 -0.00012
Ga6 -0.00009 0.00082 -0.00062
Ga7 0.00018 0.00099 0.00022
Ga8 -0.00059 0.00178 -0.00205
Ga9 -0.00040 0.00013 -0.00012
In1 -0.00011 -0.00024 0.00018
In2 -0.00035 0.00001 0.00084
In3 -0.00134 -0.00021 0.00020
In4 0.00030 -0.00029 -0.00174
In5 0.00069 0.00022 -0.00026
In6 0.00018 -0.00036 0.00002
In7 0.00003 0.00007 0.00012
In8 -0.00079 -0.00020 -0.00068
In9 -0.00055 0.00056 -0.00001

Li1 moved by 0.00187 0.00097 -0.01485; energy -182412.425810
Li1 -0.00618 -0.00249 0.04960
Li2 0.00119 -0.00039 0.00096
Li3 -0.00059 -0.00010 0.00090
Li4 0.00151 -0.00077 0.00091
Li5 0.00060 -0.00063 0.00293
Li6 0.00099 0.00012 0.00163
Li7 -0.00175 0.00294 -0.00007
Li8 -0.00018 0.00114 0.00329
Li9 -0.00015 0.00072 0.00047
C1 -0.00307 -0.00082 0.00077
C2 0.00562 -0.00349 -0.01208
C3 -0.00069 0.00093 0.00070
C4 -0.00257 0.00001 -0.01100
C5 -0.00340 0.00079 -0.00383
C6 -0.00020 0.00233 -0.00361
C7 0.00130 -0.00088 -0.00061
C8 -0.00006 -0.00144 -0.00190
C9 0.00035 0.00056 0.00032
C10 0.00117 0.00018 -0.00076
C11 -0.00158 -0.00312 -0.00216
C12 0.00823 0.00713 -0.00925
Na1 0.00036 0.00003 -0.00102
Na2 0.00019 -0.00006 -0.00091
Na3 0.00053 -0.00042 -0.00044
Na4 -0.00072 -0.00351 -0.00988
Na5 -0.00286 -0.00376 -0.00306
Na6 0.00033 0.00050 -0.00226
Na7 0.00387 0.00428 -0.00320
Na8 -0.00094 0.00012 0.00104
Na9 0.00020 -0.00037 -0.00053
Cu1 -0.00030 -0.00020 -0.00003
Cu2 -0.00013 0.00010 -0.00018
Cu3 0.00032 -0.00014 0.00006
Cu4 -0.00041 0.00011 0.00019
Cu5 0.00085 0.00053 0.00016
Cu6 -0.00028 -0.00070 0.00044
Cu7 0.00108 -0.00054 0.00016
Cu8 -0.00048 0.00047 -0.00027
Cu9 -0.00002 -0.00008 0.00000
Cu10 -0.00019 0.00004 -0.00031
Cu11 0.00035 -0.00004 0.00045
Cu12 -0.00040 0.00052 0.00082
Ga1 -0.00023 0.00003 -0.00041
Ga2 0.00161 -0.00079 -0.00086
Ga3 0.00022 -0.00084 0.00010
Ga4 -0.00034 -0.00051 0.00112
Ga5 0.00046 0.00008 -0.00036
Ga6 -0.00012 0.00069 -0.00048
Ga7 0.00009 0.00056 0.00083
Ga8 -0.00061 0.00200 -0.00102
Ga9 -0.00039 0.00015 -0.00022
In1 -0.00031 -0.00034 0.00028
In2 -0.00039 -0.00018 0.00114
In3 -0.00125 -0.00068 0.00131
In4 0.00019 0.00000 -0.00091
In5 0.00050 0.00019 0.00012
In6 0.00011 -0.00023 0.00023
In7 -0.00003 0.00007 0.00046
In8 -0.00069 -0.00024 -0.00025
In9 -0.00070 0.00042 0.00049

Li2 moved by 0.01500 0.00000 -0.00003; energy -182412.426014
Li1 0.00117 -0.00002 -0.00043
Li2 -0.02302 0.00093 -0.00651
Li3 0.00286 0.00009 0.00101
Li4 0.00109 -0.00066 -0.00077
Li5 -0.00103 -0.00013 -0.00078
Li6 -0.00007 0.00025 -0.00032
Li7 -0.00145 0.00224 0.00092
Li8 0.00036 -0.00033 0.00032
Li9 -0.00039 -0.00051 0.00051
C1 -0.00015 -0.00090 -0.00012
C2 -0.00046 -0.00055 -0.00021
C3 0.00887 0.00595 0.00621
C4 -0.00324 -0.00069 -0.00130
C5 -0.00102 0.00028 0.00121
C6 -0.00040 -0.00042 0.00149
C7 -0.00009 -0.00101 -0.00024
C8 0.00002 -0.00101 -0.00085
C9 0.00066 0.00087 0.00057
C10 0.00080 0.00003 0.00004
C11 0.00137 -0.00045 -0.00025
C12 0.00041 0.00087 -0.00074
Na1 0.00026 0.00026 0.00055
Na2 0.00033 -0.00001 -0.00049
Na3 0.00017 -0.00143 0.00029
Na4 0.00114 0.00204 0.00165
Na5 0.00021 -0.00008 -0.00052
Na6 0.00054 0.00017 -0.00059
Na7 -0.00033 -0.00009 -0.00006
Na8 -0.00029 0.00009 -0.00222
Na9 0.00014 -0.00037 0.00003
Cu1 -0.00054 -0.00017 0.00024
Cu2 -0.00002 0.00009 -0.00026
Cu3 0.00048 0.00020 0.00017
Cu4 -0.00022 0.00007 0.00000
Cu5 0.00113 0.00054 0.00008
Cu6 -0.00012 -0.00055 0.00009
Cu7 0.00118 0.00004 -0.00016
Cu8 -0.00055 0.00052 -0.00033
Cu9 0.00005 -0.00017 -0.00015
Cu10 -0.00050 -0.00007 -0.00041
Cu11 0.00030 -0.00005 0.00029
Cu12 -0.00013 0.00078 0.00103
Ga1 -0.00032 0.00027 -0.00077
Ga2 0.00129 0.00005 -0.00106
Ga3 0.00014 -0.00092 -0.00032
Ga4 -0.00053 -0.00020 0.00110
Ga5 0.00008 0.00014 -0.00032
Ga6 -0.00003 0.00090 -0.00060
Ga7 0.00038 0.00077 0.00070
Ga8 0.00962 -0.00400 0.00486
Ga9 -0.00040 -0.00019 -0.00008
In1 -0.00029 -0.00035 0.00018
In2 0.00014 0.00000 0.00123
In3 -0.00090 -0.00085 0.00092
In4 0.00037 -0.00018 -0.00144
In5 0.00336 0.00004 -0.00383
In6 0.00024 -0.00038 0.00040
In7 -0.00014 0.00005 0.00046
In8 -0.00071 -0.00029 -0.00031
In9 -0.00181 -0.00155 -0.00012

Li2 moved by -0.01500 0.00000 0.00003; energy -182412.425971
Li1 0.00093 -0.00033 -0.00071
Li2 0.02627 -0.00119 0.01009
Li3 -0.00413 -0.00043 0.00065
Li4 0.00081 -0.00037 -0.00162
Li5 -0.00083 -0.00039 -0.00095
Li6 -0.00005 0.00031 -0.00028
Li7 -0.00141 0.00160 0.00082
Li8 0.00031 -0.00038 0.00041
Li9 -0.00069 0.00083 0.00080
C1 -0.00016 -0.00077 0.00002
C2 -0.00051 -0.00037 -0.00013
C3 -0.01202 -0.00252 -0.00478
C4 0.00339 0.00028 -0.00088
C5 -0.00080 -0.00002 0.00151
C6 -0.00039 -0.00024 0.00161
C7 0.00165 0.00044 -0.00078
C8 0.00092 -0.00196 -0.00076
C9 0.00066 0.00067 0.00084
C10 0.00072 -0.00002 0.00000
C11 0.00132 -0.00035 -0.00027
C12 0.00062 0.00124 -0.00085
Na1 0.00028 0.00018 0.00041
Na2 0.00032 0.00003 -0.00056
Na3 0.00039 0.00074 0.00118
Na4 -0.00254 -0.00443 -0.00018
Na5 0.00018 -0.00012 -0.00069
Na6 0.00060 0.00010 -0.00079
Na7 -0.00028 -0.00005 -0.00038
Na8 -0.00075 0.00083 0.00107
Na9 0.00012 -0.00030 -0.00009
Cu1 -0.00013 -0.00024 -0.00034
Cu2 -0.00036 0.00013 -0.00028
Cu3 0.00026 -0.00046 -0.00043
Cu4 -0.00058 0.00008 0.00007
Cu5 0.00061 0.00061 0.00020
Cu6 -0.00049 -0.00087 0.00049
Cu7 0.00096 -0.00116 0.00036
Cu8 -0.00041 0.00044 -0.00050
Cu9 -0.00016 -0.00009 0.00025
Cu10 0.00011 0.00007 -0.00061
Cu11 0.00030 -0.00006 0.00016
Cu12 -0.00056 0.00023 0.00040
Ga1 -0.00021 -0.00023 -0.00013
Ga2 0.00174 -0.00185 -0.00073
Ga3 0.00018 -0.00074 0.00014
Ga4 -0.00018 -0.00089 0.00103
Ga5 0.00079 -0.00002 -0.00016
Ga6 -0.00018 0.00062 -0.00050
Ga7 -0.00012 0.00078 0.00036
Ga8 -0.01132 0.00802 -0.00820
Ga9 -0.00039 0.00047 -0.00026
In1 -0.00013 -0.00023 0.00028
In2 -0.00089 -0.00018 0.00077
In3 -0.00169 -0.00004 0.00059
In4 0.00011 -0.00011 -0.00120
In5 -0.00212 0.00035 0.00356
In6 0.00006 -0.00022 -0.00016
In7 0.00013 0.00008 0.00012
In8 -0.00077 -0.00015 -0.00063
In9 0.00052 0.00263 0.00064

Li2 moved by -0.00302 0.01469 0.00002; energy -182412.425867
Li1 0.00139 0.00013 -0.00017
Li2 0.00725 -0.04062 -0.02378
Li3 -0.00016 0.00039 0.00156
Li4 0.00138 -0.00137 -0.00100
Li5 -0.00120 0.00010 -0.00046
Li6 0.00002 0.00042 -0.00039
Li7 -0.00155 0.00212 0.00080
Li8 0.00024 -0.00014 0.00026
Li9 -0.00063 0.00108 0.00080
C1 -0.00015 -0.00098 -0.00021
C2 -0.00050 -0.00066 -0.00028
C3 -0.00040 0.02051 0.01586
C4 0.00123 -0.00279 0.00060
C5 -0.00110 0.00037 0.00109
C6 -0.00023 -0.00045 0.00128
C7 0.00021 -0.00079 -0.00013
C8 0.00066 -0.00141 -0.00059
C9 0.00059 0.00102 0.00053
C10 0.00089 0.00001 0.00006
C11 0.00139 -0.00053 -0.00036
C12 0.00042 0.00061 -0.00068
Na1 0.00026 0.00023 0.00057
Na2 0.00035 -0.00005 -0.00053
Na3 -0.00167 0.00429 0.00166
Na4 0.00166 0.00051 0.00132
Na5 0.00019 -0.00003 -0.00047
Na6 0.00057 0.00014 -0.00059
Na7 -0.00031 -0.00009 0.00022
Na8 -0.00070 -0.00038 -0.00082
Na9 0.00010 -0.00036 0.00003
Cu1 -0.00040 -0.00008 -0.00008
Cu2 0.00011 -0.00099 -0.00109
Cu3 0.00037 -0.00018 -0.00047
Cu4 -0.00043 -0.00013 0.00021
Cu5 0.00073 0.00076 0.00031
Cu6 -0.00037 -0.00111 0.00099
Cu7 0.00102 -0.00109 -0.00043
Cu8 -0.00034 0.00063 -0.00030
Cu9 0.00004 -0.00035 0.00017
Cu10 0.00018 0.00010 0.00006
Cu11 0.00028 -0.00009 0.00016
Cu12 -0.00032 0.00088 0.00091
Ga1 -0.00024 0.00012 -0.00020
Ga2 0.00164 -0.00095 -0.00125
Ga3 0.00009 -0.00081 0.00013
Ga4 -0.00044 -0.00021 0.00084
Ga5 0.00053 -0.00035 -0.00045
Ga6 0.00002 0.00063 -0.00054
Ga7 0.00005 0.00086 0.00044
Ga8 -0.00760 0.00583 -0.00458
Ga9 -0.00054 0.00043 -0.00017
In1 -0.00013 -0.00010 0.00027
In2 -0.00029 0.00131 0.00046
In3 -0.00144 0.00036 0.00127
In4 0.00021 -0.00019 -0.00150
In5 0.00011 -0.00035 0.00154
In6 0.00026 -0.00036 -0.00005
In7 0.00000 0.00008 0.00041
In8 -0.00076 -0.00024 -0.00049
In9 -0.00254 0.01427 0.00725

Li2 moved by 0.00302 -0.01469 -0.00002; energy -182412.425870
Li1 0.00072 -0.00048 -0.00098
Li2 -0.00466 0.04098 0.02678
Li3 -0.00105 -0.00067 0.00015
Li4 0.00053 0.00033 -0.00139
Li5 -0.00067 -0.00061 -0.00127
Li6 -0.00014 0.00014 -0.00021
Li7 -0.00131 0.00172 0.00094
Li8 0.00042 -0.00056 0.00046
Li9 -0.00043 -0.00078 0.00051
C1 -0.00016 -0.00070 0.00012
C2 -0.00046 -0.00026 -0.00006
C3 -0.00254 -0.01694 -0.01383
C4 -0.00105 0.00237 -0.00275
C5 -0.00072 -0.00010 0.00163
C6 -0.00056 -0.00022 0.00182
C7 0.00133 0.00018 -0.00087
C8 0.00027 -0.00155 -0.00103
C9 0.00074 0.00052 0.00089
C10 0.00063 -0.00001 -0.00002
C11 0.00131 -0.00027 -0.00015
C12 0.00060 0.00150 -0.00091
Na1 0.00028 0.00021 0.00039
Na2 0.00030 0.00006 -0.00052
Na3 0.00216 -0.00482 -0.00014
Na4 -0.00305 -0.00296 0.00014
Na5 0.00020 -0.00017 -0.00074
Na6 0.00056 0.00013 -0.00080
Na7 -0.00030 -0.00005 -0.00065
Na8 -0.00035 0.00130 -0.00037
Na9 0.00016 -0.00031 -0.00010
Cu1 -0.00027 -0.00032 -0.00002
Cu2 -0.00048 0.00122 0.00054
Cu3 0.00037 -0.00009 0.00022
Cu4 -0.00038 0.00029 -0.00014
Cu5 0.00101 0.00039 -0.00003
Cu6 -0.00025 -0.00031 -0.00041
Cu7 0.00114 -0.00001 0.00065
Cu8 -0.00061 0.00034 -0.00052
Cu9 -0.00015 0.00010 -0.00007
Cu10 -0.00057 -0.00009 -0.00107
Cu11 0.00032 -0.00003 0.00029
Cu12 -0.00036 0.00014 0.00051
Ga1 -0.00029 -0.00008 -0.00071
Ga2 0.00138 -0.00085 -0.00054
Ga3 0.00023 -0.00085 -0.00030
Ga4 -0.00028 -0.00088 0.00128
Ga5 0.00035 0.00046 -0.00003
Ga6 -0.00022 0.00089 -0.00056
Ga7 0.00021 0.00070 0.00061
Ga8 0.00625 -0.00206 0.00142
Ga9 -0.00024 -0.00015 -0.00018
In1 -0.00029 -0.00048 0.00019
In2 -0.00046 -0.00142 0.00146
In3 -0.00114 -0.00127 0.00024
In4 0.00028 -0.00010 -0.00115
In5 0.00105 0.00076 -0.00164
In6 0.00003 -0.00024 0.00029
In7 -0.00001 0.00005 0.00018
In8 -0.00072 -0.00021 -0.00045
In9 0.00135 -0.01388 -0.00715

Li2 moved by -0.00187 -0.00097 0.01485; energy -182412.425774
Li1 0.00174 0.00072 0.00006
Li2 -0.00430 -0.02531 -0.05480
Li3 -0.00121 -0.00054 -0.00036
Li4 0.00177 -0.00123 0.00016
Li5 -0.00141 0.00083 -0.00033
Li6 -0.00011 -0.00008 -0.00020
Li7 -0.00134 0.00158 0.00003
Li8 0.00040 -0.00065 0.00051
Li9 -0.00043 -0.00090 -0.00016
C1 -0.00018 -0.00095 -0.00062
C2 -0.00049 -0.00063 -0.00060
C3 0.00173 0.01976 0.04155
C4 0.00122 -0.00105 -0.00347
C5 -0.00128 0.00044 0.00030
C6 -0.00004 -0.00085 0.00065
C7 0.00205 0.00061 -0.00009
C8 -0.00044 -0.00067 -0.00069
C9 0.00064 0.00131 -0.00050
C10 0.00083 0.00023 -0.00055
C11 0.00199 -0.00027 0.00038
C12 -0.00015 0.00031 -0.00046
Na1 0.00030 0.00017 0.00099
Na2 0.00039 -0.00014 0.00014
Na3 -0.00054 0.00145 -0.00061
Na4 0.00036 -0.00034 -0.00097
Na5 0.00015 -0.00003 -0.00006
Na6 0.00059 0.00014 -0.00003
Na7 -0.00032 0.00002 0.00113
Na8 -0.00258 0.00044 0.00247
Na9 0.00007 -0.00033 0.00061
Cu1 -0.00036 -0.00041 -0.00023
Cu2 -0.00018 0.00005 -0.00039
Cu3 0.00032 0.00018 0.00074
Cu4 -0.00048 0.00013 -0.00022
Cu5 0.00090 0.00050 0.00045
Cu6 -0.00024 -0.00031 0.00026
Cu7 0.00115 -0.00057 -0.00023
Cu8 -0.00022 0.00044 -0.00088
Cu9 -0.00016 -0.00003 -0.00006
Cu10 0.00050 -0.00002 0.00032
Cu11 0.00027 0.00001 0.00045
Cu12 -0.00029 0.00097 0.00115
Ga1 -0.00024 -0.00006 -0.00038
Ga2 0.00149 -0.00098 -0.00062
Ga3 0.00015 -0.00079 0.00015
Ga4 -0.00019 -0.00054 0.00116
Ga5 0.00075 0.00021 0.00029
Ga6 -0.00016 0.00087 -0.00055
Ga7 -0.00009 0.00075 0.00040
Ga8 0.00512 -0.00053 0.00230
Ga9 -0.00040 0.00007 -0.00047
In1 -0.00009 -0.00019 -0.00001
In2 -0.00054 -0.00160 0.00244
In3 -0.00137 -0.00060 0.00103
In4 0.00018 -0.00015 -0.00142
In5 -0.00346 0.00043 0.00523
In6 0.00009 -0.00034 -0.00005
In7 0.00021 0.00012 0.00031
In8 -0.00068 -0.00021 -0.00043
In9 -0.00134 0.00856 0.00478

Li2 moved by 0.00187 0.00097 -0.01485; energy -182412.425792
Li1 0.00037 -0.00106 -0.00120
Li2 0.00632 0.02400 0.05608
Li3 -0.00002 0.00026 0.00207
Li4 0.00015 0.00020 -0.00254
Li5 -0.00045 -0.00133 -0.00140
Li6 0.00000 0.00063 -0.00040
Li7 -0.00152 0.00227 0.00171
Li8 0.00027 -0.00006 0.00022
Li9 -0.00064 0.00123 0.00147
C1 -0.00012 -0.00072 0.00053
C2 -0.00047 -0.00029 0.00027
C3 -0.00433 -0.01500 -0.03802
C4 -0.00103 0.00074 0.00133
C5 -0.00055 -0.00017 0.00241
C6 -0.00074 0.00018 0.00244
C7 -0.00049 -0.00121 -0.00090
C8 0.00137 -0.00229 -0.00092
C9 0.00068 0.00023 0.00191
C10 0.00069 -0.00022 0.00059
C11 0.00072 -0.00053 -0.00089
C12 0.00117 0.00179 -0.00113
Na1 0.00024 0.00028 -0.00004
Na2 0.00026 0.00015 -0.00118
Na3 0.00111 -0.00215 0.00207
Na4 -0.00181 -0.00214 0.00239
Na5 0.00025 -0.00017 -0.00114
Na6 0.00054 0.00013 -0.00136
Na7 -0.00029 -0.00015 -0.00156
Na8 0.00148 0.00049 -0.00357
Na9 0.00019 -0.00034 -0.00067
Cu1 -0.00032 0.00001 0.00013
Cu2 -0.00020 0.00018 -0.00015
Cu3 0.00042 -0.00043 -0.00099
Cu4 -0.00032 0.00002 0.00029
Cu5 0.00085 0.00065 -0.00018
Cu6 -0.00038 -0.00111 0.00032
Cu7 0.00096 -0.00055 0.00039
Cu8 -0.00073 0.00052 0.00006
Cu9 0.00005 -0.00023 0.00015
Cu10 -0.00089 0.00002 -0.00135
Cu11 0.00033 -0.00012 0.00000
Cu12 -0.00039 0.00004 0.00028
Ga1 -0.00029 0.00010 -0.00053
Ga2 0.00154 -0.00082 -0.00116
Ga3 0.00018 -0.00087 -0.00034
Ga4 -0.00052 -0.00055 0.00098
Ga5 0.00012 -0.00010 -0.00078
Ga6 -0.00005 0.00064 -0.00055
Ga7 0.00036 0.00080 0.00065
Ga8 -0.00634 0.00431 -0.00531
Ga9 -0.00039 0.00022 0.00012
In1 -0.00033 -0.00039 0.00046
In2 -0.00021 0.00151 -0.00053
In3 -0.00122 -0.00028 0.00048
In4 0.00031 -0.00014 -0.00124
In5 0.00485 -0.00005 -0.00558
In6 0.00020 -0.00025 0.00029
In7 -0.00021 0.00002 0.00027
In8 -0.00080 -0.00023 -0.00050
In9 0.00008 -0.00766 -0.00425

Li3 moved by 0.01500 0.00000 -0.00003; energy -182412.426056
Li1 0.00101 -0.00021 -0.00060
Li2 0.00482 0.00119 0.00140
Li3 -0.01634 -0.00251 0.00183
Li4 0.00094 -0.00064 -0.00148
Li5 -0.00090 -0.00027 -0.00089
Li6 -0.00001 0.00040 -0.00037
Li7 0.00130 -0.00441 0.00412
Li8 0.00021 -0.00027 0.00066
Li9 0.00154 0.00389 -0.00204
C1 -0.00015 -0.00088 0.00002
C2 -0.00050 -0.00052 -0.00012
C3 -0.00210 0.00195 0.00094
C4 0.00013 -0.00011 -0.00101
C5 -0.00088 0.00011 0.00142
C6 -0.00040 -0.00033 0.00161
C7 0.00259 0.00264 -0.00089
C8 0.00221 -0.00364 -0.00134
C9 0.00063 0.00082 0.00080
C10 0.00085 -0.00006 0.00012
C11 0.00131 -0.00045 0.00001
C12 0.00027 0.00112 -0.00102
Na1 0.00028 0.00024 0.00042
Na2 0.00033 -0.00006 -0.00071
Na3 0.00031 -0.00037 0.00080
Na4 -0.00071 -0.00178 0.00086
Na5 0.00019 -0.00009 -0.00067
Na6 0.00057 0.00013 -0.00075
Na7 -0.00030 -0.00006 -0.00031
Na8 -0.00052 0.00063 0.00003
Na9 0.00013 -0.00036 -0.00009
Cu1 -0.00032 -0.00022 -0.00015
Cu2 -0.00026 0.00050 0.00004
Cu3 0.00052 -0.00035 -0.00025
Cu4 -0.00034 0.00028 0.00012
Cu5 0.00079 0.00065 -0.00010
Cu6 -0.00058 -0.00084 0.00053
Cu7 0.00360 0.00069 -0.00502
Cu8 -0.00043 0.00046 -0.00040
Cu9 0.00002 -0.00011 -0.00015
Cu10 -0.00023 -0.00006 -0.00038
Cu11 0.00017 -0.00012 0.00010
Cu12 -0.00121 0.00066 0.00051
Ga1 -0.00020 0.00001 -0.00044
Ga2 0.00190 -0.00172 -0.00100
Ga3 0.00032 -0.00078 0.00010
Ga4 -0.00030 -0.00073 0.00095
Ga5 0.00066 0.00015 -0.00051
Ga6 -0.00017 0.00071 -0.00044
Ga7 0.00006 0.00079 0.00060
Ga8 0.00039 0.00612 -0.00332
Ga9 -0.00036 0.00028 -0.00077
In1 -0.00033 -0.00022 0.00037
In2 -0.00040 -0.00026 0.00095
In3 -0.00191 0.00126 0.00143
In4 0.00015 -0.00020 -0.00132
In5 0.00280 -0.00323 0.00520
In6 0.00010 -0.00035 0.00001
In7 0.00000 -0.00008 0.00023
In8 -0.00079 -0.00023 -0.00048
In9 -0.00046 0.00081 0.00087

Li3 moved by -0.01500 0.00000 0.00003; energy -182412.426063
Li1 0.00110 -0.00014 -0.00054
Li2 -0.00217 -0.00116 0.00156
Li3 0.01516 0.00216 0.00030
Li4 0.00098 -0.00041 -0.00091
Li5 -0.00096 -0.00024 -0.00084
Li6 -0.00010 0.00017 -0.00024
Li7 -0.00419 0.00818 -0.00233
Li8 0.00045 -0.00042 0.00006
Li9 -0.00264 -0.00362 0.00342
C1 -0.00015 -0.00080 -0.00011
C2 -0.00047 -0.00042 -0.00021
C3 -0.00096 0.00160 0.00067
C4 0.00004 -0.00033 -0.00119
C5 -0.00095 0.00016 0.00130
C6 -0.00039 -0.00034 0.00149
C7 -0.00097 -0.00319 -0.00034
C8 -0.00133 0.00070 -0.00029
C9 0.00069 0.00073 0.00062
C10 0.00067 0.00006 -0.00007
C11 0.00138 -0.00037 -0.00053
C12 0.00077 0.00098 -0.00057
Na1 0.00026 0.00021 0.00053
Na2 0.00031 0.00007 -0.00035
Na3 0.00025 -0.00031 0.00067
Na4 -0.00072 -0.00066 0.00058
Na5 0.00020 -0.00011 -0.00054
Na6 0.00056 0.00014 -0.00064
Na7 -0.00031 -0.00008 -0.00012
Na8 -0.00054 0.00028 -0.00119
Na9 0.00013 -0.00031 0.00002
Cu1 -0.00035 -0.00019 0.00005
Cu2 -0.00013 -0.00027 -0.00057
Cu3 0.00022 0.00010 0.00000
Cu4 -0.00046 -0.00012 -0.00005
Cu5 0.00095 0.00050 0.00038
Cu6 -0.00003 -0.00057 0.00006
Cu7 -0.00146 -0.00176 0.00509
Cu8 -0.00053 0.00051 -0.00043
Cu9 -0.00013 -0.00015 0.00024
Cu10 -0.00015 0.00006 -0.00064
Cu11 0.00043 0.00000 0.00036
Cu12 0.00054 0.00034 0.00093
Ga1 -0.00033 0.00003 -0.00048
Ga2 0.00115 -0.00008 -0.00077
Ga3 0.00000 -0.00088 -0.00028
Ga4 -0.00043 -0.00036 0.00119
Ga5 0.00021 -0.00003 0.00003
Ga6 -0.00004 0.00080 -0.00066
Ga7 0.00020 0.00076 0.00045
Ga8 -0.00164 -0.00236 0.00024
Ga9 -0.00043 0.00000 0.00043
In1 -0.00009 -0.00036 0.00009
In2 -0.00034 0.00010 0.00102
In3 -0.00067 -0.00212 0.00009
In4 0.00034 -0.00009 -0.00133
In5 -0.00161 0.00370 -0.00542
In6 0.00020 -0.00025 0.00024
In7 -0.00001 0.00021 0.00035
In8 -0.00069 -0.00021 -0.00046
In9 -0.00086 0.00015 -0.00042

Li3 moved by -0.00302 0.01469 0.00002; energy -182412.425957
Li1 0.00113 -0.00006 -0.00059
Li2 0.00083 0.00032 0.00118
Li3 0.00022 -0.03149 0.02538
Li4 0.00092 -0.00067 -0.00098
Li5 -0.00100 -0.00014 -0.00089
Li6 -0.00005 0.00035 -0.00047
Li7 -0.00673 0.00940 -0.00353
Li8 0.00030 -0.00007 -0.00012
Li9 0.00141 0.00115 -0.00093
C1 -0.00015 -0.00088 0.00005
C2 -0.00053 -0.00054 -0.00011
C3 -0.00102 0.00157 0.00052
C4 -0.00001 -0.00034 -0.00116
C5 -0.00098 0.00024 0.00135
C6 -0.00037 -0.00038 0.00159
C7 0.00272 0.00440 -0.00888
C8 -0.00192 -0.00050 -0.00052
C9 0.00066 0.00089 0.00077
C10 0.00089 -0.00005 0.00025
C11 0.00111 -0.00067 -0.00006
C12 0.00091 0.00077 -0.00065
Na1 0.00028 0.00022 0.00036
Na2 0.00036 -0.00003 -0.00073
Na3 0.00025 -0.00011 0.00082
Na4 -0.00073 -0.00046 0.00068
Na5 0.00018 -0.00007 -0.00071
Na6 0.00060 0.00013 -0.00077
Na7 -0.00033 -0.00006 -0.00023
Na8 -0.00037 0.00020 -0.00009
Na9 0.00011 -0.00034 -0.00013
Cu1 -0.00020 -0.00013 -0.00021
Cu2 0.00004 -0.00004 -0.00091
Cu3 0.00037 -0.00008 -0.00009
Cu4 -0.00062 -0.00008 0.00025
Cu5 0.00103 0.00027 0.00034
Cu6 -0.00039 -0.00081 0.00004
Cu7 0.00174 -0.00150 -0.00058
Cu8 -0.00033 0.00043 -0.00026
Cu9 0.00008 -0.00036 -0.00021
Cu10 -0.00005 -0.00008 -0.00045
Cu11 0.00023 0.00005 0.00008
Cu12 0.00013 -0.00004 0.00006
Ga1 -0.00008 -0.00015 -0.00016
Ga2 0.00197 -0.00042 -0.00092
Ga3 0.00031 -0.00069 -0.00007
Ga4 -0.00018 -0.00055 0.00118
Ga5 0.00057 -0.00012 -0.00005
Ga6 -0.00019 0.00069 -0.00048
Ga7 -0.00006 0.00075 0.00046
Ga8 0.00297 0.01520 -0.00629
Ga9 -0.00051 0.00024 0.00030
In1 -0.00035 -0.00032 0.00030
In2 -0.00143 -0.00066 0.00071
In3 -0.00071 0.00384 0.00251
In4 0.00013 -0.00006 -0.00136
In5 -0.00251 0.00204 -0.00509
In6 0.00006 -0.00016 -0.00027
In7 0.00001 -0.00006 0.00046
In8 -0.00069 -0.00021 -0.00072
In9 -0.00003 0.00021 0.00002

Li3 moved by 0.00302 -0.01469 -0.00002; energy -182412.425938
Li1 0.00097 -0.00029 -0.00055
Li2 0.00174 -0.00037 0.00179
Li3 -0.00167 0.03090 -0.02353
Li4 0.00100 -0.00038 -0.00141
Li5 -0.00086 -0.00036 -0.00084
Li6 -0.00005 0.00022 -0.00014
Li7 0.00402 -0.00570 0.00543
Li8 0.00036 -0.00062 0.00084
Li9 -0.00249 -0.00079 0.00226
C1 -0.00016 -0.00080 -0.00014
C2 -0.00044 -0.00039 -0.00022
C3 -0.00203 0.00199 0.00110
C4 0.00018 -0.00010 -0.00104
C5 -0.00084 0.00003 0.00137
C6 -0.00042 -0.00029 0.00151
C7 -0.00118 -0.00502 0.00796
C8 0.00285 -0.00241 -0.00107
C9 0.00067 0.00065 0.00065
C10 0.00064 0.00005 -0.00020
C11 0.00158 -0.00014 -0.00046
C12 0.00012 0.00133 -0.00094
Na1 0.00026 0.00022 0.00059
Na2 0.00029 0.00004 -0.00034
Na3 0.00029 -0.00058 0.00065
Na4 -0.00069 -0.00198 0.00077
Na5 0.00022 -0.00013 -0.00050
Na6 0.00054 0.00014 -0.00062
Na7 -0.00028 -0.00007 -0.00021
Na8 -0.00069 0.00071 -0.00108
Na9 0.00014 -0.00033 0.00006
Cu1 -0.00047 -0.00028 0.00010
Cu2 -0.00042 0.00028 0.00037
Cu3 0.00036 -0.00017 -0.00015
Cu4 -0.00018 0.00024 -0.00018
Cu5 0.00071 0.00087 -0.00005
Cu6 -0.00022 -0.00061 0.00054
Cu7 0.00035 0.00039 0.00084
Cu8 -0.00063 0.00054 -0.00056
Cu9 -0.00019 0.00010 0.00032
Cu10 -0.00033 0.00010 -0.00057
Cu11 0.00038 -0.00016 0.00037
Cu12 -0.00082 0.00104 0.00137
Ga1 -0.00045 0.00019 -0.00075
Ga2 0.00108 -0.00137 -0.00088
Ga3 0.00001 -0.00097 -0.00011
Ga4 -0.00054 -0.00053 0.00096
Ga5 0.00031 0.00024 -0.00043
Ga6 -0.00001 0.00082 -0.00062
Ga7 0.00032 0.00081 0.00059
Ga8 -0.00395 -0.01090 0.00296
Ga9 -0.00028 0.00004 -0.00063
In1 -0.00007 -0.00025 0.00015
In2 0.00068 0.00052 0.00127
In3 -0.00191 -0.00491 -0.00108
In4 0.00036 -0.00023 -0.00130
In5 0.00367 -0.00163 0.00488
In6 0.00023 -0.00043 0.00051
In7 -0.00002 0.00019 0.00013
In8 -0.00079 -0.00024 -0.00021
In9 -0.00122 0.00077 0.00046

Li3 moved by -0.00187 -0.00097 0.01485; energy -182412.425727
Li1 0.00112 -0.00023 -0.00061
Li2 0.00101 0.00054 0.00037
Li3 0.00197 0.02748 -0.05714
Li4 0.00005 0.00069 -0.00017
Li5 -0.00099 -0.00029 -0.00083
Li6 -0.00134 -0.00053 0.00054
Li7 0.00118 -0.00178 -0.00042
Li8 0.00154 -0.00192 0.00155
Li9 -0.00413 -0.00404 0.00092
C1 -0.00010 -0.00037 -0.00091
C2 -0.00044 0.00028 -0.00108
C3 -0.00067 0.00046 0.00134
C4 0.00007 -0.00014 -0.00072
C5 -0.00073 -0.00054 0.00036
C6 -0.00053 -0.00045 0.00109
C7 -0.00044 -0.01010 0.03386
C8 0.00228 -0.00224 -0.00273
C9 0.00093 0.00027 -0.00027
C10 0.00024 0.00046 -0.00123
C11 0.00210 0.00090 0.00023
C12 -0.00032 0.00146 -0.00033
Na1 0.00030 0.00020 0.00111
Na2 0.00037 0.00018 0.00128
Na3 0.00015 -0.00043 0.00000
Na4 -0.00073 -0.00056 -0.00004
Na5 0.00019 -0.00024 0.00011
Na6 0.00056 0.00016 -0.00007
Na7 -0.00031 0.00003 0.00046
Na8 0.00069 0.00197 0.00068
Na9 0.00010 -0.00031 0.00074
Cu1 -0.00037 -0.00035 -0.00018
Cu2 0.00002 0.00007 0.00030
Cu3 0.00026 0.00013 0.00065
Cu4 -0.00050 -0.00010 0.00009
Cu5 0.00068 0.00089 -0.00020
Cu6 -0.00016 -0.00060 0.00043
Cu7 -0.00489 -0.00273 0.00920
Cu8 -0.00056 0.00048 -0.00053
Cu9 -0.00006 -0.00021 0.00077
Cu10 -0.00030 -0.00077 0.00054
Cu11 0.00033 0.00002 0.00054
Cu12 0.00001 -0.00032 0.00009
Ga1 -0.00023 0.00004 -0.00051
Ga2 0.00164 -0.00038 -0.00066
Ga3 0.00003 -0.00076 -0.00010
Ga4 -0.00044 -0.00064 0.00144
Ga5 0.00018 0.00016 -0.00043
Ga6 -0.00015 0.00062 -0.00061
Ga7 0.00012 0.00074 0.00030
Ga8 -0.00345 -0.00549 0.00171
Ga9 -0.00022 0.00013 -0.00019
In1 -0.00011 -0.00022 0.00030
In2 -0.00026 -0.00051 0.00127
In3 -0.00063 0.00250 0.00156
In4 0.00021 -0.00027 -0.00146
In5 0.00543 -0.00376 0.00643
In6 0.00028 -0.00034 0.00020
In7 0.00000 0.00020 0.00015
In8 -0.00062 -0.00031 -0.00060
In9 -0.00038 0.00089 0.00142

Li3 moved by 0.00187 0.00097 -0.01485; energy -182412.425747
Li1 0.00098 -0.00012 -0.00054
Li2 0.00157 -0.00059 0.00260
Li3 -0.00354 -0.02713 0.05717
Li4 0.00186 -0.00173 -0.00221
Li5 -0.00087 -0.00022 -0.00090
Li6 0.00121 0.00110 -0.00114
Li7 -0.00406 0.00566 0.00213
Li8 -0.00088 0.00122 -0.00082
Li9 0.00302 0.00433 0.00040
C1 -0.00021 -0.00131 0.00081
C2 -0.00053 -0.00121 0.00075
C3 -0.00238 0.00310 0.00029
C4 0.00010 -0.00030 -0.00147
C5 -0.00110 0.00080 0.00235
C6 -0.00025 -0.00022 0.00201
C7 0.00225 0.00844 -0.03254
C8 -0.00139 -0.00066 0.00109
C9 0.00039 0.00127 0.00169
C10 0.00128 -0.00045 0.00127
C11 0.00060 -0.00170 -0.00074
C12 0.00134 0.00065 -0.00126
Na1 0.00023 0.00024 -0.00015
Na2 0.00028 -0.00016 -0.00232
Na3 0.00040 -0.00025 0.00146
Na4 -0.00070 -0.00189 0.00148
Na5 0.00020 0.00005 -0.00131
Na6 0.00057 0.00011 -0.00131
Na7 -0.00030 -0.00016 -0.00088
Na8 -0.00173 -0.00104 -0.00184
Na9 0.00016 -0.00036 -0.00080
Cu1 -0.00030 -0.00005 0.00008
Cu2 -0.00040 0.00016 -0.00084
Cu3 0.00047 -0.00039 -0.00092
Cu4 -0.00029 0.00026 -0.00003
Cu5 0.00107 0.00026 0.00048
Cu6 -0.00046 -0.00082 0.00015
Cu7 0.00734 0.00174 -0.00944
Cu8 -0.00040 0.00049 -0.00031
Cu9 -0.00006 -0.00005 -0.00069
Cu10 -0.00008 0.00078 -0.00157
Cu11 0.00028 -0.00014 -0.00008
Cu12 -0.00070 0.00134 0.00135
Ga1 -0.00030 0.00000 -0.00041
Ga2 0.00139 -0.00142 -0.00111
Ga3 0.00029 -0.00090 -0.00008
Ga4 -0.00028 -0.00044 0.00069
Ga5 0.00071 -0.00003 -0.00007
Ga6 -0.00005 0.00089 -0.00049
Ga7 0.00014 0.00081 0.00075
Ga8 0.00227 0.00936 -0.00474
Ga9 -0.00058 0.00016 -0.00013
In1 -0.00031 -0.00036 0.00016
In2 -0.00048 0.00035 0.00070
In3 -0.00195 -0.00337 -0.00002
In4 0.00028 -0.00002 -0.00119
In5 -0.00441 0.00432 -0.00674
In6 0.00001 -0.00025 0.00005
In7 -0.00001 -0.00007 0.00043
In8 -0.00086 -0.00013 -0.00033
In9 -0.00085 0.00008 -0.00093

Li4 moved by 0.01500 0.00000 -0.00003; energy -182412.425750
Li1 -0.00063 0.00135 -0.00124
Li2 0.00144 0.00044 0.00235
Li3 -0.00064 -0.00018 -0.00007
Li4 -0.05795 0.00330 0.00069
Li5 0.00039 -0.00025 -0.00151
Li6 -0.00230 0.00197 0.00010
Li7 -0.00089 0.00157 0.00039
Li8 0.00173 -0.00020 0.00136
Li9 -0.00165 -0.00014 0.00017
C1 -0.00001 -0.00120 -0.00002
C2 -0.00032 -0.00058 -0.00023
C3 0.00234 -0.00044 0.00029
C4 0.00437 -0.00090 0.00175
C5 0.01531 0.00442 0.00201
C6 -0.00422 -0.00092 0.00320
C7 -0.00169 -0.00119 -0.00001
C8 0.01289 -0.00418 -0.00362
C9 0.01672 0.00621 -0.00123
C10 -0.00248 -0.00120 -0.00172
C11 0.00140 -0.00036 -0.00054
C12 0.00056 0.00102 -0.00051
Na1 0.00023 0.00029 0.00048
Na2 0.00275 -0.00449 0.00470
Na3 0.00084 -0.00076 0.00111
Na4 -0.00164 -0.00082 0.00045
Na5 0.00034 0.00141 -0.00063
Na6 0.00061 0.00007 0.00041
Na7 0.00094 -0.00438 -0.00544
Na8 0.01322 -0.00031 -0.00019
Na9 0.00008 -0.00035 -0.00131
Cu1 -0.00034 -0.00018 -0.00007
Cu2 -0.00016 0.00014 -0.00023
Cu3 0.00037 -0.00012 -0.00010
Cu4 -0.00039 0.00007 0.00008
Cu5 0.00086 0.00059 0.00011
Cu6 -0.00030 -0.00068 0.00026
Cu7 0.00107 -0.00055 0.00013
Cu8 -0.00050 0.00047 -0.00039
Cu9 -0.00006 -0.00012 0.00004
Cu10 -0.00024 -0.00001 -0.00053
Cu11 0.00032 -0.00007 0.00021
Cu12 -0.00034 0.00053 0.00071
Ga1 -0.00029 0.00001 -0.00037
Ga2 0.00149 -0.00096 -0.00089
Ga3 0.00020 -0.00080 -0.00011
Ga4 -0.00035 -0.00057 0.00109
Ga5 0.00045 0.00008 -0.00024
Ga6 -0.00009 0.00077 -0.00053
Ga7 0.00011 0.00090 0.00050
Ga8 -0.00077 0.00179 -0.00142
Ga9 -0.00041 0.00018 -0.00020
In1 -0.00024 -0.00029 0.00021
In2 -0.00042 -0.00011 0.00096
In3 -0.00121 -0.00031 0.00076
In4 0.00028 -0.00028 -0.00132
In5 0.00056 0.00018 -0.00010
In6 0.00012 -0.00033 0.00013
In7 0.00003 0.00007 0.00029
In8 -0.00083 -0.00011 -0.00043
In9 -0.00066 0.00049 0.00026

Li4 moved by -0.01500 0.00000 0.00003; energy -182412.425722
Li1 0.00272 -0.00172 0.00010
Li2 0.00116 -0.00048 0.00062
Li3 -0.00060 -0.00010 0.00178
Li4 0.05982 -0.00421 -0.00387
Li5 -0.00225 -0.00026 -0.00022
Li6 0.00221 -0.00138 -0.00071
Li7 -0.00197 0.00227 0.00136
Li8 -0.00107 -0.00051 -0.00064
Li9 0.00058 0.00048 0.00115
C1 -0.00030 -0.00048 -0.00007
C2 -0.00064 -0.00034 -0.00010
C3 -0.00548 0.00409 0.00126
C4 -0.00428 0.00058 -0.00403
C5 -0.01663 -0.00381 0.00121
C6 0.00347 0.00032 -0.00013
C7 0.00326 0.00061 -0.00106
C8 -0.01175 0.00083 0.00195
C9 -0.01595 -0.00500 0.00327
C10 0.00400 0.00113 0.00172
C11 0.00129 -0.00044 0.00002
C12 0.00047 0.00109 -0.00108
Na1 0.00031 0.00016 0.00048
Na2 -0.00214 0.00446 -0.00569
Na3 -0.00029 0.00008 0.00036
Na4 0.00021 -0.00164 0.00099
Na5 0.00005 -0.00161 -0.00058
Na6 0.00052 0.00020 -0.00180
Na7 -0.00150 0.00426 0.00504
Na8 -0.01429 0.00123 -0.00104
Na9 0.00017 -0.00031 0.00125
Cu1 -0.00033 -0.00022 -0.00003
Cu2 -0.00022 0.00010 -0.00030
Cu3 0.00037 -0.00014 -0.00015
Cu4 -0.00041 0.00008 -0.00001
Cu5 0.00088 0.00056 0.00018
Cu6 -0.00032 -0.00073 0.00032
Cu7 0.00107 -0.00055 0.00008
Cu8 -0.00046 0.00050 -0.00044
Cu9 -0.00005 -0.00014 0.00005
Cu10 -0.00014 0.00002 -0.00048
Cu11 0.00028 -0.00005 0.00024
Cu12 -0.00034 0.00048 0.00072
Ga1 -0.00024 0.00003 -0.00054
Ga2 0.00155 -0.00085 -0.00089
Ga3 0.00012 -0.00086 -0.00007
Ga4 -0.00037 -0.00051 0.00104
Ga5 0.00042 0.00004 -0.00024
Ga6 -0.00012 0.00074 -0.00056
Ga7 0.00015 0.00065 0.00056
Ga8 -0.00043 0.00199 -0.00166
Ga9 -0.00039 0.00010 -0.00014
In1 -0.00018 -0.00029 0.00024
In2 -0.00032 -0.00005 0.00102
In3 -0.00137 -0.00058 0.00075
In4 0.00021 0.00000 -0.00133
In5 0.00063 0.00024 -0.00003
In6 0.00018 -0.00026 0.00012
In7 -0.00004 0.00006 0.00029
In8 -0.00065 -0.00033 -0.00050
In9 -0.00059 0.00049 0.00022

Li4 moved by -0.00302 0.01469 0.00002; energy -182412.425723
Li1 0.00227 0.00476 0.00028
Li2 0.00113 -0.00100 0.00053
Li3 -0.00072 -0.00030 0.00222
Li4 0.01637 -0.05738 0.00057
Li5 -0.00168 0.00176 -0.00027
Li6 0.00156 0.00786 -0.00138
Li7 -0.00211 0.00266 0.00171
Li8 -0.00026 0.00159 -0.00007
Li9 0.00040 0.00162 0.00220
C1 -0.00010 -0.00276 0.00008
C2 -0.00046 -0.00249 -0.00009
C3 -0.00444 0.00902 -0.00055
C4 -0.00148 0.00273 -0.00391
C5 -0.00053 0.01466 0.00242
C6 0.00077 -0.00330 0.00149
C7 0.00357 0.00093 -0.00553
C8 -0.00756 0.00778 0.00609
C9 0.00078 0.01421 -0.00127
C10 0.00214 -0.00244 0.00045
C11 0.00103 -0.00242 -0.00089
C12 0.00067 -0.00082 -0.00039
Na1 0.00024 0.00033 0.00045
Na2 -0.00383 0.00217 -0.00720
Na3 -0.00041 0.00075 -0.00020
Na4 0.00024 -0.00008 -0.00114
Na5 0.00024 0.00127 -0.00066
Na6 0.00057 0.00005 0.00020
Na7 -0.00417 0.00262 0.00728
Na8 -0.00301 -0.00376 -0.00041
Na9 0.00005 -0.00043 -0.00092
Cu1 -0.00035 -0.00018 -0.00005
Cu2 -0.00021 0.00005 -0.00039
Cu3 0.00035 -0.00016 -0.00017
Cu4 -0.00043 0.00006 -0.00002
Cu5 0.00090 0.00054 0.00013
Cu6 -0.00032 -0.00079 0.00033
Cu7 0.00107 -0.00055 0.00007
Cu8 -0.00045 0.00052 -0.00036
Cu9 -0.00003 -0.00018 0.00001
Cu10 -0.00012 -0.00002 -0.00038
Cu11 0.00030 -0.00007 0.00017
Cu12 -0.00035 0.00047 0.00072
Ga1 -0.00027 0.00002 -0.00040
Ga2 0.00155 -0.00078 -0.00097
Ga3 0.00020 -0.00082 -0.00005
Ga4 -0.00037 -0.00050 0.00097
Ga5 0.00044 0.00002 -0.00021
Ga6 -0.00008 0.00078 -0.00050
Ga7 0.00008 0.00087 0.00046
Ga8 -0.00045 0.00205 -0.00104
Ga9 -0.00041 0.00012 -0.00013
In1 -0.00025 -0.00030 0.00024
In2 -0.00033 -0.00004 0.00106
In3 -0.00141 -0.00065 0.00075
In4 0.00026 -0.00024 -0.00135
In5 0.00061 0.00016 0.00005
In6 0.00016 -0.00032 0.00010
In7 0.00001 0.00004 0.00028
In8 -0.00080 -0.00010 -0.00036
In9 -0.00060 0.00038 -0.00005

Li4 moved by 0.00302 -0.01469 -0.00002; energy -182412.425746
Li1 -0.00013 -0.00501 -0.00141
Li2 0.00147 0.00095 0.00245
Li3 -0.00051 0.00001 -0.00050
Li4 -0.01480 0.05679 -0.00240
Li5 -0.00019 -0.00226 -0.00146
Li6 -0.00171 -0.00748 0.00079
Li7 -0.00075 0.00120 0.00003
Li8 0.00092 -0.00229 0.00080
Li9 -0.00147 -0.00129 -0.00089
C1 -0.00020 0.00108 -0.00018
C2 -0.00050 0.00155 -0.00025
C3 0.00124 -0.00524 0.00206
C4 0.00136 -0.00274 0.00136
C5 -0.00120 -0.01430 0.00045
C6 -0.00150 0.00266 0.00158
C7 -0.00201 -0.00151 0.00449
C8 0.00916 -0.01187 -0.00814
C9 0.00052 -0.01267 0.00279
C10 -0.00065 0.00241 -0.00045
C11 0.00167 0.00162 0.00038
C12 0.00035 0.00292 -0.00120
Na1 0.00030 0.00012 0.00051
Na2 0.00454 -0.00215 0.00623
Na3 0.00096 -0.00143 0.00167
Na4 -0.00166 -0.00237 0.00257
Na5 0.00016 -0.00147 -0.00054
Na6 0.00056 0.00022 -0.00159
Na7 0.00352 -0.00277 -0.00761
Na8 0.00195 0.00467 -0.00076
Na9 0.00020 -0.00023 0.00085
Cu1 -0.00032 -0.00022 -0.00005
Cu2 -0.00017 0.00018 -0.00014
Cu3 0.00039 -0.00010 -0.00008
Cu4 -0.00038 0.00009 0.00008
Cu5 0.00084 0.00061 0.00015
Cu6 -0.00030 -0.00063 0.00025
Cu7 0.00107 -0.00056 0.00014
Cu8 -0.00050 0.00045 -0.00046
Cu9 -0.00008 -0.00008 0.00009
Cu10 -0.00027 0.00002 -0.00064
Cu11 0.00030 -0.00005 0.00028
Cu12 -0.00033 0.00054 0.00071
Ga1 -0.00026 0.00002 -0.00052
Ga2 0.00149 -0.00103 -0.00081
Ga3 0.00012 -0.00084 -0.00013
Ga4 -0.00035 -0.00058 0.00116
Ga5 0.00044 0.00010 -0.00027
Ga6 -0.00012 0.00074 -0.00060
Ga7 0.00019 0.00069 0.00060
Ga8 -0.00075 0.00173 -0.00203
Ga9 -0.00039 0.00016 -0.00021
In1 -0.00017 -0.00028 0.00022
In2 -0.00041 -0.00012 0.00092
In3 -0.00118 -0.00023 0.00077
In4 0.00023 -0.00005 -0.00129
In5 0.00058 0.00025 -0.00019
In6 0.00013 -0.00027 0.00015
In7 -0.00002 0.00009 0.00030
In8 -0.00068 -0.00035 -0.00057
In9 -0.00066 0.00060 0.00053

Li4 moved by -0.00187 -0.00097 0.01485; energy -182412.425820
Li1 0.00045 -0.00086 -0.00274
Li2 0.00171 0.00026 0.00285
Li3 -0.00088 0.00003 0.00189
Li4 0.01056 0.00485 -0.04522
Li5 -0.00031 -0.00080 -0.00241
Li6 0.00073 -0.00125 -0.00248
Li7 -0.00193 0.00223 0.00133
Li8 -0.00067 -0.00055 -0.00136
Li9 -0.00010 0.00100 0.00110
C1 -0.00028 -0.00025 -0.00011
C2 -0.00052 -0.00037 0.00069
C3 -0.00129 -0.00026 0.00249
C4 0.00168 -0.00372 0.00628
C5 0.00178 0.00258 0.01059
C6 -0.00284 -0.00325 0.00191
C7 0.00043 -0.00045 -0.00094
C8 -0.00357 0.00400 0.00980
C9 -0.00727 -0.00826 0.00880
C10 0.00346 0.00474 0.00225
C11 0.00081 -0.00022 0.00030
C12 0.00105 0.00156 -0.00013
Na1 0.00030 0.00024 0.00085
Na2 0.00552 -0.00549 0.00356
Na3 0.00069 -0.00088 0.00137
Na4 -0.00119 -0.00289 0.00231
Na5 0.00011 -0.00057 -0.00024
Na6 0.00070 0.00037 0.00035
Na7 -0.00525 0.00715 0.00500
Na8 -0.00235 0.00119 -0.00419
Na9 -0.00003 -0.00065 0.00185
Cu1 -0.00039 -0.00023 -0.00008
Cu2 -0.00024 0.00011 -0.00043
Cu3 0.00039 -0.00014 -0.00030
Cu4 -0.00040 0.00008 -0.00012
Cu5 0.00086 0.00061 0.00010
Cu6 -0.00031 -0.00074 0.00020
Cu7 0.00109 -0.00053 0.00009
Cu8 -0.00047 0.00049 -0.00055
Cu9 -0.00008 -0.00014 0.00018
Cu10 -0.00021 0.00005 -0.00073
Cu11 0.00026 -0.00009 0.00010
Cu12 -0.00032 0.00049 0.00060
Ga1 -0.00026 0.00005 -0.00065
Ga2 0.00148 -0.00097 -0.00087
Ga3 0.00007 -0.00081 -0.00029
Ga4 -0.00037 -0.00058 0.00104
Ga5 0.00040 0.00006 -0.00016
Ga6 -0.00012 0.00083 -0.00072
Ga7 0.00021 0.00061 0.00028
Ga8 -0.00053 0.00200 -0.00230
Ga9 -0.00040 0.00012 -0.00010
In1 -0.00008 -0.00021 0.00015
In2 -0.00041 -0.00007 0.00079
In3 -0.00137 -0.00043 0.00055
In4 0.00031 -0.00015 -0.00159
In5 0.00063 0.00022 -0.00027
In6 0.00020 -0.00035 0.00005
In7 -0.00001 0.00008 0.00020
In8 -0.00080 -0.00012 -0.00083
In9 -0.00061 0.00030 -0.00008

Li4 moved by 0.00187 0.00097 -0.01485; energy -182412.425863
Li1 0.00165 0.00050 0.00160
Li2 0.00088 -0.00030 0.00012
Li3 -0.00034 -0.00032 -0.00018
Li4 -0.00801 -0.00566 0.04217
Li5 -0.00155 0.00029 0.00068
Li6 -0.00084 0.00186 0.00185
Li7 -0.00093 0.00162 0.00043
Li8 0.00134 -0.00015 0.00209
Li9 -0.00096 -0.00067 0.00022
C1 -0.00002 -0.00143 0.00003
C2 -0.00044 -0.00056 -0.00102
C3 -0.00192 0.00404 -0.00105
C4 -0.00158 0.00332 -0.00852
C5 -0.00350 -0.00220 -0.00761
C6 0.00209 0.00260 0.00113
C7 0.00113 -0.00011 -0.00012
C8 0.00458 -0.00724 -0.01134
C9 0.00795 0.00935 -0.00670
C10 -0.00196 -0.00477 -0.00225
C11 0.00189 -0.00059 -0.00083
C12 -0.00003 0.00054 -0.00146
Na1 0.00024 0.00021 0.00010
Na2 -0.00478 0.00542 -0.00460
Na3 -0.00014 0.00020 0.00010
Na4 -0.00024 0.00047 -0.00089
Na5 0.00028 0.00037 -0.00097
Na6 0.00043 -0.00010 -0.00174
Na7 0.00454 -0.00717 -0.00538
Na8 0.00133 -0.00028 0.00304
Na9 0.00028 -0.00002 -0.00192
Cu1 -0.00028 -0.00018 -0.00002
Cu2 -0.00014 0.00012 -0.00010
Cu3 0.00035 -0.00011 0.00005
Cu4 -0.00040 0.00008 0.00018
Cu5 0.00088 0.00054 0.00018
Cu6 -0.00031 -0.00067 0.00039
Cu7 0.00105 -0.00057 0.00012
Cu8 -0.00048 0.00048 -0.00027
Cu9 -0.00003 -0.00012 -0.00008
Cu10 -0.00017 -0.00005 -0.00028
Cu11 0.00034 -0.00002 0.00035
Cu12 -0.00036 0.00052 0.00083
Ga1 -0.00027 -0.00001 -0.00027
Ga2 0.00155 -0.00084 -0.00091
Ga3 0.00026 -0.00085 0.00011
Ga4 -0.00035 -0.00051 0.00109
Ga5 0.00047 0.00006 -0.00032
Ga6 -0.00009 0.00069 -0.00038
Ga7 0.00005 0.00095 0.00078
Ga8 -0.00068 0.00178 -0.00078
Ga9 -0.00039 0.00016 -0.00024
In1 -0.00034 -0.00037 0.00031
In2 -0.00034 -0.00009 0.00119
In3 -0.00121 -0.00046 0.00096
In4 0.00018 -0.00013 -0.00105
In5 0.00056 0.00020 0.00013
In6 0.00009 -0.00024 0.00020
In7 0.00001 0.00005 0.00038
In8 -0.00068 -0.00032 -0.00010
In9 -0.00064 0.00068 0.00056

Li5 moved by 0.01500 0.00000 -0.00003; energy -182412.425841
Li1 0.01127 -0.00087 -0.00087
Li2 0.00120 -0.00031 0.00097
Li3 -0.00058 -0.00020 0.00080
Li4 0.00228 -0.00101 -0.00043
Li5 -0.04398 0.00454 0.00070
Li6 -0.00206 0.00061 -0.00102
Li7 -0.00073 0.00155 0.00143
Li8 0.00230 -0.00081 -0.00063
Li9 -0.00131 0.00001 0.00054
C1 0.00685 0.00729 0.00908
C2 -0.00223 -0.00383 -0.00311
C3 0.00027 0.00359 0.00464
C4 0.00665 -0.00578 -0.00870
C5 -0.00489 0.00024 -0.00060
C6 0.01535 0.00408 0.00009
C7 0.00040 0.00005 -0.00062
C8 0.00041 -0.00191 -0.00045
C9 0.00071 0.00076 0.00026
C10 0.00042 0.00009 0.00057
C11 0.00558 -0.00287 0.00143
C12 0.00114 0.00097 -0.00109
Na1 0.00015 0.00011 0.00128
Na2 0.00056 0.00143 -0.00052
Na3 -0.00191 0.00015 0.00060
Na4 0.00059 -0.00063 0.00061
Na5 0.00360 -0.00425 -0.00648
Na6 0.00068 0.00018 -0.00168
Na7 0.00038 -0.00504 0.00455
Na8 -0.00175 0.00146 0.00005
Na9 0.00004 -0.00024 0.00003
Cu1 -0.00033 -0.00020 -0.00003
Cu2 -0.00020 0.00010 -0.00021
Cu3 0.00038 -0.00010 -0.00019
Cu4 -0.00041 0.00005 0.00001
Cu5 0.00088 0.00057 0.00019
Cu6 -0.00033 -0.00071 0.00028
Cu7 0.00107 -0.00059 0.00009
Cu8 -0.00047 0.00050 -0.00046
Cu9 -0.00004 -0.00017 0.00005
Cu10 -0.00016 -0.00003 -0.00047
Cu11 0.00029 -0.00005 0.00022
Cu12 -0.00035 0.00050 0.00076
Ga1 -0.00026 0.00001 -0.00043
Ga2 0.00151 -0.00089 -0.00094
Ga3 0.00014 -0.00087 -0.00006
Ga4 -0.00037 -0.00050 0.00104
Ga5 0.00043 0.00001 -0.00024
Ga6 -0.00010 0.00074 -0.00054
Ga7 0.00014 0.00089 0.00050
Ga8 -0.00059 0.00187 -0.00144
Ga9 -0.00041 0.00016 -0.00016
In1 -0.00021 -0.00031 0.00027
In2 -0.00033 -0.00006 0.00106
In3 -0.00137 -0.00046 0.00082
In4 0.00017 -0.00007 -0.00135
In5 0.00064 0.00023 -0.00007
In6 0.00015 -0.00027 0.00008
In7 -0.00002 0.00008 0.00021
In8 -0.00072 -0.00041 -0.00044
In9 -0.00054 0.00063 0.00000

Li5 moved by -0.01500 0.00000 0.00003; energy -182412.425867
Li1 -0.00913 0.00047 -0.00029
Li2 0.00140 0.00027 0.00201
Li3 -0.00065 -0.00008 0.00091
Li4 -0.00036 -0.00003 -0.00196
Li5 0.04234 -0.00443 -0.00264
Li6 0.00194 -0.00008 0.00041
Li7 -0.00214 0.00230 0.00032
Li8 -0.00163 0.00013 0.00134
Li9 0.00024 0.00033 0.00078
C1 -0.00717 -0.00875 -0.00895
C2 0.00131 0.00283 0.00272
C3 -0.00337 -0.00004 -0.00302
C4 -0.00595 0.00490 0.00621
C5 0.00303 -0.00005 0.00328
C6 -0.01660 -0.00514 0.00348
C7 0.00114 -0.00065 -0.00037
C8 0.00053 -0.00106 -0.00116
C9 0.00062 0.00078 0.00116
C10 0.00110 -0.00009 -0.00053
C11 -0.00296 0.00211 -0.00202
C12 -0.00029 0.00129 -0.00063
Na1 0.00039 0.00034 -0.00032
Na2 0.00009 -0.00142 -0.00054
Na3 0.00246 -0.00083 0.00093
Na4 -0.00202 -0.00183 0.00082
Na5 -0.00319 0.00409 0.00535
Na6 0.00046 0.00010 0.00029
Na7 -0.00105 0.00488 -0.00496
Na8 0.00071 -0.00052 -0.00122
Na9 0.00022 -0.00043 -0.00009
Cu1 -0.00034 -0.00020 -0.00007
Cu2 -0.00018 0.00013 -0.00033
Cu3 0.00036 -0.00015 -0.00006
Cu4 -0.00039 0.00011 0.00006
Cu5 0.00086 0.00058 0.00009
Cu6 -0.00028 -0.00071 0.00031
Cu7 0.00108 -0.00051 0.00012
Cu8 -0.00048 0.00047 -0.00037
Cu9 -0.00007 -0.00009 0.00005
Cu10 -0.00022 0.00003 -0.00054
Cu11 0.00031 -0.00007 0.00023
Cu12 -0.00033 0.00052 0.00067
Ga1 -0.00027 0.00003 -0.00049
Ga2 0.00153 -0.00092 -0.00084
Ga3 0.00018 -0.00080 -0.00012
Ga4 -0.00035 -0.00058 0.00110
Ga5 0.00044 0.00010 -0.00024
Ga6 -0.00011 0.00077 -0.00056
Ga7 0.00012 0.00067 0.00056
Ga8 -0.00061 0.00191 -0.00164
Ga9 -0.00038 0.00012 -0.00018
In1 -0.00021 -0.00027 0.00019
In2 -0.00041 -0.00010 0.00092
In3 -0.00122 -0.00043 0.00069
In4 0.00031 -0.00022 -0.00130
In5 0.00056 0.00018 -0.00007
In6 0.00014 -0.00033 0.00017
In7 0.00001 0.00006 0.00037
In8 -0.00077 -0.00003 -0.00049
In9 -0.00072 0.00035 0.00048

Li5 moved by -0.00302 0.01469 0.00002; energy -182412.425750
Li1 -0.00124 -0.00410 -0.00044
Li2 0.00145 0.00042 0.00270
Li3 -0.00064 -0.00002 0.00083
Li4 0.00070 0.00159 -0.00176
Li5 0.01192 -0.05574 -0.00600
Li6 0.00075 0.00745 0.00016
Li7 -0.00183 0.00276 0.00003
Li8 -0.00024 0.00148 0.00030
Li9 0.00024 0.00118 -0.00035
C1 0.00597 0.00892 0.00210
C2 -0.00378 0.00219 0.00146
C3 -0.00348 -0.00073 -0.00129
C4 -0.00273 0.01528 0.00411
C5 -0.00056 -0.00338 0.00089
C6 0.00057 0.01518 0.00081
C7 0.00100 -0.00119 -0.00023
C8 0.00004 -0.00347 -0.00081
C9 0.00078 -0.00106 0.00124
C10 0.00111 -0.00207 -0.00033
C11 -0.00054 0.00282 -0.00065
C12 -0.00118 0.00579 -0.00151
Na1 0.00035 -0.00002 0.00152
Na2 0.00046 0.00157 -0.00061
Na3 0.00135 -0.00293 0.00193
Na4 -0.00196 -0.00267 0.00159
Na5 -0.00369 0.00087 0.00548
Na6 0.00061 0.00014 -0.00178
Na7 -0.00438 0.00455 -0.00783
Na8 0.00042 0.00486 -0.00009
Na9 0.00006 -0.00005 0.00002
Cu1 -0.00034 -0.00020 -0.00005
Cu2 -0.00017 0.00014 -0.00026
Cu3 0.00038 -0.00017 -0.00012
Cu4 -0.00038 0.00008 0.00006
Cu5 0.00086 0.00057 0.00012
Cu6 -0.00029 -0.00068 0.00031
Cu7 0.00112 -0.00051 0.00014
Cu8 -0.00051 0.00048 -0.00038
Cu9 -0.00010 -0.00008 0.00010
Cu10 -0.00022 0.00006 -0.00064
Cu11 0.00032 -0.00007 0.00020
Cu12 -0.00035 0.00051 0.00071
Ga1 -0.00029 0.00001 -0.00047
Ga2 0.00155 -0.00096 -0.00079
Ga3 0.00012 -0.00084 -0.00010
Ga4 -0.00034 -0.00057 0.00115
Ga5 0.00042 0.00013 -0.00024
Ga6 -0.00008 0.00070 -0.00056
Ga7 0.00018 0.00083 0.00068
Ga8 -0.00058 0.00188 -0.00211
Ga9 -0.00037 0.00016 -0.00022
In1 -0.00019 -0.00030 0.00025
In2 -0.00043 -0.00014 0.00088
In3 -0.00120 -0.00053 0.00090
In4 0.00024 -0.00008 -0.00140
In5 0.00051 0.00020 -0.00012
In6 0.00015 -0.00027 0.00014
In7 -0.00005 0.00008 0.00026
In8 -0.00074 -0.00042 -0.00043
In9 -0.00077 0.00036 0.00048

Li5 moved by 0.00302 -0.01469 -0.00002; energy -182412.425748
Li1 0.00332 0.00376 -0.00071
Li2 0.00115 -0.00046 0.00027
Li3 -0.00059 -0.00026 0.00087
Li4 0.00122 -0.00263 -0.00063
Li5 -0.01429 0.05544 0.00439
Li6 -0.00083 -0.00671 -0.00075
Li7 -0.00103 0.00109 0.00172
Li8 0.00089 -0.00218 0.00042
Li9 -0.00131 -0.00085 0.00166
C1 -0.00607 -0.01033 -0.00192
C2 0.00284 -0.00312 -0.00177
C3 0.00039 0.00429 0.00286
C4 0.00368 -0.01644 -0.00673
C5 -0.00132 0.00363 0.00179
C6 -0.00150 -0.01602 0.00249
C7 0.00054 0.00059 -0.00077
C8 0.00089 0.00050 -0.00080
C9 0.00054 0.00261 0.00017
C10 0.00043 0.00207 0.00037
C11 0.00302 -0.00337 -0.00009
C12 0.00214 -0.00359 -0.00019
Na1 0.00019 0.00047 -0.00057
Na2 0.00019 -0.00157 -0.00044
Na3 -0.00080 0.00226 -0.00041
Na4 0.00053 0.00022 -0.00014
Na5 0.00404 -0.00110 -0.00661
Na6 0.00052 0.00014 0.00039
Na7 0.00384 -0.00472 0.00753
Na8 -0.00150 -0.00402 -0.00110
Na9 0.00019 -0.00062 -0.00008
Cu1 -0.00033 -0.00020 -0.00005
Cu2 -0.00021 0.00010 -0.00027
Cu3 0.00036 -0.00009 -0.00013
Cu4 -0.00042 0.00008 0.00000
Cu5 0.00088 0.00058 0.00017
Cu6 -0.00033 -0.00073 0.00028
Cu7 0.00102 -0.00059 0.00006
Cu8 -0.00045 0.00049 -0.00045
Cu9 -0.00001 -0.00018 0.00000
Cu10 -0.00017 -0.00005 -0.00038
Cu11 0.00028 -0.00005 0.00025
Cu12 -0.00033 0.00051 0.00072
Ga1 -0.00024 0.00003 -0.00044
Ga2 0.00149 -0.00085 -0.00099
Ga3 0.00020 -0.00082 -0.00008
Ga4 -0.00038 -0.00051 0.00098
Ga5 0.00045 -0.00002 -0.00024
Ga6 -0.00012 0.00081 -0.00053
Ga7 0.00008 0.00072 0.00037
Ga8 -0.00062 0.00190 -0.00097
Ga9 -0.00043 0.00012 -0.00012
In1 -0.00023 -0.00028 0.00021
In2 -0.00031 -0.00002 0.00110
In3 -0.00138 -0.00035 0.00061
In4 0.00024 -0.00020 -0.00125
In5 0.00068 0.00021 -0.00002
In6 0.00014 -0.00032 0.00011
In7 0.00004 0.00005 0.00032
In8 -0.00075 -0.00003 -0.00050
In9 -0.00049 0.00062 0.00001

Li5 moved by -0.00187 -0.00097 0.01485; energy -182412.425762
Li1 0.00017 -0.00016 -0.00431
Li2 0.00139 0.00042 0.00206
Li3 -0.00064 -0.00017 0.00090
Li4 0.00015 -0.00012 -0.00285
Li5 0.00583 -0.00200 -0.05439
Li6 -0.00047 0.00009 -0.00323
Li7 -0.00113 0.00144 0.00178
Li8 0.00144 -0.00063 -0.00201
Li9 -0.00116 -0.00077 0.00141
C1 0.00702 0.00130 0.00666
C2 -0.00475 0.00075 0.00437
C3 -0.00139 0.00232 -0.00001
C4 -0.00468 0.00296 0.01210
C5 0.00248 0.00298 0.00295
C6 -0.00820 -0.00657 0.01015
C7 0.00015 0.00034 -0.00054
C8 0.00117 -0.00174 0.00035
C9 0.00082 0.00083 0.00127
C10 0.00055 -0.00055 0.00092
C11 0.00199 -0.00081 0.00434
C12 0.00083 0.00040 0.00354
Na1 0.00058 0.00035 0.00211
Na2 0.00037 0.00032 -0.00030
Na3 0.00033 0.00030 0.01012
Na4 -0.00080 -0.00103 0.00171
Na5 -0.00539 0.00515 0.00435
Na6 0.00040 -0.00016 0.00066
Na7 0.00418 -0.00702 0.00349
Na8 0.00018 0.00120 -0.00225
Na9 0.00005 -0.00023 0.00046
Cu1 -0.00037 -0.00019 -0.00007
Cu2 -0.00025 0.00012 -0.00034
Cu3 0.00042 -0.00011 -0.00032
Cu4 -0.00042 0.00003 -0.00010
Cu5 0.00088 0.00061 0.00012
Cu6 -0.00032 -0.00071 0.00015
Cu7 0.00107 -0.00056 0.00006
Cu8 -0.00048 0.00050 -0.00056
Cu9 -0.00008 -0.00018 0.00011
Cu10 -0.00022 -0.00002 -0.00071
Cu11 0.00028 -0.00008 0.00000
Cu12 -0.00026 0.00051 0.00058
Ga1 -0.00031 0.00003 -0.00055
Ga2 0.00144 -0.00100 -0.00092
Ga3 0.00009 -0.00081 -0.00030
Ga4 -0.00038 -0.00059 0.00100
Ga5 0.00043 0.00004 -0.00012
Ga6 -0.00010 0.00081 -0.00062
Ga7 0.00001 0.00104 0.00023
Ga8 -0.00071 0.00177 -0.00197
Ga9 -0.00039 0.00014 -0.00012
In1 -0.00010 -0.00022 0.00020
In2 -0.00040 -0.00001 0.00085
In3 -0.00128 -0.00025 0.00025
In4 0.00038 -0.00030 -0.00177
In5 0.00068 0.00021 -0.00027
In6 0.00019 -0.00038 0.00000
In7 0.00001 0.00007 0.00014
In8 -0.00078 -0.00020 -0.00068
In9 -0.00053 0.00054 -0.00010

Li5 moved by 0.00187 0.00097 -0.01485; energy -182412.425788
Li1 0.00192 -0.00019 0.00316
Li2 0.00121 -0.00046 0.00092
Li3 -0.00059 -0.00011 0.00081
Li4 0.00176 -0.00091 0.00047
Li5 -0.00747 0.00163 0.05259
Li6 0.00035 0.00043 0.00262
Li7 -0.00173 0.00241 -0.00003
Li8 -0.00077 -0.00008 0.00273
Li9 0.00009 0.00111 -0.00009
C1 -0.00708 -0.00270 -0.00647
C2 0.00378 -0.00163 -0.00469
C3 -0.00173 0.00121 0.00158
C4 0.00519 -0.00365 -0.01436
C5 -0.00433 -0.00275 -0.00029
C6 0.00698 0.00553 -0.00660
C7 0.00139 -0.00094 -0.00046
C8 -0.00023 -0.00122 -0.00197
C9 0.00051 0.00071 0.00016
C10 0.00098 0.00055 -0.00087
C11 0.00056 0.00017 -0.00505
C12 0.00011 0.00181 -0.00523
Na1 -0.00004 0.00010 -0.00116
Na2 0.00028 -0.00031 -0.00076
Na3 0.00021 -0.00101 -0.00889
Na4 -0.00063 -0.00142 -0.00026
Na5 0.00567 -0.00525 -0.00552
Na6 0.00073 0.00043 -0.00205
Na7 -0.00472 0.00678 -0.00393
Na8 -0.00123 -0.00026 0.00108
Na9 0.00021 -0.00044 -0.00052
Cu1 -0.00030 -0.00021 -0.00003
Cu2 -0.00014 0.00012 -0.00019
Cu3 0.00031 -0.00014 0.00007
Cu4 -0.00038 0.00012 0.00017
Cu5 0.00086 0.00054 0.00016
Cu6 -0.00030 -0.00070 0.00043
Cu7 0.00107 -0.00054 0.00015
Cu8 -0.00048 0.00046 -0.00026
Cu9 -0.00003 -0.00008 -0.00001
Cu10 -0.00016 0.00003 -0.00031
Cu11 0.00033 -0.00003 0.00045
Cu12 -0.00042 0.00050 0.00085
Ga1 -0.00022 0.00001 -0.00037
Ga2 0.00160 -0.00080 -0.00086
Ga3 0.00023 -0.00085 0.00012
Ga4 -0.00034 -0.00050 0.00113
Ga5 0.00044 0.00008 -0.00036
Ga6 -0.00011 0.00071 -0.00048
Ga7 0.00025 0.00052 0.00083
Ga8 -0.00049 0.00201 -0.00111
Ga9 -0.00040 0.00014 -0.00022
In1 -0.00032 -0.00036 0.00025
In2 -0.00035 -0.00015 0.00113
In3 -0.00131 -0.00064 0.00126
In4 0.00011 0.00001 -0.00088
In5 0.00052 0.00020 0.00013
In6 0.00010 -0.00021 0.00025
In7 -0.00002 0.00006 0.00044
In8 -0.00071 -0.00025 -0.00025
In9 -0.00072 0.00044 0.00058

Li6 moved by 0.01500 0.00000 -0.00003; energy -182412.425805
Li1 0.00217 -0.00033 -0.00150
Li2 0.00130 0.00006 0.00144
Li3 -0.00058 -0.00013 -0.00044
Li4 -0.00130 0.00068 -0.00060
Li5 -0.00293 0.00016 -0.00150
Li6 -0.04965 -0.00099 0.00452
Li7 -0.00026 0.00109 0.00096
Li8 0.00965 -0.00018 0.00114
Li9 -0.00338 0.00011 -0.00282
C1 0.00466 -0.00818 0.00734
C2 -0.00149 0.00289 -0.00288
C3 -0.00125 0.00193 0.00092
C4 0.00025 0.00014 -0.00113
C5 -0.00077 0.00007 0.00085
C6 -0.00060 -0.00005 0.00192
C7 -0.00211 0.00245 0.00068
C8 0.01396 -0.00264 -0.00602
C9 0.00975 -0.00118 -0.00165
C10 0.00585 -0.00605 -0.00374
C11 0.01103 0.00231 0.00229
C12 -0.00133 0.00164 -0.00045
Na1 0.00013 0.00026 0.00114
Na2 0.00517 0.00449 0.00438
Na3 -0.00026 0.00004 0.00115
Na4 -0.00034 -0.00078 0.00094
Na5 0.00266 0.00335 -0.00423
Na6 0.00066 0.00002 -0.00071
Na7 -0.00068 -0.00170 -0.00029
Na8 0.00126 0.00012 0.00049
Na9 -0.00005 -0.00031 -0.00125
Cu1 -0.00033 -0.00018 -0.00005
Cu2 -0.00016 0.00014 -0.00015
Cu3 0.00038 -0.00010 -0.00012
Cu4 -0.00039 0.00006 0.00005
Cu5 0.00088 0.00059 0.00016
Cu6 -0.00032 -0.00068 0.00028
Cu7 0.00106 -0.00059 0.00012
Cu8 -0.00050 0.00048 -0.00042
Cu9 -0.00005 -0.00015 0.00002
Cu10 -0.00019 -0.00004 -0.00050
Cu11 0.00031 -0.00005 0.00021
Cu12 -0.00033 0.00053 0.00074
Ga1 -0.00029 0.00000 -0.00034
Ga2 0.00150 -0.00098 -0.00093
Ga3 0.00019 -0.00086 -0.00006
Ga4 -0.00035 -0.00054 0.00107
Ga5 0.00044 0.00005 -0.00024
Ga6 -0.00009 0.00076 -0.00050
Ga7 0.00012 0.00104 0.00053
Ga8 -0.00068 0.00175 -0.00145
Ga9 -0.00041 0.00018 -0.00021
In1 -0.00025 -0.00032 0.00024
In2 -0.00037 -0.00008 0.00105
In3 -0.00125 -0.00035 0.00076
In4 0.00022 -0.00022 -0.00130
In5 0.00060 0.00020 -0.00008
In6 0.00012 -0.00030 0.00011
In7 0.00003 0.00009 0.00022
In8 -0.00084 -0.00028 -0.00038
In9 -0.00060 0.00059 0.00022

Li6 moved by -0.01500 0.00000 0.00003; energy -182412.425805
Li1 -0.00007 -0.00003 0.00036
Li2 0.00131 -0.00010 0.00154
Li3 -0.00066 -0.00015 0.00213
Li4 0.00321 -0.00175 -0.00178
Li5 0.00107 -0.00063 -0.00023
Li6 0.04973 0.00078 -0.00525
Li7 -0.00260 0.00276 0.00078
Li8 -0.00906 -0.00055 -0.00043
Li9 0.00225 0.00023 0.00421
C1 -0.00502 0.00637 -0.00730
C2 0.00058 -0.00375 0.00251
C3 -0.00181 0.00163 0.00071
C4 -0.00008 -0.00058 -0.00107
C5 -0.00105 0.00020 0.00187
C6 -0.00018 -0.00063 0.00118
C7 0.00364 -0.00309 -0.00172
C8 -0.01236 0.00019 0.00406
C9 -0.00855 0.00276 0.00316
C10 -0.00485 0.00651 0.00418
C11 -0.00841 -0.00326 -0.00310
C12 0.00231 0.00045 -0.00108
Na1 0.00041 0.00019 -0.00019
Na2 -0.00450 -0.00440 -0.00535
Na3 0.00081 -0.00072 0.00032
Na4 -0.00109 -0.00168 0.00051
Na5 -0.00227 -0.00359 0.00307
Na6 0.00047 0.00025 -0.00067
Na7 0.00007 0.00156 -0.00014
Na8 -0.00232 0.00082 -0.00166
Na9 0.00030 -0.00036 0.00119
Cu1 -0.00034 -0.00023 -0.00005
Cu2 -0.00022 0.00010 -0.00038
Cu3 0.00035 -0.00015 -0.00013
Cu4 -0.00041 0.00010 0.00001
Cu5 0.00087 0.00056 0.00012
Cu6 -0.00030 -0.00073 0.00030
Cu7 0.00108 -0.00052 0.00009
Cu8 -0.00045 0.00048 -0.00041
Cu9 -0.00006 -0.00011 0.00007
Cu10 -0.00019 0.00005 -0.00052
Cu11 0.00029 -0.00006 0.00024
Cu12 -0.00035 0.00048 0.00069
Ga1 -0.00023 0.00004 -0.00057
Ga2 0.00154 -0.00083 -0.00085
Ga3 0.00013 -0.00080 -0.00012
Ga4 -0.00037 -0.00055 0.00106
Ga5 0.00043 0.00007 -0.00024
Ga6 -0.00012 0.00076 -0.00060
Ga7 0.00014 0.00052 0.00053
Ga8 -0.00052 0.00203 -0.00163
Ga9 -0.00038 0.00010 -0.00013
In1 -0.00017 -0.00026 0.00021
In2 -0.00037 -0.00008 0.00093
In3 -0.00133 -0.00054 0.00075
In4 0.00026 -0.00007 -0.00135
In5 0.00059 0.00022 -0.00006
In6 0.00017 -0.00030 0.00014
In7 -0.00003 0.00004 0.00036
In8 -0.00064 -0.00016 -0.00055
In9 -0.00066 0.00039 0.00026

Li6 moved by -0.00302 0.01469 0.00002; energy -182412.425796
Li1 0.00070 0.00165 -0.00013
Li2 0.00127 0.00010 0.00115
Li3 -0.00051 -0.00005 0.00033
Li4 0.00308 0.00733 -0.00213
Li5 -0.00020 0.00672 -0.00039
Li6 0.00927 -0.05044 -0.00361
Li7 -0.00082 0.00079 0.00133
Li8 -0.00198 -0.00438 0.00047
Li9 -0.00014 -0.00342 0.00204
C1 -0.00767 0.01212 -0.00485
C2 0.00400 0.00055 -0.00032
C3 -0.00149 0.00032 0.00113
C4 0.00016 -0.00217 -0.00086
C5 -0.00119 -0.00181 0.00117
C6 -0.00056 -0.00263 0.00175
C7 0.00049 0.00206 0.00289
C8 -0.00020 0.00317 -0.00432
C9 -0.00356 0.00387 0.00150
C10 -0.00533 0.01128 0.00433
C11 0.00169 0.01048 0.00076
C12 0.00047 -0.00048 -0.00061
Na1 0.00026 0.00024 -0.00112
Na2 0.00286 -0.00068 0.00242
Na3 -0.00010 0.00031 0.00140
Na4 -0.00034 -0.00064 0.00106
Na5 0.00208 -0.00045 -0.00324
Na6 0.00049 0.00040 -0.00067
Na7 -0.00022 0.00262 0.00001
Na8 -0.00150 0.00263 -0.00154
Na9 0.00027 -0.00049 0.00172
Cu1 -0.00032 -0.00023 -0.00006
Cu2 -0.00021 0.00014 -0.00021
Cu3 0.00037 -0.00007 -0.00010
Cu4 -0.00040 0.00011 0.00003
Cu5 0.00085 0.00060 0.00020
Cu6 -0.00032 -0.00067 0.00026
Cu7 0.00104 -0.00057 0.00010
Cu8 -0.00045 0.00045 -0.00050
Cu9 -0.00005 -0.00013 0.00005
Cu10 -0.00021 -0.00001 -0.00051
Cu11 0.00027 -0.00004 0.00033
Cu12 -0.00033 0.00053 0.00069
Ga1 -0.00022 0.00003 -0.00057
Ga2 0.00149 -0.00095 -0.00088
Ga3 0.00013 -0.00084 -0.00014
Ga4 -0.00037 -0.00054 0.00108
Ga5 0.00043 0.00002 -0.00027
Ga6 -0.00015 0.00079 -0.00061
Ga7 0.00018 0.00040 0.00050
Ga8 -0.00067 0.00185 -0.00152
Ga9 -0.00040 0.00012 -0.00015
In1 -0.00015 -0.00025 0.00019
In2 -0.00034 -0.00006 0.00104
In3 -0.00132 -0.00022 0.00062
In4 0.00022 -0.00003 -0.00120
In5 0.00066 0.00026 -0.00012
In6 0.00014 -0.00028 0.00013
In7 0.00001 0.00007 0.00038
In8 -0.00065 -0.00012 -0.00069
In9 -0.00052 0.00065 0.00027

Li6 moved by 0.00302 -0.01469 -0.00002; energy -182412.425785
Li1 0.00141 -0.00200 -0.00101
Li2 0.00133 -0.00014 0.00182
Li3 -0.00072 -0.00024 0.00139
Li4 -0.00110 -0.00820 -0.00027
Li5 -0.00169 -0.00742 -0.00133
Li6 -0.00908 0.05122 0.00191
Li7 -0.00204 0.00307 0.00043
Li8 0.00267 0.00368 0.00027
Li9 -0.00095 0.00377 -0.00063
C1 0.00775 -0.01452 0.00541
C2 -0.00498 -0.00152 0.00002
C3 -0.00157 0.00323 0.00050
C4 0.00001 0.00173 -0.00133
C5 -0.00065 0.00208 0.00154
C6 -0.00023 0.00196 0.00135
C7 0.00107 -0.00272 -0.00390
C8 0.00120 -0.00596 0.00268
C9 0.00450 -0.00193 0.00021
C10 0.00660 -0.01105 -0.00404
C11 0.00093 -0.01144 -0.00151
C12 0.00051 0.00257 -0.00094
Na1 0.00028 0.00021 0.00208
Na2 -0.00223 0.00064 -0.00349
Na3 0.00065 -0.00098 0.00007
Na4 -0.00108 -0.00181 0.00038
Na5 -0.00169 0.00027 0.00204
Na6 0.00064 -0.00013 -0.00071
Na7 -0.00039 -0.00275 -0.00043
Na8 0.00042 -0.00170 0.00037
Na9 -0.00002 -0.00018 -0.00178
Cu1 -0.00035 -0.00018 -0.00004
Cu2 -0.00017 0.00009 -0.00032
Cu3 0.00037 -0.00018 -0.00015
Cu4 -0.00040 0.00005 0.00003
Cu5 0.00089 0.00055 0.00009
Cu6 -0.00030 -0.00074 0.00032
Cu7 0.00111 -0.00053 0.00011
Cu8 -0.00050 0.00052 -0.00033
Cu9 -0.00006 -0.00013 0.00004
Cu10 -0.00018 0.00001 -0.00050
Cu11 0.00034 -0.00008 0.00012
Cu12 -0.00035 0.00049 0.00074
Ga1 -0.00031 0.00001 -0.00034
Ga2 0.00155 -0.00086 -0.00089
Ga3 0.00019 -0.00083 -0.00004
Ga4 -0.00035 -0.00055 0.00105
Ga5 0.00044 0.00010 -0.00020
Ga6 -0.00006 0.00073 -0.00049
Ga7 0.00008 0.00115 0.00056
Ga8 -0.00053 0.00193 -0.00155
Ga9 -0.00039 0.00016 -0.00019
In1 -0.00027 -0.00033 0.00026
In2 -0.00040 -0.00010 0.00093
In3 -0.00127 -0.00067 0.00089
In4 0.00027 -0.00026 -0.00145
In5 0.00053 0.00016 -0.00002
In6 0.00015 -0.00031 0.00012
In7 -0.00002 0.00006 0.00020
In8 -0.00084 -0.00032 -0.00025
In9 -0.00073 0.00033 0.00021

Li6 moved by -0.00187 -0.00097 0.01485; energy -182412.425755
Li1 0.00207 -0.00055 -0.00228
Li2 0.00128 -0.00013 0.00161
Li3 -0.00069 -0.00033 0.00189
Li4 0.00153 -0.00224 -0.00339
Li5 -0.00142 -0.00044 -0.00381
Li6 0.01083 0.00212 -0.05487
Li7 -0.00122 0.00204 0.00217
Li8 -0.00004 -0.00017 -0.00354
Li9 -0.00329 0.00104 0.01569
C1 0.00727 -0.00552 0.00671
C2 -0.00513 -0.00159 0.00427
C3 -0.00167 0.00226 0.00104
C4 0.00018 -0.00037 0.00017
C5 -0.00115 0.00027 0.00210
C6 0.00011 0.00009 0.00223
C7 -0.00015 -0.00054 -0.00216
C8 -0.00205 -0.00285 0.01263
C9 -0.00412 0.00121 0.00517
C10 -0.00295 0.00502 0.00741
C11 0.00439 0.00152 0.00376
C12 -0.00227 -0.00063 0.00218
Na1 0.00055 -0.00002 0.00212
Na2 0.00454 0.00387 0.00088
Na3 -0.00004 0.00045 0.00131
Na4 -0.00042 -0.00098 0.00089
Na5 -0.00359 -0.00404 0.00236
Na6 0.00057 0.00011 -0.00024
Na7 -0.00021 -0.00011 0.00014
Na8 -0.00120 -0.00010 -0.00231
Na9 -0.00027 0.00022 0.00187
Cu1 -0.00038 -0.00019 -0.00006
Cu2 -0.00027 0.00006 -0.00042
Cu3 0.00040 -0.00012 -0.00040
Cu4 -0.00044 0.00002 -0.00010
Cu5 0.00088 0.00059 0.00014
Cu6 -0.00032 -0.00076 0.00017
Cu7 0.00109 -0.00057 0.00008
Cu8 -0.00047 0.00050 -0.00059
Cu9 -0.00007 -0.00020 0.00015
Cu10 -0.00018 0.00000 -0.00064
Cu11 0.00027 -0.00008 0.00001
Cu12 -0.00028 0.00049 0.00059
Ga1 -0.00029 0.00000 -0.00057
Ga2 0.00148 -0.00090 -0.00094
Ga3 0.00005 -0.00084 -0.00028
Ga4 -0.00037 -0.00054 0.00100
Ga5 0.00043 0.00000 -0.00016
Ga6 -0.00009 0.00077 -0.00063
Ga7 0.00012 0.00085 0.00035
Ga8 -0.00062 0.00196 -0.00169
Ga9 -0.00041 0.00012 -0.00009
In1 -0.00008 -0.00021 0.00025
In2 -0.00036 -0.00002 0.00086
In3 -0.00140 -0.00050 0.00029
In4 0.00033 -0.00014 -0.00179
In5 0.00066 0.00021 -0.00022
In6 0.00019 -0.00031 -0.00005
In7 -0.00002 0.00009 0.00012
In8 -0.00082 -0.00033 -0.00085
In9 -0.00049 0.00042 -0.00054

Li6 moved by 0.00187 0.00097 -0.01485; energy -182412.425762
Li1 0.00004 0.00021 0.00113
Li2 0.00132 0.00009 0.00137
Li3 -0.00054 0.00004 -0.00018
Li4 0.00039 0.00115 0.00101
Li5 -0.00045 -0.00003 0.00207
Li6 -0.01115 -0.00133 0.05486
Li7 -0.00164 0.00179 -0.00041
Li8 0.00072 -0.00054 0.00427
Li9 0.00231 -0.00077 -0.01483
C1 -0.00731 0.00343 -0.00649
C2 0.00415 0.00062 -0.00458
C3 -0.00140 0.00129 0.00059
C4 -0.00001 -0.00008 -0.00237
C5 -0.00067 0.00000 0.00062
C6 -0.00089 -0.00076 0.00088
C7 0.00172 -0.00013 0.00113
C8 0.00339 0.00028 -0.01448
C9 0.00533 0.00044 -0.00371
C10 0.00425 -0.00484 -0.00727
C11 -0.00187 -0.00258 -0.00469
C12 0.00328 0.00272 -0.00373
Na1 -0.00001 0.00046 -0.00117
Na2 -0.00385 -0.00383 -0.00197
Na3 0.00059 -0.00113 0.00017
Na4 -0.00100 -0.00147 0.00056
Na5 0.00390 0.00377 -0.00354
Na6 0.00056 0.00016 -0.00115
Na7 -0.00039 -0.00003 -0.00057
Na8 0.00014 0.00102 0.00115
Na9 0.00051 -0.00088 -0.00192
Cu1 -0.00030 -0.00022 -0.00004
Cu2 -0.00011 0.00017 -0.00011
Cu3 0.00033 -0.00014 0.00016
Cu4 -0.00036 0.00014 0.00017
Cu5 0.00086 0.00056 0.00015
Cu6 -0.00030 -0.00065 0.00042
Cu7 0.00105 -0.00054 0.00012
Cu8 -0.00049 0.00047 -0.00024
Cu9 -0.00004 -0.00006 -0.00005
Cu10 -0.00021 0.00001 -0.00038
Cu11 0.00033 -0.00003 0.00044
Cu12 -0.00040 0.00053 0.00084
Ga1 -0.00024 0.00004 -0.00035
Ga2 0.00156 -0.00091 -0.00083
Ga3 0.00027 -0.00082 0.00010
Ga4 -0.00035 -0.00054 0.00113
Ga5 0.00044 0.00012 -0.00032
Ga6 -0.00012 0.00075 -0.00047
Ga7 0.00015 0.00070 0.00071
Ga8 -0.00058 0.00181 -0.00139
Ga9 -0.00038 0.00016 -0.00025
In1 -0.00034 -0.00037 0.00021
In2 -0.00038 -0.00014 0.00111
In3 -0.00119 -0.00038 0.00122
In4 0.00016 -0.00015 -0.00086
In5 0.00054 0.00020 0.00008
In6 0.00010 -0.00028 0.00030
In7 0.00001 0.00004 0.00046
In8 -0.00067 -0.00011 -0.00008
In9 -0.00076 0.00056 0.00103

Li7 moved by 0.01500 0.00000 -0.00003; energy -182412.425840
Li1 0.00041 -0.00050 -0.00035
Li2 0.00129 -0.00015 0.00156
Li3 0.00214 -0.00503 0.00352
Li4 0.00150 -0.00110 -0.00167
Li5 -0.00023 -0.00052 -0.00049
Li6 0.00111 0.00115 0.00012
Li7 -0.04232 0.02131 0.00014
Li8 -0.00181 0.00030 -0.00167
Li9 0.00571 0.00059 0.00120
C1 -0.00030 -0.00104 -0.00038
C2 -0.00039 -0.00086 -0.00021
C3 -0.00165 0.00211 0.00070
C4 0.00000 0.00013 -0.00108
C5 -0.00088 0.00058 0.00157
C6 -0.00051 0.00019 0.00101
C7 0.01706 -0.00695 -0.00886
C8 -0.00176 -0.00347 0.00027
C9 0.00044 0.00095 0.00082
C10 0.00117 -0.00056 -0.00006
C11 0.00695 -0.00580 0.00531
C12 0.00541 -0.00130 0.00231
Na1 0.00028 0.00025 0.00055
Na2 0.00028 -0.00003 -0.00092
Na3 0.00152 -0.00180 0.00032
Na4 -0.00125 -0.00074 0.00056
Na5 0.00015 -0.00001 -0.00011
Na6 0.00057 0.00010 -0.00059
Na7 -0.00029 -0.00014 -0.00020
Na8 -0.00114 -0.00008 -0.00088
Na9 0.00015 -0.00036 -0.00002
Cu1 -0.00014 -0.00032 -0.00025
Cu2 -0.00062 0.00008 -0.00151
Cu3 0.00050 -0.00042 0.00079
Cu4 -0.00039 0.00012 -0.00009
Cu5 0.00092 0.00036 0.00003
Cu6 -0.00029 -0.00096 -0.00002
Cu7 0.00102 -0.00002 -0.00044
Cu8 -0.00047 0.00051 -0.00021
Cu9 -0.00013 -0.00003 -0.00004
Cu10 -0.00022 -0.00019 -0.00061
Cu11 0.00022 0.00002 0.00002
Cu12 -0.00006 0.00026 0.00069
Ga1 -0.00005 -0.00001 -0.00060
Ga2 0.00135 -0.00055 -0.00047
Ga3 0.00036 -0.00072 -0.00003
Ga4 -0.00059 -0.00068 0.00128
Ga5 0.00044 0.00015 -0.00033
Ga6 -0.00015 0.00077 -0.00051
Ga7 0.00000 0.00076 0.00079
Ga8 -0.00033 0.00185 -0.00157
Ga9 -0.00037 -0.00012 0.00000
In1 -0.00039 -0.00031 0.00019
In2 -0.00043 -0.00005 0.00069
In3 0.00304 0.00058 0.00428
In4 0.00025 -0.00011 -0.00121
In5 0.00025 -0.00013 0.00003
In6 0.00008 -0.00040 0.00005
In7 0.00004 -0.00019 0.00035
In8 -0.00089 -0.00018 -0.00078
In9 0.00341 0.00273 -0.00303

Li7 moved by -0.01500 0.00000 0.00003; energy -182412.425901
Li1 0.00170 0.00015 -0.00080
Li2 0.00132 0.00011 0.00141
Li3 -0.00335 0.00480 -0.00183
Li4 0.00041 0.00006 -0.00072
Li5 -0.00164 0.00000 -0.00124
Li6 -0.00123 -0.00058 -0.00071
Li7 0.03957 -0.01799 0.00112
Li8 0.00251 -0.00099 0.00234
Li9 -0.00669 -0.00022 0.00015
C1 0.00000 -0.00063 0.00029
C2 -0.00058 -0.00007 -0.00013
C3 -0.00142 0.00144 0.00093
C4 0.00017 -0.00057 -0.00112
C5 -0.00094 -0.00031 0.00115
C6 -0.00027 -0.00085 0.00209
C7 -0.01606 0.00698 0.00821
C8 0.00270 0.00050 -0.00181
C9 0.00089 0.00059 0.00059
C10 0.00036 0.00056 0.00010
C11 -0.00403 0.00471 -0.00546
C12 -0.00434 0.00347 -0.00388
Na1 0.00026 0.00020 0.00041
Na2 0.00037 0.00004 -0.00013
Na3 -0.00095 0.00109 0.00115
Na4 -0.00017 -0.00170 0.00088
Na5 0.00024 -0.00019 -0.00109
Na6 0.00056 0.00017 -0.00080
Na7 -0.00032 0.00001 -0.00024
Na8 0.00008 0.00100 -0.00030
Na9 0.00010 -0.00031 -0.00004
Cu1 -0.00053 -0.00009 0.00015
Cu2 0.00024 0.00016 0.00098
Cu3 0.00024 0.00017 -0.00104
Cu4 -0.00041 0.00003 0.00015
Cu5 0.00082 0.00079 0.00025
Cu6 -0.00033 -0.00045 0.00060
Cu7 0.00112 -0.00109 0.00064
Cu8 -0.00048 0.00046 -0.00062
Cu9 0.00002 -0.00023 0.00014
Cu10 -0.00016 0.00020 -0.00041
Cu11 0.00038 -0.00013 0.00044
Cu12 -0.00062 0.00075 0.00073
Ga1 -0.00048 0.00005 -0.00031
Ga2 0.00169 -0.00125 -0.00130
Ga3 -0.00005 -0.00095 -0.00016
Ga4 -0.00013 -0.00040 0.00085
Ga5 0.00042 -0.00003 -0.00015
Ga6 -0.00006 0.00074 -0.00059
Ga7 0.00026 0.00079 0.00026
Ga8 -0.00087 0.00193 -0.00151
Ga9 -0.00043 0.00040 -0.00033
In1 -0.00002 -0.00027 0.00027
In2 -0.00031 -0.00011 0.00129
In3 -0.00573 -0.00154 -0.00290
In4 0.00024 -0.00017 -0.00144
In5 0.00095 0.00055 -0.00017
In6 0.00021 -0.00019 0.00020
In7 -0.00005 0.00033 0.00023
In8 -0.00059 -0.00027 -0.00015
In9 -0.00460 -0.00166 0.00335

Li7 moved by -0.00302 0.01469 0.00002; energy -182412.425871
Li1 0.00192 0.00057 -0.00149
Li2 0.00163 0.00028 0.00118
Li3 -0.00744 0.00721 -0.00378
Li4 0.00051 0.00025 -0.00079
Li5 -0.00144 0.00056 -0.00142
Li6 -0.00111 -0.00120 -0.00045
Li7 0.02648 -0.03878 0.00482
Li8 0.00128 -0.00323 0.00115
Li9 -0.00208 -0.00154 0.00030
C1 0.00006 -0.00058 0.00066
C2 -0.00056 0.00008 0.00024
C3 -0.00156 0.00116 0.00088
C4 0.00004 -0.00092 -0.00103
C5 -0.00087 -0.00045 0.00119
C6 -0.00033 -0.00100 0.00213
C7 -0.01146 0.01504 0.01089
C8 0.00168 -0.00109 -0.00397
C9 0.00091 0.00061 0.00045
C10 0.00014 0.00083 -0.00011
C11 -0.00318 0.00732 -0.00593
C12 -0.00386 0.00571 -0.00463
Na1 0.00027 0.00021 0.00028
Na2 0.00031 -0.00002 0.00002
Na3 -0.00174 0.00142 0.00132
Na4 0.00071 0.00269 0.00119
Na5 0.00024 -0.00025 -0.00134
Na6 0.00058 0.00015 -0.00081
Na7 -0.00033 0.00014 -0.00029
Na8 -0.00023 0.00182 0.00014
Na9 0.00012 -0.00033 -0.00001
Cu1 -0.00025 -0.00020 -0.00013
Cu2 -0.00052 0.00058 0.00034
Cu3 0.00028 -0.00001 0.00018
Cu4 -0.00034 0.00017 0.00009
Cu5 0.00090 0.00058 0.00044
Cu6 -0.00058 -0.00043 -0.00003
Cu7 0.00059 -0.00088 0.00045
Cu8 -0.00049 0.00042 -0.00044
Cu9 -0.00009 -0.00013 0.00000
Cu10 -0.00037 -0.00012 -0.00052
Cu11 0.00019 0.00004 0.00026
Cu12 -0.00067 0.00038 0.00069
Ga1 -0.00030 -0.00006 -0.00050
Ga2 0.00091 -0.00110 -0.00112
Ga3 0.00027 -0.00076 -0.00008
Ga4 -0.00046 -0.00054 0.00076
Ga5 0.00060 -0.00006 -0.00033
Ga6 -0.00016 0.00079 -0.00042
Ga7 0.00010 0.00080 0.00046
Ga8 -0.00092 0.00198 -0.00131
Ga9 -0.00037 0.00023 -0.00061
In1 -0.00033 -0.00026 0.00033
In2 -0.00009 0.00019 0.00136
In3 0.00045 0.00077 0.00130
In4 0.00024 -0.00016 -0.00129
In5 0.00072 0.00034 -0.00017
In6 0.00004 -0.00029 0.00018
In7 0.00012 0.00000 0.00033
In8 -0.00076 -0.00011 -0.00048
In9 0.00061 0.00117 -0.00054

Li7 moved by 0.00302 -0.01469 -0.00002; energy -182412.425806
Li1 0.00018 -0.00092 0.00035
Li2 0.00099 -0.00030 0.00178
Li3 0.00602 -0.00734 0.00540
Li4 0.00141 -0.00130 -0.00160
Li5 -0.00043 -0.00106 -0.00031
Li6 0.00100 0.00177 -0.00016
Li7 -0.02858 0.04216 -0.00430
Li8 -0.00061 0.00253 -0.00050
Li9 0.00100 0.00187 0.00103
C1 -0.00037 -0.00110 -0.00075
C2 -0.00040 -0.00102 -0.00057
C3 -0.00151 0.00240 0.00075
C4 0.00014 0.00048 -0.00116
C5 -0.00095 0.00072 0.00152
C6 -0.00046 0.00033 0.00098
C7 0.01210 -0.01477 -0.01131
C8 -0.00078 -0.00192 0.00244
C9 0.00041 0.00094 0.00097
C10 0.00138 -0.00083 0.00016
C11 0.00598 -0.00822 0.00564
C12 0.00514 -0.00390 0.00342
Na1 0.00026 0.00024 0.00067
Na2 0.00034 0.00003 -0.00107
Na3 0.00233 -0.00213 0.00016
Na4 -0.00217 -0.00523 0.00026
Na5 0.00016 0.00005 0.00013
Na6 0.00055 0.00012 -0.00058
Na7 -0.00028 -0.00028 -0.00014
Na8 -0.00083 -0.00090 -0.00131
Na9 0.00013 -0.00034 -0.00005
Cu1 -0.00042 -0.00020 0.00002
Cu2 0.00013 -0.00034 -0.00087
Cu3 0.00045 -0.00025 -0.00043
Cu4 -0.00046 -0.00002 -0.00003
Cu5 0.00085 0.00057 -0.00015
Cu6 -0.00004 -0.00099 0.00062
Cu7 0.00155 -0.00023 -0.00022
Cu8 -0.00046 0.00055 -0.00038
Cu9 -0.00002 -0.00013 0.00010
Cu10 -0.00002 0.00012 -0.00049
Cu11 0.00041 -0.00015 0.00020
Cu12 -0.00001 0.00063 0.00072
Ga1 -0.00023 0.00010 -0.00041
Ga2 0.00214 -0.00070 -0.00065
Ga3 0.00005 -0.00090 -0.00010
Ga4 -0.00026 -0.00055 0.00137
Ga5 0.00027 0.00017 -0.00014
Ga6 -0.00005 0.00073 -0.00068
Ga7 0.00017 0.00075 0.00060
Ga8 -0.00028 0.00179 -0.00176
Ga9 -0.00042 0.00005 0.00026
In1 -0.00009 -0.00032 0.00013
In2 -0.00065 -0.00036 0.00062
In3 -0.00301 -0.00162 0.00026
In4 0.00025 -0.00012 -0.00136
In5 0.00048 0.00008 0.00003
In6 0.00025 -0.00031 0.00007
In7 -0.00013 0.00013 0.00025
In8 -0.00072 -0.00033 -0.00046
In9 -0.00189 -0.00022 0.00106

Li7 moved by -0.00187 -0.00097 0.01485; energy -182412.425827
Li1 0.00031 -0.00111 0.00025
Li2 0.00133 -0.00009 0.00066
Li3 0.00263 -0.00381 -0.00032
Li4 0.00043 0.00026 -0.00072
Li5 -0.00044 -0.00102 0.00005
Li6 -0.00006 0.00073 0.00098
Li7 0.00177 0.00640 -0.04575
Li8 -0.00140 0.00022 0.01096
Li9 -0.00110 0.00006 -0.00191
C1 -0.00018 -0.00054 -0.00165
C2 -0.00027 0.00009 -0.00191
C3 -0.00139 0.00118 0.00157
C4 0.00005 0.00068 -0.00069
C5 -0.00073 -0.00008 0.00043
C6 -0.00061 0.00023 0.00036
C7 -0.00606 0.00400 0.01617
C8 -0.00099 -0.00029 -0.00228
C9 0.00066 0.00027 -0.00022
C10 0.00064 -0.00049 -0.00195
C11 0.00529 -0.00469 0.00832
C12 0.00300 -0.00061 0.00619
Na1 0.00028 0.00019 0.00140
Na2 0.00035 0.00026 0.00094
Na3 0.00061 -0.00055 -0.00128
Na4 -0.00102 -0.00177 -0.00114
Na5 0.00021 -0.00022 0.00092
Na6 0.00058 0.00011 0.00012
Na7 -0.00030 -0.00014 0.00065
Na8 -0.00020 0.00141 -0.00053
Na9 0.00010 -0.00026 0.00090
Cu1 -0.00049 -0.00028 -0.00005
Cu2 -0.00063 0.00001 -0.00008
Cu3 0.00025 -0.00014 -0.00030
Cu4 -0.00051 -0.00003 -0.00005
Cu5 0.00092 0.00070 0.00011
Cu6 -0.00038 -0.00065 0.00011
Cu7 0.00126 -0.00054 -0.00002
Cu8 -0.00042 0.00059 -0.00048
Cu9 -0.00002 -0.00020 -0.00004
Cu10 -0.00019 0.00006 -0.00040
Cu11 0.00021 -0.00013 0.00043
Cu12 -0.00039 0.00044 -0.00048
Ga1 -0.00040 0.00002 -0.00052
Ga2 0.00134 -0.00017 -0.00065
Ga3 -0.00003 -0.00080 -0.00024
Ga4 -0.00041 -0.00048 0.00082
Ga5 0.00052 0.00000 -0.00026
Ga6 -0.00003 0.00072 -0.00064
Ga7 0.00004 0.00072 0.00019
Ga8 -0.00064 0.00189 -0.00078
Ga9 -0.00004 0.00035 0.00031
In1 -0.00005 -0.00020 0.00016
In2 -0.00054 -0.00043 0.00098
In3 0.00366 0.00128 0.00637
In4 0.00026 -0.00017 -0.00154
In5 0.00108 0.00064 -0.00037
In6 0.00018 -0.00026 -0.00008
In7 0.00002 0.00009 0.00021
In8 -0.00065 -0.00029 -0.00063
In9 -0.00741 -0.00320 0.00745

Li7 moved by 0.00187 0.00097 -0.01485; energy -182412.425830
Li1 0.00179 0.00076 -0.00139
Li2 0.00127 0.00004 0.00231
Li3 -0.00388 0.00353 0.00206
Li4 0.00149 -0.00130 -0.00167
Li5 -0.00143 0.00051 -0.00178
Li6 -0.00006 -0.00017 -0.00159
Li7 -0.00477 -0.00260 0.04689
Li8 0.00201 -0.00091 -0.00991
Li9 0.00000 0.00027 0.00321
C1 -0.00012 -0.00114 0.00156
C2 -0.00069 -0.00100 0.00157
C3 -0.00167 0.00237 0.00006
C4 0.00012 -0.00112 -0.00150
C5 -0.00110 0.00034 0.00228
C6 -0.00017 -0.00090 0.00274
C7 0.00730 -0.00422 -0.01707
C8 0.00189 -0.00269 0.00072
C9 0.00067 0.00127 0.00164
C10 0.00088 0.00049 0.00198
C11 -0.00235 0.00366 -0.00862
C12 -0.00179 0.00248 -0.00752
Na1 0.00026 0.00025 -0.00044
Na2 0.00030 -0.00025 -0.00198
Na3 -0.00007 -0.00013 0.00276
Na4 -0.00040 -0.00066 0.00258
Na5 0.00019 0.00001 -0.00212
Na6 0.00055 0.00016 -0.00150
Na7 -0.00031 0.00001 -0.00108
Na8 -0.00086 -0.00048 -0.00064
Na9 0.00016 -0.00041 -0.00096
Cu1 -0.00018 -0.00013 -0.00004
Cu2 0.00025 0.00022 -0.00046
Cu3 0.00050 -0.00011 0.00003
Cu4 -0.00029 0.00018 0.00011
Cu5 0.00082 0.00045 0.00017
Cu6 -0.00023 -0.00077 0.00045
Cu7 0.00088 -0.00058 0.00025
Cu8 -0.00053 0.00037 -0.00035
Cu9 -0.00009 -0.00006 0.00014
Cu10 -0.00020 -0.00005 -0.00061
Cu11 0.00039 0.00001 0.00001
Cu12 -0.00029 0.00057 0.00195
Ga1 -0.00013 0.00002 -0.00039
Ga2 0.00170 -0.00164 -0.00113
Ga3 0.00035 -0.00086 0.00005
Ga4 -0.00031 -0.00060 0.00132
Ga5 0.00035 0.00011 -0.00021
Ga6 -0.00018 0.00080 -0.00046
Ga7 0.00022 0.00083 0.00086
Ga8 -0.00056 0.00189 -0.00230
Ga9 -0.00076 -0.00007 -0.00065
In1 -0.00036 -0.00038 0.00030
In2 -0.00020 0.00027 0.00100
In3 -0.00639 -0.00222 -0.00494
In4 0.00023 -0.00011 -0.00111
In5 0.00012 -0.00022 0.00024
In6 0.00011 -0.00033 0.00033
In7 -0.00003 0.00004 0.00037
In8 -0.00083 -0.00015 -0.00030
In9 0.00646 0.00435 -0.00723

Li8 moved by 0.01500 0.00000 -0.00003; energy -182412.425835
Li1 -0.00079 0.00109 -0.00020
Li2 0.00132 -0.00011 0.00155
Li3 -0.00074 -0.00020 0.00205
Li4 0.00235 -0.00083 -0.00205
Li5 0.00104 -0.00043 0.00049
Li6 0.00932 -0.00014 0.00049
Li7 -0.00360 0.00245 -0.00108
Li8 -0.04609 0.00092 -0.00306
Li9 0.00189 0.00089 0.00150
C1 -0.00293 -0.00041 -0.00077
C2 0.01299 0.00499 -0.00622
C3 -0.00180 0.00179 0.00066
C4 -0.00020 -0.00048 -0.00112
C5 -0.00096 0.00009 0.00173
C6 -0.00055 -0.00038 0.00099
C7 0.00714 -0.00396 0.00203
C8 0.00192 -0.00168 0.00140
C9 -0.00296 0.00055 0.00206
C10 0.01657 0.00539 0.00271
C11 0.00073 0.00053 0.00111
C12 0.00559 -0.00316 -0.00297
Na1 0.00027 0.00019 -0.00044
Na2 0.00101 -0.00388 -0.00445
Na3 0.00087 -0.00067 0.00031
Na4 -0.00123 -0.00165 0.00048
Na5 0.00155 -0.00371 0.00552
Na6 0.00051 0.00021 -0.00067
Na7 -0.00013 0.00131 -0.00017
Na8 -0.00197 0.00111 -0.00134
Na9 0.00028 -0.00038 0.00092
Cu1 -0.00034 -0.00022 -0.00006
Cu2 -0.00022 0.00011 -0.00039
Cu3 0.00035 -0.00016 -0.00010
Cu4 -0.00040 0.00010 0.00002
Cu5 0.00086 0.00056 0.00012
Cu6 -0.00030 -0.00073 0.00032
Cu7 0.00108 -0.00050 0.00009
Cu8 -0.00046 0.00048 -0.00038
Cu9 -0.00007 -0.00011 0.00007
Cu10 -0.00019 0.00005 -0.00050
Cu11 0.00029 -0.00006 0.00024
Cu12 -0.00035 0.00049 0.00068
Ga1 -0.00024 0.00003 -0.00054
Ga2 0.00155 -0.00083 -0.00085
Ga3 0.00014 -0.00080 -0.00010
Ga4 -0.00036 -0.00055 0.00107
Ga5 0.00043 0.00007 -0.00025
Ga6 -0.00012 0.00076 -0.00058
Ga7 0.00016 0.00055 0.00057
Ga8 -0.00051 0.00204 -0.00158
Ga9 -0.00039 0.00010 -0.00013
In1 -0.00018 -0.00026 0.00021
In2 -0.00037 -0.00008 0.00094
In3 -0.00132 -0.00053 0.00072
In4 0.00025 -0.00008 -0.00131
In5 0.00057 0.00020 -0.00004
In6 0.00016 -0.00029 0.00014
In7 -0.00003 0.00004 0.00036
In8 -0.00069 -0.00016 -0.00055
In9 -0.00071 0.00034 0.00034

Li8 moved by -0.01500 0.00000 0.00003; energy -182412.425825
Li1 0.00291 -0.00139 -0.00094
Li2 0.00128 0.00007 0.00143
Li3 -0.00050 -0.00009 -0.00034
Li4 -0.00044 -0.00020 -0.00034
Li5 -0.00290 -0.00010 -0.00222
Li6 -0.00939 0.00076 -0.00106
Li7 0.00072 0.00140 0.00288
Li8 0.04665 -0.00175 0.00328
Li9 -0.00297 -0.00054 -0.00021
C1 0.00256 -0.00119 0.00063
C2 -0.01417 -0.00641 0.00635
C3 -0.00126 0.00177 0.00097
C4 0.00037 0.00004 -0.00108
C5 -0.00086 0.00018 0.00098
C6 -0.00023 -0.00029 0.00211
C7 -0.00568 0.00348 -0.00308
C8 -0.00116 -0.00112 -0.00319
C9 0.00431 0.00107 -0.00067
C10 -0.01472 -0.00508 -0.00222
C11 0.00212 -0.00145 -0.00169
C12 -0.00445 0.00514 0.00125
Na1 0.00027 0.00025 0.00140
Na2 -0.00032 0.00391 0.00341
Na3 -0.00031 -0.00002 0.00116
Na4 -0.00020 -0.00080 0.00096
Na5 -0.00122 0.00350 -0.00670
Na6 0.00062 0.00006 -0.00071
Na7 -0.00048 -0.00145 -0.00026
Na8 0.00091 -0.00021 0.00018
Na9 -0.00003 -0.00029 -0.00099
Cu1 -0.00033 -0.00019 -0.00004
Cu2 -0.00016 0.00012 -0.00015
Cu3 0.00039 -0.00010 -0.00015
Cu4 -0.00040 0.00005 0.00004
Cu5 0.00088 0.00059 0.00016
Cu6 -0.00032 -0.00068 0.00027
Cu7 0.00106 -0.00060 0.00012
Cu8 -0.00050 0.00049 -0.00045
Cu9 -0.00004 -0.00015 0.00002
Cu10 -0.00020 -0.00004 -0.00051
Cu11 0.00031 -0.00006 0.00021
Cu12 -0.00033 0.00052 0.00075
Ga1 -0.00029 0.00001 -0.00037
Ga2 0.00149 -0.00098 -0.00093
Ga3 0.00019 -0.00086 -0.00008
Ga4 -0.00035 -0.00054 0.00106
Ga5 0.00044 0.00005 -0.00023
Ga6 -0.00009 0.00075 -0.00052
Ga7 0.00011 0.00100 0.00048
Ga8 -0.00069 0.00174 -0.00150
Ga9 -0.00040 0.00018 -0.00021
In1 -0.00023 -0.00032 0.00025
In2 -0.00037 -0.00008 0.00103
In3 -0.00126 -0.00035 0.00079
In4 0.00024 -0.00021 -0.00134
In5 0.00062 0.00021 -0.00009
In6 0.00013 -0.00030 0.00011
In7 0.00002 0.00010 0.00022
In8 -0.00080 -0.00029 -0.00038
In9 -0.00054 0.00064 0.00014

Li8 moved by -0.00302 0.01469 0.00002; energy -182412.425765
Li1 0.00268 0.00820 -0.00140
Li2 0.00132 0.00021 0.00120
Li3 -0.00052 0.00016 -0.00091
Li4 0.00083 0.00152 -0.00107
Li5 -0.00178 0.00151 -0.00135
Li6 -0.00176 -0.00363 -0.00051
Li7 -0.00037 -0.00093 0.00178
Li8 0.01105 -0.05345 0.00399
Li9 -0.00238 -0.00216 0.00030
C1 -0.00384 0.00089 0.00037
C2 0.00508 0.00706 -0.00121
C3 -0.00144 0.00058 0.00105
C4 -0.00032 -0.00199 -0.00085
C5 -0.00072 -0.00154 0.00107
C6 -0.00004 -0.00240 0.00216
C7 -0.00393 0.00700 -0.00249
C8 -0.00013 0.00285 -0.00368
C9 0.00134 -0.00222 0.00096
C10 0.00238 0.01680 0.00318
C11 0.00146 0.00506 0.00022
C12 -0.00215 0.00387 -0.00109
Na1 0.00036 0.00023 -0.00030
Na2 -0.00297 0.00315 0.00592
Na3 -0.00033 0.00039 0.00165
Na4 -0.00017 -0.00026 0.00163
Na5 -0.00322 0.00077 -0.00798
Na6 0.00053 0.00030 -0.00080
Na7 -0.00014 0.00128 -0.00019
Na8 0.00013 0.00596 -0.00120
Na9 0.00019 -0.00039 0.00093
Cu1 -0.00031 -0.00021 -0.00006
Cu2 -0.00019 0.00017 -0.00011
Cu3 0.00038 -0.00007 -0.00009
Cu4 -0.00039 0.00009 0.00005
Cu5 0.00086 0.00061 0.00021
Cu6 -0.00031 -0.00065 0.00026
Cu7 0.00103 -0.00060 0.00011
Cu8 -0.00047 0.00045 -0.00050
Cu9 -0.00004 -0.00014 0.00003
Cu10 -0.00021 -0.00004 -0.00051
Cu11 0.00028 -0.00003 0.00030
Cu12 -0.00029 0.00053 0.00068
Ga1 -0.00024 0.00002 -0.00051
Ga2 0.00146 -0.00100 -0.00090
Ga3 0.00016 -0.00085 -0.00011
Ga4 -0.00036 -0.00054 0.00107
Ga5 0.00045 0.00002 -0.00027
Ga6 -0.00013 0.00077 -0.00056
Ga7 0.00015 0.00061 0.00049
Ga8 -0.00071 0.00172 -0.00148
Ga9 -0.00039 0.00015 -0.00018
In1 -0.00018 -0.00027 0.00022
In2 -0.00033 -0.00004 0.00107
In3 -0.00120 -0.00009 0.00053
In4 0.00023 -0.00008 -0.00124
In5 0.00068 0.00025 -0.00013
In6 0.00013 -0.00028 0.00013
In7 0.00003 0.00008 0.00033
In8 -0.00071 -0.00018 -0.00057
In9 -0.00050 0.00075 0.00032

Li8 moved by 0.00302 -0.01469 -0.00002; energy -182412.425777
Li1 -0.00063 -0.00876 0.00028
Li2 0.00128 -0.00025 0.00177
Li3 -0.00071 -0.00045 0.00262
Li4 0.00109 -0.00255 -0.00132
Li5 -0.00006 -0.00202 -0.00037
Li6 0.00164 0.00417 -0.00009
Li7 -0.00251 0.00479 0.00004
Li8 -0.01031 0.05275 -0.00304
Li9 0.00132 0.00250 0.00103
C1 0.00349 -0.00252 -0.00046
C2 -0.00615 -0.00821 0.00103
C3 -0.00163 0.00298 0.00057
C4 0.00050 0.00155 -0.00135
C5 -0.00110 0.00180 0.00164
C6 -0.00076 0.00174 0.00093
C7 0.00522 -0.00738 0.00125
C8 0.00085 -0.00555 0.00181
C9 0.00004 0.00379 0.00042
C10 -0.00068 -0.01662 -0.00286
C11 0.00128 -0.00600 -0.00083
C12 0.00350 -0.00211 -0.00076
Na1 0.00017 0.00022 0.00124
Na2 0.00356 -0.00313 -0.00687
Na3 0.00088 -0.00107 -0.00019
Na4 -0.00126 -0.00220 -0.00020
Na5 0.00363 -0.00092 0.00684
Na6 0.00061 -0.00003 -0.00058
Na7 -0.00047 -0.00141 -0.00024
Na8 -0.00117 -0.00493 0.00001
Na9 0.00006 -0.00028 -0.00099
Cu1 -0.00036 -0.00019 -0.00004
Cu2 -0.00019 0.00007 -0.00042
Cu3 0.00035 -0.00019 -0.00016
Cu4 -0.00041 0.00006 0.00001
Cu5 0.00088 0.00054 0.00007
Cu6 -0.00030 -0.00076 0.00032
Cu7 0.00112 -0.00050 0.00009
Cu8 -0.00049 0.00051 -0.00033
Cu9 -0.00007 -0.00012 0.00007
Cu10 -0.00017 0.00005 -0.00051
Cu11 0.00032 -0.00009 0.00015
Cu12 -0.00039 0.00048 0.00075
Ga1 -0.00029 0.00002 -0.00041
Ga2 0.00158 -0.00080 -0.00087
Ga3 0.00016 -0.00082 -0.00007
Ga4 -0.00036 -0.00055 0.00106
Ga5 0.00042 0.00009 -0.00021
Ga6 -0.00008 0.00074 -0.00053
Ga7 0.00012 0.00094 0.00056
Ga8 -0.00049 0.00206 -0.00159
Ga9 -0.00040 0.00013 -0.00016
In1 -0.00024 -0.00031 0.00023
In2 -0.00041 -0.00012 0.00090
In3 -0.00138 -0.00080 0.00098
In4 0.00026 -0.00021 -0.00141
In5 0.00052 0.00017 -0.00001
In6 0.00016 -0.00031 0.00012
In7 -0.00004 0.00005 0.00025
In8 -0.00078 -0.00027 -0.00036
In9 -0.00075 0.00022 0.00016

Li8 moved by -0.00187 -0.00097 0.01485; energy -182412.425760
Li1 0.00152 -0.00202 -0.00353
Li2 0.00125 -0.00014 0.00163
Li3 -0.00031 -0.00058 0.00200
Li4 0.00175 -0.00085 -0.00270
Li5 -0.00213 -0.00060 -0.00354
Li6 -0.00048 0.00086 -0.00419
Li7 -0.00314 0.00245 0.01115
Li8 0.00294 0.00605 -0.05558
Li9 0.00005 0.00020 0.00199
C1 0.00420 -0.00279 -0.00100
C2 -0.01089 -0.00224 0.01376
C3 -0.00171 0.00221 0.00108
C4 0.00032 -0.00033 0.00007
C5 -0.00110 0.00037 0.00204
C6 -0.00023 0.00050 0.00228
C7 0.00171 -0.00131 0.00279
C8 0.00248 -0.00448 0.00638
C9 -0.00170 -0.00244 0.00101
C10 0.00480 0.00432 0.00964
C11 0.00183 -0.00061 0.00252
C12 -0.00165 0.00258 0.00501
Na1 0.00024 0.00008 0.00211
Na2 -0.00308 0.00614 0.00304
Na3 -0.00006 0.00004 0.00123
Na4 -0.00035 -0.00084 0.00111
Na5 0.00580 -0.00563 0.00664
Na6 0.00059 0.00006 -0.00024
Na7 -0.00028 -0.00064 0.00002
Na8 -0.00113 -0.00079 -0.00222
Na9 0.00016 -0.00002 0.00113
Cu1 -0.00037 -0.00019 -0.00003
Cu2 -0.00026 0.00006 -0.00045
Cu3 0.00042 -0.00013 -0.00037
Cu4 -0.00043 0.00001 -0.00010
Cu5 0.00088 0.00059 0.00015
Cu6 -0.00033 -0.00076 0.00015
Cu7 0.00109 -0.00055 0.00005
Cu8 -0.00045 0.00050 -0.00056
Cu9 -0.00008 -0.00020 0.00014
Cu10 -0.00017 -0.00002 -0.00064
Cu11 0.00026 -0.00008 0.00000
Cu12 -0.00028 0.00049 0.00064
Ga1 -0.00029 0.00000 -0.00053
Ga2 0.00145 -0.00089 -0.00092
Ga3 0.00005 -0.00082 -0.00027
Ga4 -0.00038 -0.00054 0.00102
Ga5 0.00042 0.00002 -0.00016
Ga6 -0.00008 0.00075 -0.00062
Ga7 0.00012 0.00090 0.00036
Ga8 -0.00060 0.00192 -0.00172
Ga9 -0.00041 0.00011 -0.00007
In1 -0.00007 -0.00020 0.00021
In2 -0.00037 -0.00001 0.00085
In3 -0.00145 -0.00049 0.00025
In4 0.00026 -0.00015 -0.00179
In5 0.00067 0.00023 -0.00023
In6 0.00019 -0.00032 -0.00005
In7 -0.00002 0.00007 0.00014
In8 -0.00070 -0.00035 -0.00079
In9 -0.00044 0.00046 -0.00030

Li8 moved by 0.00187 0.00097 -0.01485; energy -182412.425754
Li1 0.00059 0.00173 0.00238
Li2 0.00135 0.00010 0.00135
Li3 -0.00093 0.00030 -0.00029
Li4 0.00015 -0.00020 0.00031
Li5 0.00026 0.00010 0.00180
Li6 0.00034 -0.00031 0.00358
Li7 0.00034 0.00138 -0.00970
Li8 -0.00198 -0.00650 0.05620
Li9 -0.00113 0.00013 -0.00067
C1 -0.00455 0.00113 0.00087
C2 0.00943 0.00075 -0.01347
C3 -0.00135 0.00135 0.00055
C4 -0.00014 -0.00012 -0.00227
C5 -0.00072 -0.00010 0.00068
C6 -0.00056 -0.00117 0.00083
C7 -0.00040 0.00096 -0.00407
C8 -0.00153 0.00155 -0.00805
C9 0.00306 0.00402 0.00035
C10 -0.00311 -0.00413 -0.00927
C11 0.00094 -0.00027 -0.00313
C12 0.00282 -0.00063 -0.00672
Na1 0.00030 0.00036 -0.00115
Na2 0.00367 -0.00602 -0.00407
Na3 0.00061 -0.00072 0.00025
Na4 -0.00107 -0.00161 0.00034
Na5 -0.00529 0.00533 -0.00777
Na6 0.00054 0.00021 -0.00115
Na7 -0.00033 0.00050 -0.00046
Na8 0.00008 0.00169 0.00106
Na9 0.00009 -0.00065 -0.00120
Cu1 -0.00030 -0.00022 -0.00007
Cu2 -0.00012 0.00017 -0.00009
Cu3 0.00032 -0.00013 0.00012
Cu4 -0.00037 0.00014 0.00017
Cu5 0.00087 0.00056 0.00014
Cu6 -0.00028 -0.00066 0.00044
Cu7 0.00105 -0.00055 0.00015
Cu8 -0.00051 0.00047 -0.00026
Cu9 -0.00003 -0.00006 -0.00004
Cu10 -0.00021 0.00003 -0.00038
Cu11 0.00035 -0.00004 0.00045
Cu12 -0.00040 0.00053 0.00079
Ga1 -0.00024 0.00004 -0.00038
Ga2 0.00159 -0.00092 -0.00085
Ga3 0.00027 -0.00085 0.00009
Ga4 -0.00034 -0.00055 0.00111
Ga5 0.00045 0.00010 -0.00032
Ga6 -0.00013 0.00077 -0.00048
Ga7 0.00015 0.00065 0.00069
Ga8 -0.00060 0.00185 -0.00136
Ga9 -0.00038 0.00017 -0.00027
In1 -0.00035 -0.00038 0.00024
In2 -0.00038 -0.00015 0.00113
In3 -0.00113 -0.00039 0.00126
In4 0.00022 -0.00014 -0.00086
In5 0.00053 0.00019 0.00009
In6 0.00010 -0.00027 0.00030
In7 0.00001 0.00006 0.00044
In8 -0.00078 -0.00010 -0.00014
In9 -0.00082 0.00051 0.00078

Li9 moved by 0.01500 0.00000 -0.00003; energy -182412.425796
Li1 0.00163 0.00022 -0.00087
Li2 0.00145 -0.00009 0.00161
Li3 0.00148 0.00230 -0.00235
Li4 -0.00016 0.00020 -0.00085
Li5 -0.00170 0.00038 -0.00155
Li6 -0.00285 0.00011 -0.00356
Li7 0.00472 0.00161 0.00106
Li8 0.00277 -0.00173 0.00118
Li9 -0.05131 -0.02600 -0.00048
C1 0.00009 -0.00063 0.00021
C2 -0.00057 0.00008 -0.00037
C3 -0.00135 0.00167 0.00097
C4 0.00019 -0.00046 -0.00098
C5 -0.00072 -0.00055 0.00081
C6 -0.00047 -0.00085 0.00192
C7 0.01204 0.00851 0.00639
C8 0.01006 0.00250 0.00203
C9 0.00090 0.00042 0.00065
C10 0.00012 0.00082 0.00002
C11 0.02175 0.00868 -0.00451
C12 -0.00232 0.00171 -0.00306
Na1 0.00027 0.00021 0.00053
Na2 0.00036 0.00002 0.00044
Na3 -0.00060 0.00117 0.00112
Na4 -0.00039 -0.00087 0.00079
Na5 0.00025 -0.00015 -0.00096
Na6 0.00056 0.00016 -0.00065
Na7 -0.00033 -0.00001 -0.00013
Na8 0.00041 0.00100 -0.00044
Na9 0.00009 -0.00031 0.00006
Cu1 -0.00039 -0.00013 0.00016
Cu2 0.00001 0.00006 0.00014
Cu3 0.00044 0.00008 -0.00112
Cu4 -0.00040 -0.00002 0.00010
Cu5 0.00082 0.00073 0.00023
Cu6 -0.00029 -0.00053 0.00064
Cu7 0.00119 -0.00085 0.00049
Cu8 -0.00047 0.00050 -0.00060
Cu9 0.00005 -0.00030 0.00025
Cu10 -0.00023 0.00014 -0.00036
Cu11 0.00042 -0.00011 0.00033
Cu12 -0.00021 0.00048 0.00099
Ga1 -0.00041 0.00000 -0.00023
Ga2 0.00154 -0.00093 -0.00116
Ga3 0.00003 -0.00093 -0.00016
Ga4 -0.00010 -0.00047 0.00090
Ga5 0.00041 -0.00007 -0.00015
Ga6 -0.00004 0.00075 -0.00064
Ga7 0.00026 0.00082 0.00030
Ga8 -0.00085 0.00184 -0.00136
Ga9 -0.00049 0.00041 -0.00020
In1 -0.00003 -0.00027 0.00031
In2 -0.00037 -0.00009 0.00122
In3 -0.00004 -0.00117 -0.00087
In4 0.00027 -0.00017 -0.00148
In5 0.00083 0.00031 -0.00001
In6 0.00021 -0.00019 0.00018
In7 -0.00008 0.00027 0.00026
In8 -0.00059 -0.00026 -0.00028
In9 0.00213 -0.00002 0.00311

Li9 moved by -0.01500 0.00000 0.00003; energy -182412.425799
Li1 0.00046 -0.00058 -0.00028
Li2 0.00115 0.00005 0.00136
Li3 -0.00270 -0.00255 0.00402
Li4 0.00207 -0.00124 -0.00153
Li5 -0.00015 -0.00088 -0.00018
Li6 0.00277 0.00044 0.00288
Li7 -0.00767 0.00220 0.00063
Li8 -0.00209 0.00104 -0.00043
Li9 0.05007 0.02626 0.00089
C1 -0.00039 -0.00105 -0.00030
C2 -0.00039 -0.00101 0.00003
C3 -0.00171 0.00188 0.00066
C4 -0.00002 0.00002 -0.00122
C5 -0.00110 0.00082 0.00191
C6 -0.00032 0.00018 0.00117
C7 -0.00974 -0.00854 -0.00692
C8 -0.00891 -0.00529 -0.00358
C9 0.00043 0.00112 0.00077
C10 0.00140 -0.00082 0.00002
C11 -0.01981 -0.01010 0.00463
C12 0.00331 0.00032 0.00146
Na1 0.00027 0.00024 0.00042
Na2 0.00029 -0.00001 -0.00148
Na3 0.00117 -0.00182 0.00035
Na4 -0.00104 -0.00159 0.00065
Na5 0.00015 -0.00004 -0.00024
Na6 0.00057 0.00011 -0.00073
Na7 -0.00028 -0.00013 -0.00030
Na8 -0.00147 -0.00007 -0.00073
Na9 0.00016 -0.00035 -0.00012
Cu1 -0.00028 -0.00027 -0.00027
Cu2 -0.00039 0.00017 -0.00067
Cu3 0.00029 -0.00033 0.00087
Cu4 -0.00040 0.00017 -0.00004
Cu5 0.00092 0.00042 0.00005
Cu6 -0.00032 -0.00089 -0.00006
Cu7 0.00095 -0.00025 -0.00029
Cu8 -0.00048 0.00047 -0.00023
Cu9 -0.00016 0.00004 -0.00015
Cu10 -0.00015 -0.00013 -0.00065
Cu11 0.00018 0.00000 0.00012
Cu12 -0.00047 0.00053 0.00042
Ga1 -0.00012 0.00004 -0.00068
Ga2 0.00150 -0.00088 -0.00062
Ga3 0.00030 -0.00074 -0.00002
Ga4 -0.00062 -0.00062 0.00123
Ga5 0.00046 0.00019 -0.00033
Ga6 -0.00017 0.00076 -0.00046
Ga7 0.00000 0.00073 0.00076
Ga8 -0.00035 0.00194 -0.00171
Ga9 -0.00030 -0.00013 -0.00015
In1 -0.00039 -0.00031 0.00014
In2 -0.00037 -0.00007 0.00076
In3 -0.00254 0.00028 0.00234
In4 0.00022 -0.00012 -0.00117
In5 0.00036 0.00010 -0.00012
In6 0.00008 -0.00040 0.00007
In7 0.00007 -0.00014 0.00032
In8 -0.00090 -0.00019 -0.00065
In9 -0.00338 0.00100 -0.00268

Li9 moved by -0.00302 0.01469 0.00002; energy -182412.425982
Li1 0.00130 0.00046 -0.00096
Li2 0.00060 0.00081 0.00036
Li3 0.00265 0.00109 -0.00208
Li4 0.00089 0.00073 -0.00037
Li5 -0.00094 0.00060 -0.00160
Li6 0.00046 -0.00330 0.00096
Li7 -0.00227 0.00036 0.00067
Li8 0.00055 -0.00225 0.00018
Li9 -0.01588 -0.03031 0.00052
C1 -0.00009 -0.00061 0.00030
C2 -0.00054 -0.00008 0.00043
C3 -0.00107 0.00029 0.00109
C4 0.00018 -0.00124 -0.00102
C5 -0.00092 -0.00033 0.00108
C6 -0.00043 -0.00084 0.00182
C7 0.00367 0.00509 0.00250
C8 0.00448 0.00333 0.00127
C9 0.00096 0.00062 0.00010
C10 0.00039 0.00064 -0.00040
C11 0.00492 0.01426 -0.00245
C12 0.00152 -0.00092 -0.00216
Na1 0.00029 0.00022 0.00040
Na2 0.00038 -0.00006 0.00021
Na3 0.00171 0.00574 0.00229
Na4 -0.00037 -0.00077 0.00095
Na5 0.00019 -0.00024 -0.00089
Na6 0.00057 0.00014 -0.00061
Na7 -0.00032 0.00020 -0.00013
Na8 -0.00055 0.00140 -0.00031
Na9 0.00014 -0.00037 0.00019
Cu1 -0.00016 -0.00020 -0.00026
Cu2 -0.00031 0.00044 0.00043
Cu3 0.00052 0.00007 0.00066
Cu4 -0.00036 0.00013 0.00012
Cu5 0.00091 0.00062 0.00021
Cu6 -0.00012 -0.00066 -0.00013
Cu7 0.00074 -0.00042 -0.00021
Cu8 -0.00042 0.00044 -0.00053
Cu9 -0.00009 -0.00003 -0.00022
Cu10 -0.00015 -0.00013 -0.00059
Cu11 0.00019 0.00012 0.00023
Cu12 0.00030 0.00082 0.00051
Ga1 -0.00014 -0.00002 -0.00058
Ga2 0.00136 -0.00114 -0.00072
Ga3 0.00031 -0.00081 -0.00013
Ga4 -0.00058 -0.00061 0.00115
Ga5 0.00052 0.00005 -0.00031
Ga6 -0.00017 0.00076 -0.00045
Ga7 0.00005 0.00078 0.00068
Ga8 -0.00076 0.00165 -0.00123
Ga9 -0.00019 0.00010 -0.00034
In1 -0.00032 -0.00031 0.00029
In2 -0.00016 0.00022 0.00125
In3 -0.00221 0.00200 0.00191
In4 0.00020 -0.00010 -0.00130
In5 0.00093 0.00053 -0.00044
In6 0.00002 -0.00034 0.00002
In7 0.00021 -0.00002 0.00029
In8 -0.00081 -0.00009 -0.00068
In9 -0.00176 0.00150 -0.00188

Li9 moved by 0.00302 -0.01469 -0.00002; energy -182412.425969
Li1 0.00081 -0.00081 -0.00017
Li2 0.00197 -0.00081 0.00258
Li3 -0.00384 -0.00139 0.00377
Li4 0.00104 -0.00176 -0.00199
Li5 -0.00093 -0.00111 -0.00012
Li6 -0.00055 0.00384 -0.00167
Li7 -0.00056 0.00349 0.00108
Li8 0.00012 0.00156 0.00054
Li9 0.01484 0.03096 0.00078
C1 -0.00022 -0.00108 -0.00040
C2 -0.00042 -0.00085 -0.00077
C3 -0.00198 0.00323 0.00054
C4 -0.00001 0.00081 -0.00119
C5 -0.00091 0.00061 0.00164
C6 -0.00035 0.00016 0.00128
C7 -0.00213 -0.00576 -0.00347
C8 -0.00337 -0.00623 -0.00276
C9 0.00037 0.00093 0.00131
C10 0.00114 -0.00064 0.00045
C11 -0.00243 -0.01513 0.00212
C12 -0.00056 0.00301 0.00054
Na1 0.00025 0.00023 0.00056
Na2 0.00027 0.00007 -0.00126
Na3 -0.00123 -0.00658 -0.00087
Na4 -0.00105 -0.00169 0.00048
Na5 0.00021 0.00004 -0.00032
Na6 0.00056 0.00013 -0.00077
Na7 -0.00029 -0.00034 -0.00029
Na8 -0.00051 -0.00048 -0.00085
Na9 0.00012 -0.00030 -0.00025
Cu1 -0.00051 -0.00020 0.00017
Cu2 -0.00008 -0.00020 -0.00095
Cu3 0.00022 -0.00032 -0.00091
Cu4 -0.00044 0.00003 -0.00006
Cu5 0.00084 0.00053 0.00007
Cu6 -0.00049 -0.00076 0.00072
Cu7 0.00140 -0.00068 0.00042
Cu8 -0.00054 0.00052 -0.00030
Cu9 -0.00002 -0.00023 0.00032
Cu10 -0.00024 0.00014 -0.00042
Cu11 0.00041 -0.00023 0.00022
Cu12 -0.00098 0.00019 0.00093
Ga1 -0.00039 0.00006 -0.00033
Ga2 0.00168 -0.00068 -0.00106
Ga3 0.00001 -0.00085 -0.00005
Ga4 -0.00014 -0.00048 0.00099
Ga5 0.00035 0.00006 -0.00017
Ga6 -0.00004 0.00075 -0.00065
Ga7 0.00021 0.00077 0.00037
Ga8 -0.00044 0.00213 -0.00184
Ga9 -0.00060 0.00018 0.00000
In1 -0.00010 -0.00027 0.00016
In2 -0.00058 -0.00039 0.00073
In3 -0.00036 -0.00291 -0.00045
In4 0.00028 -0.00018 -0.00135
In5 0.00027 -0.00011 0.00030
In6 0.00027 -0.00025 0.00023
In7 -0.00022 0.00015 0.00029
In8 -0.00067 -0.00035 -0.00025
In9 0.00053 -0.00054 0.00235

Li9 moved by -0.00187 -0.00097 0.01485; energy -182412.425781
Li1 0.00096 -0.00091 -0.00036
Li2 0.00118 0.00005 0.00072
Li3 -0.00379 -0.00270 0.00126
Li4 0.00063 0.00076 -0.00083
Li5 -0.00094 -0.00144 -0.00006
Li6 -0.00321 0.00117 0.01513
Li7 -0.00171 0.00181 -0.00165
Li8 0.00084 -0.00022 0.00168
Li9 0.00703 0.00567 -0.05191
C1 -0.00047 -0.00017 -0.00198
C2 -0.00048 -0.00002 -0.00181
C3 -0.00144 0.00105 0.00165
C4 0.00004 0.00069 -0.00075
C5 -0.00079 -0.00014 0.00050
C6 -0.00053 0.00007 0.00065
C7 0.00440 0.00109 0.00508
C8 0.00170 -0.00126 0.00388
C9 0.00103 0.00023 -0.00061
C10 0.00110 -0.00054 -0.00155
C11 -0.00834 -0.00741 0.01295
C12 0.00149 0.00277 -0.00032
Na1 0.00028 0.00020 0.00146
Na2 0.00056 0.00031 0.00098
Na3 0.00044 -0.00019 -0.00139
Na4 -0.00074 -0.00152 -0.00045
Na5 0.00013 -0.00028 0.00071
Na6 0.00058 0.00007 0.00006
Na7 -0.00030 -0.00013 0.00060
Na8 -0.00046 0.00126 -0.00059
Na9 0.00013 -0.00028 0.00093
Cu1 -0.00039 -0.00013 0.00003
Cu2 0.00000 0.00029 0.00050
Cu3 0.00023 -0.00002 -0.00081
Cu4 -0.00043 0.00009 0.00015
Cu5 0.00084 0.00062 0.00023
Cu6 -0.00017 -0.00105 -0.00028
Cu7 0.00088 -0.00055 0.00014
Cu8 -0.00051 0.00046 -0.00031
Cu9 0.00009 -0.00029 0.00019
Cu10 -0.00018 -0.00006 -0.00035
Cu11 0.00025 -0.00013 0.00037
Cu12 -0.00044 0.00052 0.00092
Ga1 -0.00035 -0.00014 -0.00047
Ga2 0.00169 -0.00112 -0.00088
Ga3 0.00004 -0.00058 -0.00039
Ga4 -0.00044 -0.00063 0.00097
Ga5 0.00060 -0.00021 -0.00023
Ga6 -0.00005 0.00066 -0.00076
Ga7 0.00005 0.00093 0.00038
Ga8 -0.00064 0.00218 -0.00054
Ga9 -0.00035 0.00023 -0.00007
In1 -0.00005 -0.00013 0.00026
In2 -0.00038 -0.00010 0.00117
In3 -0.00470 0.00263 0.00698
In4 0.00026 -0.00014 -0.00163
In5 0.00044 -0.00010 0.00014
In6 0.00021 -0.00030 -0.00011
In7 -0.00001 0.00004 0.00027
In8 -0.00078 -0.00020 -0.00092
In9 0.00500 -0.00275 0.01104

Li9 moved by 0.00187 0.00097 -0.01485; energy -182412.425776
Li1 0.00115 0.00055 -0.00079
Li2 0.00142 -0.00010 0.00226
Li3 0.00262 0.00247 0.00043
Li4 0.00129 -0.00179 -0.00157
Li5 -0.00093 0.00093 -0.00168
Li6 0.00298 -0.00058 -0.01531
Li7 -0.00113 0.00204 0.00340
Li8 -0.00016 -0.00048 -0.00097
Li9 -0.00746 -0.00515 0.05314
C1 0.00016 -0.00150 0.00188
C2 -0.00048 -0.00090 0.00147
C3 -0.00162 0.00252 -0.00003
C4 0.00013 -0.00113 -0.00145
C5 -0.00103 0.00041 0.00222
C6 -0.00025 -0.00074 0.00245
C7 -0.00297 -0.00172 -0.00615
C8 -0.00059 -0.00156 -0.00533
C9 0.00030 0.00131 0.00202
C10 0.00043 0.00054 0.00159
C11 0.01049 0.00621 -0.01305
C12 -0.00051 -0.00072 -0.00133
Na1 0.00026 0.00024 -0.00050
Na2 0.00010 -0.00030 -0.00203
Na3 0.00012 -0.00045 0.00288
Na4 -0.00068 -0.00093 0.00190
Na5 0.00027 0.00008 -0.00192
Na6 0.00056 0.00020 -0.00144
Na7 -0.00030 -0.00001 -0.00103
Na8 -0.00060 -0.00034 -0.00059
Na9 0.00013 -0.00039 -0.00099
Cu1 -0.00028 -0.00027 -0.00013
Cu2 -0.00039 -0.00006 -0.00104
Cu3 0.00050 -0.00023 0.00055
Cu4 -0.00037 0.00007 -0.00009
Cu5 0.00090 0.00053 0.00005
Cu6 -0.00045 -0.00036 0.00087
Cu7 0.00127 -0.00055 0.00006
Cu8 -0.00044 0.00050 -0.00052
Cu9 -0.00020 0.00004 -0.00009
Cu10 -0.00020 0.00007 -0.00066
Cu11 0.00035 0.00002 0.00008
Cu12 -0.00024 0.00050 0.00050
Ga1 -0.00018 0.00019 -0.00044
Ga2 0.00134 -0.00069 -0.00090
Ga3 0.00028 -0.00109 0.00021
Ga4 -0.00028 -0.00045 0.00116
Ga5 0.00027 0.00033 -0.00025
Ga6 -0.00016 0.00086 -0.00033
Ga7 0.00021 0.00063 0.00068
Ga8 -0.00056 0.00159 -0.00255
Ga9 -0.00045 0.00005 -0.00028
In1 -0.00037 -0.00046 0.00020
In2 -0.00036 -0.00006 0.00080
In3 0.00227 -0.00365 -0.00573
In4 0.00023 -0.00015 -0.00103
In5 0.00076 0.00051 -0.00028
In6 0.00008 -0.00029 0.00036
In7 0.00000 0.00010 0.00031
In8 -0.00070 -0.00025 0.00000
In9 -0.00651 0.00386 -0.01102

C1 moved by 0.01500 0.00000 -0.00003; energy -182412.417290
Li1 -0.00038 0.00561 0.00257
Li2 0.00131 -0.00001 0.00146
Li3 -0.00062 -0.00014 0.00091
Li4 0.00110 -0.00044 -0.00130
Li5 0.00611 0.00722 0.00751
Li6 0.00485 -0.00652 0.00715
Li7 -0.00158 0.00211 0.00085
Li8 -0.00240 -0.00470 0.00418
Li9 -0.00030 0.00028 0.00038
C1 -1.19991 0.03093 0.28816
C2 1.16950 -0.03449 -0.31066
C3 -0.00153 0.00184 0.00094
C4 -0.00070 -0.00035 -0.00082
C5 0.00082 0.00043 0.00112
C6 0.00084 0.00156 0.00246
C7 0.00044 0.00004 -0.00015
C8 0.00026 -0.00101 -0.00160
C9 0.00100 0.00052 0.00106
C10 0.00439 -0.00103 0.00022
C11 0.00342 -0.00083 0.00344
C12 0.00288 0.00025 -0.00227
Na1 -0.00031 0.00032 -0.00025
Na2 0.00081 -0.00183 -0.00072
Na3 0.00033 -0.00041 0.00051
Na4 -0.00077 -0.00128 0.00076
Na5 0.01105 0.00029 -0.00385
Na6 0.00048 0.00010 -0.00058
Na7 0.00038 0.00043 -0.00003
Na8 -0.00066 0.00029 -0.00073
Na9 0.00002 -0.00004 0.00031
Cu1 -0.00033 -0.00020 0.00000
Cu2 -0.00019 0.00012 -0.00031
Cu3 0.00038 -0.00011 -0.00011
Cu4 -0.00040 0.00006 0.00005
Cu5 0.00086 0.00059 0.00013
Cu6 -0.00029 -0.00071 0.00030
Cu7 0.00109 -0.00054 0.00012
Cu8 -0.00051 0.00049 -0.00040
Cu9 -0.00003 -0.00015 0.00006
Cu10 -0.00017 0.00000 -0.00050
Cu11 0.00038 -0.00002 0.00011
Cu12 -0.00035 0.00050 0.00077
Ga1 -0.00024 0.00013 -0.00052
Ga2 0.00153 -0.00089 -0.00090
Ga3 0.00019 -0.00091 -0.00018
Ga4 -0.00035 -0.00053 0.00104
Ga5 0.00045 0.00007 -0.00022
Ga6 -0.00011 0.00078 -0.00054
Ga7 0.00012 0.00079 0.00052
Ga8 -0.00060 0.00190 -0.00152
Ga9 -0.00037 0.00015 -0.00017
In1 -0.00018 -0.00024 0.00035
In2 -0.00039 -0.00011 0.00099
In3 -0.00126 -0.00042 0.00078
In4 0.00061 -0.00017 -0.00117
In5 0.00057 0.00020 -0.00006
In6 0.00016 -0.00034 0.00009
In7 -0.00001 0.00007 0.00031
In8 -0.00074 -0.00011 -0.00028
In9 -0.00065 0.00047 0.00023

C1 moved by -0.01500 0.00000 0.00003; energy -182412.417771
Li1 0.00249 -0.00586 -0.00368
Li2 0.00130 -0.00003 0.00151
Li3 -0.00062 -0.00015 0.00080
Li4 0.00081 -0.00060 -0.00108
Li5 -0.00790 -0.00793 -0.00947
Li6 -0.00483 0.00721 -0.00786
Li7 -0.00128 0.00173 0.00091
Li8 0.00307 0.00392 -0.00341
Li9 -0.00078 0.00005 0.00093
C1 1.10608 -0.02903 -0.25598
C2 -1.07593 0.03010 0.27833
C3 -0.00153 0.00172 0.00069
C4 0.00085 -0.00005 -0.00135
C5 -0.00265 -0.00016 0.00160
C6 -0.00157 -0.00226 0.00063
C7 0.00109 -0.00063 -0.00086
C8 0.00068 -0.00199 0.00002
C9 0.00036 0.00106 0.00036
C10 -0.00288 0.00105 -0.00018
C11 -0.00065 0.00005 -0.00393
C12 -0.00186 0.00180 0.00061
Na1 0.00080 0.00016 0.00094
Na2 -0.00016 0.00179 -0.00033
Na3 0.00021 -0.00026 0.00096
Na4 -0.00066 -0.00117 0.00068
Na5 -0.01193 -0.00052 0.00290
Na6 0.00065 0.00017 -0.00080
Na7 -0.00098 -0.00055 -0.00039
Na8 -0.00039 0.00063 -0.00044
Na9 0.00024 -0.00063 -0.00037
Cu1 -0.00034 -0.00021 -0.00010
Cu2 -0.00019 0.00011 -0.00022
Cu3 0.00036 -0.00015 -0.00014
Cu4 -0.00041 0.00010 0.00001
Cu5 0.00089 0.00056 0.00015
Cu6 -0.00032 -0.00071 0.00029
Cu7 0.00105 -0.00056 0.00009
Cu8 -0.00045 0.00047 -0.00043
Cu9 -0.00009 -0.00011 0.00004
Cu10 -0.00021 0.00000 -0.00052
Cu11 0.00022 -0.00010 0.00034
Cu12 -0.00033 0.00051 0.00066
Ga1 -0.00028 -0.00009 -0.00039
Ga2 0.00151 -0.00091 -0.00087
Ga3 0.00013 -0.00075 0.00000
Ga4 -0.00037 -0.00055 0.00109
Ga5 0.00042 0.00005 -0.00026
Ga6 -0.00010 0.00073 -0.00056
Ga7 0.00014 0.00076 0.00054
Ga8 -0.00060 0.00188 -0.00156
Ga9 -0.00042 0.00013 -0.00018
In1 -0.00024 -0.00033 0.00011
In2 -0.00035 -0.00005 0.00098
In3 -0.00133 -0.00047 0.00073
In4 -0.00012 -0.00012 -0.00149
In5 0.00063 0.00021 -0.00008
In6 0.00013 -0.00025 0.00017
In7 0.00000 0.00006 0.00027
In8 -0.00074 -0.00033 -0.00066
In9 -0.00061 0.00051 0.00025

C1 moved by -0.00302 0.01469 0.00002; energy -182412.425420
Li1 0.00299 0.00084 -0.00087
Li2 0.00124 -0.00018 0.00136
Li3 -0.00065 -0.00019 0.00130
Li4 0.00058 -0.00253 -0.00076
Li5 0.00542 0.00928 0.00099
Li6 -0.00836 0.01392 -0.00675
Li7 -0.00160 0.00211 0.00116
Li8 0.00124 0.00236 -0.00219
Li9 -0.00037 0.00043 0.00142
C1 0.26581 -0.04868 -0.06049
C2 -0.26170 0.00496 0.06861
C3 -0.00129 0.00299 0.00169
C4 -0.00070 0.00221 0.00171
C5 0.00063 0.00309 0.00087
C6 0.00420 0.00445 0.00429
C7 0.00140 -0.00099 -0.00124
C8 0.00081 0.00162 -0.00327
C9 -0.00288 0.00376 -0.00026
C10 -0.00407 0.00456 -0.00084
C11 0.00069 -0.00158 -0.00231
C12 0.00034 0.00043 -0.00002
Na1 0.00014 0.00146 -0.00122
Na2 -0.00209 -0.00212 -0.00082
Na3 0.00008 -0.00007 0.00030
Na4 -0.00049 -0.00107 0.00035
Na5 -0.00224 0.00528 0.00026
Na6 0.00049 -0.00021 0.00011
Na7 0.00082 -0.00526 0.00026
Na8 -0.00031 -0.00116 -0.00034
Na9 0.00087 -0.00160 -0.00179
Cu1 -0.00037 -0.00021 -0.00005
Cu2 -0.00019 0.00011 -0.00030
Cu3 0.00039 -0.00016 -0.00012
Cu4 -0.00042 0.00011 0.00003
Cu5 0.00089 0.00056 0.00002
Cu6 -0.00033 -0.00074 0.00031
Cu7 0.00105 -0.00055 0.00007
Cu8 -0.00041 0.00060 -0.00041
Cu9 -0.00005 -0.00018 -0.00003
Cu10 -0.00014 0.00000 -0.00039
Cu11 0.00031 -0.00010 0.00018
Cu12 -0.00033 0.00050 0.00072
Ga1 -0.00025 0.00012 -0.00031
Ga2 0.00153 -0.00089 -0.00099
Ga3 0.00020 -0.00073 0.00006
Ga4 -0.00034 -0.00059 0.00089
Ga5 0.00047 0.00012 -0.00009
Ga6 -0.00010 0.00082 -0.00047
Ga7 -0.00016 0.00162 0.00004
Ga8 -0.00054 0.00189 -0.00131
Ga9 -0.00043 0.00015 -0.00016
In1 -0.00018 -0.00025 0.00001
In2 -0.00039 -0.00002 0.00096
In3 -0.00132 -0.00052 0.00078
In4 0.00035 -0.00049 -0.00150
In5 0.00068 0.00017 -0.00002
In6 0.00030 -0.00036 0.00020
In7 0.00005 0.00013 0.00032
In8 -0.00063 0.00026 -0.00008
In9 -0.00061 0.00052 0.00012

C1 moved by 0.00302 -0.01469 -0.00002; energy -182412.425491
Li1 -0.00097 -0.00129 -0.00026
Li2 0.00137 0.00014 0.00161
Li3 -0.00058 -0.00009 0.00042
Li4 0.00133 0.00149 -0.00162
Li5 -0.00749 -0.01016 -0.00302
Li6 0.00787 -0.01255 0.00539
Li7 -0.00126 0.00176 0.00058
Li8 -0.00062 -0.00294 0.00289
Li9 -0.00068 -0.00008 -0.00010
C1 -0.25735 0.04012 0.05979
C2 0.25293 0.00048 -0.06712
C3 -0.00177 0.00056 -0.00009
C4 0.00088 -0.00267 -0.00399
C5 -0.00246 -0.00286 0.00185
C6 -0.00513 -0.00510 -0.00126
C7 0.00017 0.00037 0.00023
C8 0.00010 -0.00455 0.00161
C9 0.00413 -0.00216 0.00165
C10 0.00557 -0.00455 0.00086
C11 0.00206 0.00076 0.00188
C12 0.00065 0.00169 -0.00149
Na1 0.00041 -0.00101 0.00211
Na2 0.00275 0.00218 -0.00025
Na3 0.00048 -0.00063 0.00117
Na4 -0.00095 -0.00139 0.00109
Na5 0.00256 -0.00552 -0.00141
Na6 0.00064 0.00048 -0.00151
Na7 -0.00145 0.00513 -0.00069
Na8 -0.00074 0.00208 -0.00082
Na9 -0.00060 0.00093 0.00171
Cu1 -0.00030 -0.00020 -0.00005
Cu2 -0.00019 0.00012 -0.00023
Cu3 0.00035 -0.00010 -0.00013
Cu4 -0.00038 0.00004 0.00004
Cu5 0.00085 0.00059 0.00026
Cu6 -0.00029 -0.00067 0.00027
Cu7 0.00109 -0.00055 0.00014
Cu8 -0.00054 0.00037 -0.00042
Cu9 -0.00006 -0.00008 0.00013
Cu10 -0.00025 0.00000 -0.00063
Cu11 0.00029 -0.00002 0.00026
Cu12 -0.00035 0.00051 0.00071
Ga1 -0.00028 -0.00008 -0.00061
Ga2 0.00151 -0.00092 -0.00078
Ga3 0.00012 -0.00093 -0.00024
Ga4 -0.00038 -0.00050 0.00124
Ga5 0.00040 0.00001 -0.00039
Ga6 -0.00010 0.00069 -0.00063
Ga7 0.00043 -0.00008 0.00103
Ga8 -0.00066 0.00189 -0.00177
Ga9 -0.00036 0.00013 -0.00019
In1 -0.00023 -0.00033 0.00045
In2 -0.00035 -0.00014 0.00102
In3 -0.00126 -0.00037 0.00074
In4 0.00015 0.00020 -0.00117
In5 0.00051 0.00024 -0.00011
In6 -0.00001 -0.00023 0.00006
In7 -0.00006 0.00000 0.00027
In8 -0.00086 -0.00071 -0.00085
In9 -0.00065 0.00046 0.00036

C1 moved by -0.00187 -0.00097 0.01485; energy -182412.424581
Li1 0.00145 -0.00162 -0.00182
Li2 0.00124 -0.00019 0.00090
Li3 -0.00055 -0.00003 -0.00003
Li4 0.00099 -0.00026 -0.00127
Li5 0.00649 0.00178 0.00559
Li6 0.00694 -0.00315 0.00614
Li7 -0.00173 0.00253 -0.00074
Li8 -0.00007 0.00037 -0.00104
Li9 -0.00033 0.00053 -0.00121
C1 0.40803 -0.00698 -0.16602
C2 -0.42538 0.01207 0.11109
C3 -0.00133 0.00175 0.00199
C4 -0.00048 0.00241 -0.00018
C5 -0.00096 0.00030 0.00106
C6 -0.00085 0.00122 -0.00114
C7 0.00117 -0.00058 0.00053
C8 -0.00059 -0.00374 0.00106
C9 0.00044 0.00019 -0.00061
C10 0.00128 -0.00259 -0.00114
C11 0.00524 -0.00138 0.00655
C12 0.00071 0.00122 0.00094
Na1 0.00282 -0.00216 0.02635
Na2 0.00004 0.00019 0.00148
Na3 0.00055 -0.00072 -0.00080
Na4 -0.00086 -0.00152 -0.00049
Na5 -0.00196 -0.00059 0.00740
Na6 0.00056 0.00015 0.00011
Na7 -0.00038 0.00106 0.00188
Na8 -0.00058 0.00057 -0.00105
Na9 0.00072 -0.00122 0.00053
Cu1 -0.00035 -0.00027 -0.00004
Cu2 -0.00014 0.00016 -0.00017
Cu3 0.00023 -0.00012 0.00027
Cu4 -0.00035 0.00022 0.00016
Cu5 0.00083 0.00053 0.00015
Cu6 -0.00027 -0.00070 0.00047
Cu7 0.00101 -0.00056 0.00008
Cu8 -0.00042 0.00036 -0.00027
Cu9 -0.00002 -0.00008 -0.00020
Cu10 -0.00024 0.00003 -0.00020
Cu11 0.00015 -0.00006 0.00062
Cu12 -0.00042 0.00055 0.00080
Ga1 -0.00025 -0.00009 -0.00032
Ga2 0.00165 -0.00084 -0.00086
Ga3 0.00015 -0.00075 0.00022
Ga4 -0.00037 -0.00055 0.00113
Ga5 0.00040 0.00003 -0.00043
Ga6 -0.00014 0.00082 -0.00071
Ga7 0.00036 -0.00016 0.00082
Ga8 -0.00057 0.00192 -0.00098
Ga9 -0.00044 0.00010 -0.00021
In1 -0.00038 -0.00036 -0.00023
In2 -0.00036 -0.00018 0.00117
In3 -0.00129 -0.00048 0.00135
In4 -0.00073 0.00021 -0.00039
In5 0.00061 0.00021 0.00014
In6 0.00004 -0.00025 0.00037
In7 0.00000 -0.00003 0.00067
In8 -0.00062 0.00031 -0.00038
In9 -0.00069 0.00041 0.00091

C1 moved by 0.00187 0.00097 -0.01485; energy -182412.424618
Li1 0.00060 0.00124 0.00063
Li2 0.00137 0.00015 0.00207
Li3 -0.00068 -0.00026 0.00174
Li4 0.00093 -0.00078 -0.00114
Li5 -0.00860 -0.00257 -0.00769
Li6 -0.00731 0.00410 -0.00714
Li7 -0.00113 0.00131 0.00250
Li8 0.00069 -0.00103 0.00168
Li9 -0.00075 -0.00021 0.00255
C1 -0.41277 0.00623 0.15624
C2 0.42914 -0.01389 -0.10262
C3 -0.00173 0.00180 -0.00037
C4 0.00066 -0.00290 -0.00199
C5 -0.00082 -0.00002 0.00165
C6 0.00012 -0.00177 0.00428
C7 0.00038 -0.00002 -0.00153
C8 0.00153 0.00082 -0.00266
C9 0.00091 0.00134 0.00204
C10 0.00030 0.00248 0.00122
C11 -0.00262 0.00065 -0.00719
C12 0.00027 0.00085 -0.00249
Na1 -0.00184 0.00244 -0.02374
Na2 0.00062 -0.00017 -0.00253
Na3 0.00000 0.00005 0.00228
Na4 -0.00056 -0.00093 0.00193
Na5 0.00211 0.00037 -0.00856
Na6 0.00056 0.00012 -0.00148
Na7 -0.00021 -0.00122 -0.00230
Na8 -0.00048 0.00035 -0.00015
Na9 -0.00046 0.00055 -0.00056
Cu1 -0.00032 -0.00014 -0.00006
Cu2 -0.00024 0.00007 -0.00036
Cu3 0.00050 -0.00013 -0.00051
Cu4 -0.00045 -0.00007 -0.00010
Cu5 0.00092 0.00063 0.00013
Cu6 -0.00034 -0.00072 0.00011
Cu7 0.00113 -0.00054 0.00013
Cu8 -0.00054 0.00061 -0.00056
Cu9 -0.00009 -0.00018 0.00030
Cu10 -0.00014 -0.00003 -0.00081
Cu11 0.00045 -0.00006 -0.00017
Cu12 -0.00026 0.00046 0.00063
Ga1 -0.00027 0.00013 -0.00060
Ga2 0.00139 -0.00097 -0.00091
Ga3 0.00017 -0.00092 -0.00040
Ga4 -0.00035 -0.00054 0.00100
Ga5 0.00047 0.00009 -0.00005
Ga6 -0.00007 0.00069 -0.00039
Ga7 -0.00010 0.00172 0.00023
Ga8 -0.00063 0.00186 -0.00209
Ga9 -0.00035 0.00017 -0.00013
In1 -0.00004 -0.00022 0.00069
In2 -0.00039 0.00002 0.00080
In3 -0.00130 -0.00041 0.00016
In4 0.00122 -0.00049 -0.00226
In5 0.00059 0.00021 -0.00027
In6 0.00025 -0.00035 -0.00012
In7 0.00000 0.00017 -0.00009
In8 -0.00087 -0.00075 -0.00056
In9 -0.00056 0.00056 -0.00043

C2 moved by 0.01500 0.00000 -0.00003; energy -182412.417692
Li1 0.00889 -0.00928 -0.00651
Li2 0.00133 -0.00003 0.00148
Li3 -0.00063 -0.00019 0.00090
Li4 0.00111 -0.00047 -0.00121
Li5 -0.00269 -0.00396 -0.00561
Li6 -0.00108 0.00462 -0.00481
Li7 -0.00133 0.00187 0.00110
Li8 0.01399 0.00838 -0.00788
Li9 -0.00062 0.00009 0.00065
C1 1.07537 -0.03098 -0.27707
C2 -1.11521 0.02891 0.29409
C3 -0.00153 0.00178 0.00090
C4 -0.00021 0.00036 -0.00102
C5 0.00001 -0.00015 0.00102
C6 0.00197 -0.00047 0.00209
C7 0.00090 -0.00035 -0.00092
C8 -0.00011 -0.00186 -0.00041
C9 0.00227 0.00132 0.00140
C10 0.00366 0.00116 -0.00072
C11 0.00284 0.00008 0.00111
C12 0.00158 -0.00030 -0.00383
Na1 0.00260 -0.00036 0.00533
Na2 0.00128 0.00073 -0.00034
Na3 0.00019 -0.00022 0.00080
Na4 -0.00064 -0.00115 0.00086
Na5 0.00648 -0.00031 0.00168
Na6 0.00039 0.00033 -0.00089
Na7 0.00050 -0.00091 -0.00003
Na8 -0.00065 0.00037 -0.00057
Na9 -0.00004 -0.00003 0.00018
Cu1 -0.00030 -0.00020 -0.00002
Cu2 -0.00019 0.00009 -0.00025
Cu3 0.00041 -0.00015 -0.00016
Cu4 -0.00044 0.00011 0.00003
Cu5 0.00088 0.00058 0.00011
Cu6 -0.00030 -0.00070 0.00030
Cu7 0.00107 -0.00055 0.00011
Cu8 -0.00048 0.00054 -0.00043
Cu9 -0.00007 -0.00010 0.00011
Cu10 -0.00017 0.00001 -0.00055
Cu11 0.00038 -0.00008 0.00034
Cu12 -0.00032 0.00050 0.00071
Ga1 -0.00024 0.00013 -0.00075
Ga2 0.00148 -0.00088 -0.00081
Ga3 0.00016 -0.00083 -0.00023
Ga4 -0.00037 -0.00055 0.00104
Ga5 0.00042 0.00012 -0.00019
Ga6 -0.00008 0.00072 -0.00048
Ga7 -0.00003 0.00081 0.00049
Ga8 -0.00058 0.00191 -0.00168
Ga9 -0.00036 0.00011 -0.00021
In1 -0.00011 -0.00027 0.00042
In2 -0.00033 -0.00004 0.00101
In3 -0.00126 -0.00046 0.00072
In4 0.00080 -0.00030 -0.00163
In5 0.00059 0.00023 -0.00001
In6 0.00021 -0.00031 0.00022
In7 0.00001 0.00018 0.00035
In8 -0.00078 -0.00012 -0.00051
In9 -0.00061 0.00052 0.00019

C2 moved by -0.01500 0.00000 0.00003; energy -182412.417240
Li1 -0.00690 0.00872 0.00519
Li2 0.00128 -0.00001 0.00150
Li3 -0.00060 -0.00010 0.00081
Li4 0.00080 -0.00057 -0.00118
Li5 0.00086 0.00352 0.00395
Li6 0.00100 -0.00413 0.00427
Li7 -0.00152 0.00198 0.00065
Li8 -0.01315 -0.00870 0.00814
Li9 -0.00045 0.00024 0.00067
C1 -1.17006 0.03274 0.30876
C2 1.20772 -0.03343 -0.32575
C3 -0.00154 0.00178 0.00071
C4 0.00038 -0.00083 -0.00117
C5 -0.00186 0.00039 0.00171
C6 -0.00273 -0.00022 0.00099
C7 0.00064 -0.00024 -0.00008
C8 0.00105 -0.00109 -0.00120
C9 -0.00093 0.00023 0.00003
C10 -0.00218 -0.00112 0.00074
C11 -0.00010 -0.00087 -0.00161
C12 -0.00058 0.00239 0.00221
Na1 -0.00208 0.00082 -0.00455
Na2 -0.00064 -0.00074 -0.00072
Na3 0.00036 -0.00046 0.00068
Na4 -0.00079 -0.00131 0.00058
Na5 -0.00523 0.00011 -0.00256
Na6 0.00075 -0.00005 -0.00050
Na7 -0.00111 0.00079 -0.00040
Na8 -0.00041 0.00055 -0.00060
Na9 0.00030 -0.00065 -0.00025
Cu1 -0.00037 -0.00020 -0.00008
Cu2 -0.00019 0.00014 -0.00028
Cu3 0.00033 -0.00010 -0.00009
Cu4 -0.00036 0.00004 0.00004
Cu5 0.00086 0.00057 0.00017
Cu6 -0.00032 -0.00071 0.00028
Cu7 0.00108 -0.00055 0.00009
Cu8 -0.00048 0.00042 -0.00040
Cu9 -0.00004 -0.00016 -0.00001
Cu10 -0.00022 -0.00001 -0.00047
Cu11 0.00022 -0.00003 0.00012
Cu12 -0.00036 0.00051 0.00071
Ga1 -0.00029 -0.00009 -0.00017
Ga2 0.00155 -0.00093 -0.00097
Ga3 0.00016 -0.00083 0.00005
Ga4 -0.00035 -0.00054 0.00109
Ga5 0.00045 0.00000 -0.00029
Ga6 -0.00013 0.00079 -0.00062
Ga7 0.00029 0.00075 0.00056
Ga8 -0.00062 0.00187 -0.00140
Ga9 -0.00043 0.00017 -0.00013
In1 -0.00031 -0.00031 0.00003
In2 -0.00041 -0.00012 0.00096
In3 -0.00133 -0.00043 0.00079
In4 -0.00033 0.00001 -0.00103
In5 0.00061 0.00019 -0.00012
In6 0.00009 -0.00028 0.00003
In7 -0.00002 -0.00004 0.00023
In8 -0.00070 -0.00033 -0.00043
In9 -0.00065 0.00046 0.00030

C2 moved by -0.00302 0.01469 0.00002; energy -182412.425505
Li1 -0.00708 0.01056 0.00325
Li2 0.00121 -0.00024 0.00130
Li3 -0.00066 -0.00022 0.00158
Li4 0.00081 -0.00258 -0.00124
Li5 -0.00382 0.00243 0.00100
Li6 0.00342 0.00116 0.00004
Li7 -0.00184 0.00242 0.00134
Li8 0.00319 0.00691 0.00172
Li9 0.00002 0.00068 0.00119
C1 -0.25393 -0.00183 0.06663
C2 0.25967 -0.03597 -0.07401
C3 -0.00176 0.00305 0.00207
C4 0.00222 0.00312 0.00203
C5 -0.00398 0.00298 0.00180
C6 -0.00308 0.00237 0.00090
C7 0.00149 -0.00016 -0.00175
C8 -0.00099 0.00256 -0.00418
C9 0.00163 0.00395 0.00156
C10 0.00706 0.00316 -0.00131
C11 0.00087 -0.00174 -0.00121
C12 -0.00084 0.00025 0.00235
Na1 -0.00049 0.00124 -0.00063
Na2 0.00133 -0.00312 -0.00195
Na3 0.00014 -0.00012 0.00020
Na4 -0.00052 -0.00120 -0.00014
Na5 -0.00079 0.00403 -0.00124
Na6 0.00091 -0.00038 0.00035
Na7 -0.00236 -0.00297 0.00104
Na8 -0.00058 -0.00133 -0.00072
Na9 0.00005 -0.00045 -0.00062
Cu1 -0.00036 -0.00021 -0.00008
Cu2 -0.00019 0.00010 -0.00032
Cu3 0.00036 -0.00014 -0.00015
Cu4 -0.00037 0.00011 0.00004
Cu5 0.00091 0.00055 0.00002
Cu6 -0.00030 -0.00073 0.00027
Cu7 0.00107 -0.00056 0.00007
Cu8 -0.00046 0.00053 -0.00041
Cu9 -0.00002 -0.00017 -0.00005
Cu10 -0.00016 0.00000 -0.00046
Cu11 0.00026 -0.00007 0.00012
Cu12 -0.00035 0.00050 0.00073
Ga1 -0.00027 0.00005 -0.00024
Ga2 0.00153 -0.00085 -0.00098
Ga3 0.00021 -0.00079 -0.00005
Ga4 -0.00036 -0.00057 0.00100
Ga5 0.00043 0.00007 -0.00016
Ga6 -0.00011 0.00082 -0.00058
Ga7 0.00017 0.00116 0.00032
Ga8 -0.00052 0.00191 -0.00138
Ga9 -0.00041 0.00014 -0.00012
In1 -0.00026 -0.00037 0.00010
In2 -0.00036 -0.00004 0.00098
In3 -0.00131 -0.00054 0.00082
In4 0.00010 -0.00023 -0.00130
In5 0.00064 0.00018 -0.00002
In6 0.00024 -0.00033 0.00016
In7 0.00002 0.00008 0.00027
In8 -0.00076 0.00030 -0.00015
In9 -0.00064 0.00048 0.00017

C2 moved by 0.00302 -0.01469 -0.00002; energy -182412.425477
Li1 0.00969 -0.01191 -0.00505
Li2 0.00139 0.00019 0.00168
Li3 -0.00057 -0.00007 0.00015
Li4 0.00111 0.00153 -0.00114
Li5 0.00199 -0.00304 -0.00273
Li6 -0.00350 -0.00048 -0.00066
Li7 -0.00103 0.00145 0.00039
Li8 -0.00248 -0.00722 -0.00114
Li9 -0.00108 -0.00033 0.00012
C1 0.26155 -0.00614 -0.06845
C2 -0.26928 0.04182 0.07615
C3 -0.00130 0.00050 -0.00046
C4 -0.00206 -0.00356 -0.00429
C5 0.00219 -0.00275 0.00091
C6 0.00229 -0.00304 0.00218
C7 0.00011 -0.00047 0.00072
C8 0.00187 -0.00546 0.00251
C9 -0.00033 -0.00237 -0.00013
C10 -0.00537 -0.00322 0.00132
C11 0.00183 0.00091 0.00071
C12 0.00174 0.00193 -0.00377
Na1 0.00104 -0.00080 0.00163
Na2 -0.00066 0.00322 0.00088
Na3 0.00042 -0.00058 0.00126
Na4 -0.00091 -0.00126 0.00157
Na5 0.00121 -0.00422 0.00013
Na6 0.00021 0.00066 -0.00175
Na7 0.00176 0.00284 -0.00148
Na8 -0.00048 0.00224 -0.00044
Na9 0.00021 -0.00021 0.00055
Cu1 -0.00031 -0.00020 -0.00002
Cu2 -0.00019 0.00013 -0.00022
Cu3 0.00038 -0.00012 -0.00010
Cu4 -0.00043 0.00004 0.00002
Cu5 0.00083 0.00060 0.00026
Cu6 -0.00031 -0.00068 0.00032
Cu7 0.00107 -0.00054 0.00014
Cu8 -0.00049 0.00043 -0.00042
Cu9 -0.00009 -0.00009 0.00014
Cu10 -0.00022 0.00000 -0.00056
Cu11 0.00034 -0.00004 0.00033
Cu12 -0.00034 0.00051 0.00070
Ga1 -0.00026 -0.00002 -0.00068
Ga2 0.00151 -0.00096 -0.00080
Ga3 0.00011 -0.00087 -0.00014
Ga4 -0.00035 -0.00052 0.00113
Ga5 0.00044 0.00005 -0.00032
Ga6 -0.00009 0.00069 -0.00051
Ga7 0.00010 0.00039 0.00074
Ga8 -0.00067 0.00187 -0.00170
Ga9 -0.00038 0.00014 -0.00022
In1 -0.00015 -0.00021 0.00035
In2 -0.00039 -0.00012 0.00100
In3 -0.00128 -0.00035 0.00070
In4 0.00038 -0.00005 -0.00137
In5 0.00056 0.00024 -0.00011
In6 0.00005 -0.00026 0.00010
In7 -0.00003 0.00006 0.00032
In8 -0.00072 -0.00075 -0.00078
In9 -0.00062 0.00050 0.00031

C2 moved by -0.00187 -0.00097 0.01485; energy -182412.424668
Li1 -0.00385 0.00322 0.01150
Li2 0.00126 -0.00013 0.00105
Li3 -0.00057 -0.00006 -0.00011
Li4 0.00088 -0.00032 -0.00035
Li5 -0.00339 0.00112 0.00387
Li6 -0.00282 -0.00110 0.00430
Li7 -0.00146 0.00230 -0.00091
Li8 -0.00762 -0.00409 0.01369
Li9 -0.00076 0.00071 -0.00100
C1 -0.43133 0.01251 0.10213
C2 0.45049 -0.01543 -0.14618
C3 -0.00162 0.00187 0.00207
C4 0.00150 0.00403 -0.00086
C5 -0.00051 -0.00030 0.00012
C6 -0.00018 -0.00268 -0.00025
C7 0.00063 -0.00178 0.00107
C8 0.00092 -0.00477 0.00098
C9 0.00069 0.00084 0.00039
C10 0.00063 0.00207 -0.00312
C11 0.00208 -0.00289 -0.00017
C12 -0.00497 0.00564 0.00550
Na1 0.00108 -0.00012 0.00180
Na2 0.00057 -0.00037 0.00110
Na3 0.00047 -0.00080 -0.00054
Na4 -0.00084 -0.00170 -0.00062
Na5 -0.00085 -0.00041 0.00100
Na6 0.00032 0.00053 -0.00099
Na7 0.00005 0.00081 0.00077
Na8 -0.00045 0.00068 0.00007
Na9 0.00011 -0.00036 -0.00001
Cu1 -0.00024 -0.00023 -0.00002
Cu2 -0.00012 0.00016 -0.00021
Cu3 0.00033 -0.00014 0.00017
Cu4 -0.00041 0.00019 0.00015
Cu5 0.00085 0.00056 0.00012
Cu6 -0.00026 -0.00069 0.00047
Cu7 0.00105 -0.00055 0.00016
Cu8 -0.00048 0.00048 -0.00032
Cu9 0.00001 -0.00005 0.00001
Cu10 -0.00019 0.00003 -0.00034
Cu11 0.00043 -0.00002 0.00059
Cu12 -0.00040 0.00053 0.00082
Ga1 -0.00015 0.00023 -0.00070
Ga2 0.00159 -0.00083 -0.00078
Ga3 0.00032 -0.00089 -0.00002
Ga4 -0.00036 -0.00051 0.00114
Ga5 0.00046 0.00012 -0.00032
Ga6 -0.00016 0.00081 -0.00047
Ga7 0.00001 0.00032 0.00070
Ga8 -0.00060 0.00192 -0.00121
Ga9 -0.00041 0.00008 -0.00022
In1 -0.00025 -0.00035 0.00036
In2 -0.00035 -0.00017 0.00118
In3 -0.00124 -0.00052 0.00125
In4 0.00082 -0.00018 -0.00043
In5 0.00053 0.00021 0.00016
In6 0.00012 -0.00028 0.00030
In7 0.00002 0.00009 0.00052
In8 -0.00064 0.00021 -0.00008
In9 -0.00073 0.00048 0.00073

C2 moved by 0.00187 0.00097 -0.01485; energy -182412.424619
Li1 0.00614 -0.00411 -0.01293
Li2 0.00134 0.00008 0.00191
Li3 -0.00066 -0.00022 0.00181
Li4 0.00104 -0.00071 -0.00205
Li5 0.00149 -0.00162 -0.00568
Li6 0.00267 0.00166 -0.00498
Li7 -0.00140 0.00154 0.00265
Li8 0.00891 0.00406 -0.01368
Li9 -0.00032 -0.00039 0.00232
C1 0.42625 -0.01334 -0.11119
C2 -0.44731 0.01360 0.15543
C3 -0.00144 0.00169 -0.00044
C4 -0.00131 -0.00449 -0.00130
C5 -0.00131 0.00058 0.00259
C6 -0.00061 0.00208 0.00335
C7 0.00093 0.00119 -0.00207
C8 0.00002 0.00182 -0.00256
C9 0.00062 0.00068 0.00101
C10 0.00083 -0.00219 0.00317
C11 0.00060 0.00216 -0.00038
C12 0.00601 -0.00363 -0.00709
Na1 -0.00056 0.00053 -0.00053
Na2 0.00007 0.00037 -0.00212
Na3 0.00007 0.00013 0.00200
Na4 -0.00058 -0.00074 0.00205
Na5 0.00116 0.00020 -0.00207
Na6 0.00080 -0.00024 -0.00038
Na7 -0.00065 -0.00094 -0.00117
Na8 -0.00061 0.00024 -0.00126
Na9 0.00015 -0.00030 -0.00002
Cu1 -0.00043 -0.00017 -0.00008
Cu2 -0.00026 0.00008 -0.00033
Cu3 0.00041 -0.00011 -0.00042
Cu4 -0.00040 -0.00003 -0.00009
Cu5 0.00090 0.00059 0.00017
Cu6 -0.00035 -0.00072 0.00011
Cu7 0.00109 -0.00055 0.00005
Cu8 -0.00047 0.00048 -0.00051
Cu9 -0.00011 -0.00021 0.00009
Cu10 -0.00019 -0.00002 -0.00067
Cu11 0.00018 -0.00009 -0.00014
Cu12 -0.00028 0.00049 0.00061
Ga1 -0.00038 -0.00018 -0.00022
Ga2 0.00145 -0.00098 -0.00100
Ga3 0.00001 -0.00078 -0.00017
Ga4 -0.00036 -0.00058 0.00099
Ga5 0.00041 0.00000 -0.00015
Ga6 -0.00005 0.00070 -0.00063
Ga7 0.00025 0.00122 0.00035
Ga8 -0.00060 0.00186 -0.00186
Ga9 -0.00038 0.00020 -0.00012
In1 -0.00016 -0.00022 0.00011
In2 -0.00040 0.00001 0.00080
In3 -0.00134 -0.00036 0.00027
In4 -0.00030 -0.00012 -0.00221
In5 0.00067 0.00021 -0.00029
In6 0.00018 -0.00031 -0.00005
In7 -0.00003 0.00005 0.00006
In8 -0.00085 -0.00065 -0.00085
In9 -0.00052 0.00050 -0.00024

C3 moved by 0.01500 0.00000 -0.00003; energy -182412.425771
Li1 0.00338 0.00033 -0.00110
Li2 0.01175 0.00321 0.00599
Li3 -0.00119 0.00026 0.00168
Li4 0.00493 -0.00267 -0.00044
Li5 0.00082 -0.00186 -0.00059
Li6 0.00022 0.00038 -0.00040
Li7 -0.00154 0.00188 0.00100
Li8 0.00006 -0.00031 0.00014
Li9 -0.00035 0.00066 0.00080
C1 -0.00016 -0.00061 0.00017
C2 -0.00047 -0.00072 -0.00029
C3 -0.05079 -0.03207 -0.03148
C4 0.00230 0.02562 0.03261
C5 -0.00068 0.00009 0.00245
C6 -0.00048 -0.00022 0.00142
C7 0.00186 -0.00037 -0.00034
C8 0.00175 -0.00318 0.00011
C9 0.00021 0.00124 0.00037
C10 0.00069 0.00004 -0.00019
C11 0.00183 -0.00043 -0.00051
C12 0.00115 0.00119 -0.00042
Na1 0.00028 0.00016 0.00041
Na2 0.00020 0.00007 -0.00074
Na3 0.00420 -0.00433 0.00370
Na4 0.01077 0.00583 -0.00707
Na5 0.00023 -0.00022 -0.00067
Na6 0.00059 0.00016 -0.00084
Na7 -0.00069 0.00017 -0.00045
Na8 0.00711 0.00588 -0.00464
Na9 0.00012 -0.00032 -0.00001
Cu1 -0.00044 -0.00020 -0.00018
Cu2 -0.00022 0.00015 -0.00017
Cu3 0.00026 -0.00038 -0.00031
Cu4 -0.00038 0.00014 -0.00001
Cu5 0.00087 0.00053 0.00006
Cu6 -0.00023 -0.00077 0.00038
Cu7 0.00092 -0.00101 -0.00079
Cu8 -0.00035 0.00049 0.00002
Cu9 -0.00003 -0.00016 -0.00006
Cu10 0.00036 -0.00006 -0.00002
Cu11 0.00038 -0.00002 0.00022
Cu12 -0.00030 0.00065 0.00078
Ga1 -0.00022 -0.00002 -0.00038
Ga2 0.00165 -0.00124 -0.00083
Ga3 0.00028 -0.00088 -0.00001
Ga4 -0.00037 -0.00062 0.00114
Ga5 0.00064 0.00003 -0.00042
Ga6 -0.00003 0.00069 -0.00045
Ga7 0.00002 0.00077 0.00033
Ga8 0.00161 0.00249 0.00080
Ga9 -0.00047 0.00006 -0.00023
In1 -0.00028 -0.00034 0.00021
In2 -0.00029 -0.00008 0.00069
In3 -0.00147 -0.00025 0.00055
In4 0.00014 -0.00005 -0.00145
In5 0.00075 0.00006 -0.00017
In6 0.00005 -0.00020 -0.00006
In7 0.00027 0.00014 0.00023
In8 -0.00073 -0.00022 -0.00055
In9 -0.00048 0.00042 0.00003

C3 moved by -0.01500 0.00000 0.00003; energy -182412.425833
Li1 -0.00116 -0.00071 -0.00011
Li2 -0.00913 -0.00322 -0.00303
Li3 -0.00006 -0.00054 0.00005
Li4 -0.00289 0.00151 -0.00179
Li5 -0.00281 0.00134 -0.00118
Li6 -0.00034 0.00019 -0.00021
Li7 -0.00132 0.00197 0.00076
Li8 0.00060 -0.00039 0.00057
Li9 -0.00072 -0.00034 0.00051
C1 -0.00015 -0.00110 -0.00027
C2 -0.00049 -0.00025 -0.00007
C3 0.04949 0.04407 0.04379
C4 -0.00397 -0.03480 -0.04553
C5 -0.00115 0.00018 0.00034
C6 -0.00031 -0.00043 0.00171
C7 -0.00032 -0.00026 -0.00065
C8 -0.00081 0.00018 -0.00171
C9 0.00111 0.00032 0.00103
C10 0.00084 -0.00004 0.00024
C11 0.00087 -0.00037 -0.00001
C12 -0.00012 0.00097 -0.00114
Na1 0.00026 0.00029 0.00055
Na2 0.00046 -0.00004 -0.00032
Na3 -0.00376 0.00389 -0.00235
Na4 -0.01164 -0.00777 0.00813
Na5 0.00016 0.00002 -0.00054
Na6 0.00055 0.00012 -0.00055
Na7 0.00007 -0.00034 0.00007
Na8 -0.00868 -0.00528 0.00385
Na9 0.00013 -0.00035 -0.00005
Cu1 -0.00023 -0.00021 0.00008
Cu2 -0.00016 0.00008 -0.00036
Cu3 0.00047 0.00013 0.00006
Cu4 -0.00042 0.00002 0.00006
Cu5 0.00088 0.00063 0.00023
Cu6 -0.00039 -0.00064 0.00020
Cu7 0.00122 -0.00009 0.00101
Cu8 -0.00061 0.00047 -0.00085
Cu9 -0.00008 -0.00010 0.00016
Cu10 -0.00074 0.00006 -0.00101
Cu11 0.00022 -0.00010 0.00023
Cu12 -0.00038 0.00036 0.00065
Ga1 -0.00031 0.00006 -0.00054
Ga2 0.00139 -0.00057 -0.00094
Ga3 0.00004 -0.00079 -0.00017
Ga4 -0.00035 -0.00046 0.00099
Ga5 0.00022 0.00009 -0.00005
Ga6 -0.00017 0.00083 -0.00064
Ga7 0.00024 0.00078 0.00073
Ga8 -0.00280 0.00130 -0.00394
Ga9 -0.00032 0.00022 -0.00011
In1 -0.00013 -0.00024 0.00024
In2 -0.00044 -0.00009 0.00130
In3 -0.00111 -0.00063 0.00096
In4 0.00034 -0.00024 -0.00119
In5 0.00045 0.00035 0.00003
In6 0.00024 -0.00040 0.00031
In7 -0.00028 0.00000 0.00035
In8 -0.00075 -0.00023 -0.00038
In9 -0.00078 0.00057 0.00047

C3 moved by -0.00302 0.01469 0.00002; energy -182412.422519
Li1 -0.00178 -0.00170 -0.00002
Li2 0.00328 0.01894 0.01927
Li3 -0.00033 -0.00040 -0.00060
Li4 -0.00197 0.00655 -0.00311
Li5 0.00046 -0.00208 -0.00028
Li6 0.00003 -0.00116 0.00012
Li7 -0.00108 0.00139 0.00027
Li8 0.00040 -0.00156 0.00076
Li9 -0.00068 -0.00142 -0.00021
C1 -0.00010 0.00034 -0.00003
C2 -0.00048 0.00085 0.00002
C3 -0.03228 -0.50898 -0.57390
C4 0.03217 0.47040 0.57450
C5 0.00083 -0.00194 0.00074
C6 -0.00177 -0.00012 0.00193
C7 0.00127 0.00095 0.00021
C8 -0.00173 0.00054 -0.00205
C9 0.00044 0.00175 -0.00310
C10 0.00110 0.00091 -0.00078
C11 0.00117 0.00050 0.00018
C12 0.00038 0.00186 -0.00095
Na1 0.00029 0.00022 0.00046
Na2 0.00036 -0.00010 0.00031
Na3 -0.00323 0.00505 -0.00367
Na4 0.00259 0.00169 -0.00223
Na5 0.00018 -0.00067 -0.00053
Na6 0.00055 0.00018 -0.00066
Na7 0.00002 0.00156 -0.00217
Na8 0.00346 0.00499 -0.00225
Na9 0.00017 -0.00030 0.00065
Cu1 -0.00022 -0.00023 -0.00005
Cu2 -0.00023 0.00030 -0.00014
Cu3 0.00044 0.00012 0.00036
Cu4 -0.00041 0.00003 0.00019
Cu5 0.00079 0.00064 -0.00015
Cu6 -0.00026 -0.00047 0.00019
Cu7 0.00102 -0.00031 0.00011
Cu8 -0.00053 0.00042 -0.00052
Cu9 -0.00013 0.00005 0.00000
Cu10 -0.00065 0.00002 -0.00101
Cu11 0.00027 0.00000 0.00035
Cu12 -0.00021 0.00056 0.00073
Ga1 -0.00020 -0.00001 -0.00053
Ga2 0.00127 -0.00121 -0.00077
Ga3 0.00014 -0.00071 -0.00021
Ga4 -0.00039 -0.00079 0.00131
Ga5 0.00047 0.00020 -0.00033
Ga6 -0.00026 0.00076 -0.00067
Ga7 0.00016 0.00067 0.00062
Ga8 -0.00210 0.00136 -0.00288
Ga9 -0.00031 0.00025 -0.00020
In1 -0.00023 -0.00023 0.00019
In2 -0.00066 -0.00013 0.00034
In3 -0.00104 -0.00024 0.00036
In4 0.00031 -0.00012 -0.00129
In5 0.00073 0.00062 -0.00051
In6 0.00002 -0.00035 0.00015
In7 -0.00005 -0.00002 0.00034
In8 -0.00071 -0.00029 -0.00063
In9 -0.00076 0.00087 0.00180

C3 moved by 0.00302 -0.01469 -0.00002; energy -182412.422485
Li1 0.00392 0.00131 -0.00109
Li2 -0.00087 -0.01891 -0.01694
Li3 -0.00090 0.00011 0.00232
Li4 0.00406 -0.00765 0.00110
Li5 -0.00237 0.00156 -0.00143
Li6 -0.00015 0.00173 -0.00073
Li7 -0.00178 0.00247 0.00148
Li8 0.00027 0.00086 -0.00003
Li9 -0.00040 0.00176 0.00153
C1 -0.00021 -0.00202 -0.00007
C2 -0.00048 -0.00179 -0.00037
C3 0.02419 0.50209 0.54339
C4 -0.02665 -0.46070 -0.54403
C5 -0.00265 0.00216 0.00198
C6 0.00100 -0.00052 0.00117
C7 0.00028 -0.00157 -0.00122
C8 0.00267 -0.00349 0.00045
C9 0.00090 -0.00022 0.00453
C10 0.00040 -0.00092 0.00082
C11 0.00153 -0.00130 -0.00069
C12 0.00064 0.00025 -0.00063
Na1 0.00025 0.00023 0.00050
Na2 0.00029 0.00012 -0.00136
Na3 0.00351 -0.00540 0.00485
Na4 -0.00398 -0.00414 0.00365
Na5 0.00022 0.00047 -0.00068
Na6 0.00058 0.00010 -0.00073
Na7 -0.00062 -0.00171 0.00171
Na8 -0.00458 -0.00401 0.00114
Na9 0.00008 -0.00036 -0.00071
Cu1 -0.00044 -0.00018 -0.00005
Cu2 -0.00015 -0.00006 -0.00040
Cu3 0.00030 -0.00038 -0.00061
Cu4 -0.00039 0.00013 -0.00012
Cu5 0.00095 0.00051 0.00044
Cu6 -0.00036 -0.00094 0.00038
Cu7 0.00112 -0.00079 0.00009
Cu8 -0.00043 0.00054 -0.00031
Cu9 0.00002 -0.00031 0.00010
Cu10 0.00026 -0.00002 -0.00001
Cu11 0.00033 -0.00012 0.00010
Cu12 -0.00047 0.00045 0.00070
Ga1 -0.00033 0.00005 -0.00038
Ga2 0.00177 -0.00060 -0.00100
Ga3 0.00018 -0.00096 0.00003
Ga4 -0.00033 -0.00031 0.00083
Ga5 0.00040 -0.00008 -0.00015
Ga6 0.00005 0.00076 -0.00042
Ga7 0.00010 0.00089 0.00044
Ga8 0.00090 0.00240 -0.00020
Ga9 -0.00048 0.00003 -0.00014
In1 -0.00019 -0.00035 0.00027
In2 -0.00009 -0.00003 0.00161
In3 -0.00154 -0.00064 0.00115
In4 0.00017 -0.00017 -0.00136
In5 0.00046 -0.00020 0.00038
In6 0.00026 -0.00024 0.00010
In7 0.00004 0.00016 0.00024
In8 -0.00078 -0.00015 -0.00030
In9 -0.00050 0.00010 -0.00132

C3 moved by -0.00187 -0.00097 0.01485; energy -182412.421105
Li1 -0.00310 -0.00047 -0.00101
Li2 0.00499 0.01373 0.04026
Li3 -0.00042 -0.00045 0.00139
Li4 0.00014 -0.00217 0.00047
Li5 0.00253 -0.00122 -0.00138
Li6 0.00000 0.00071 -0.00006
Li7 -0.00155 0.00201 0.00166
Li8 0.00021 -0.00006 0.00062
Li9 -0.00039 0.00052 0.00160
C1 -0.00004 -0.00002 0.00120
C2 -0.00038 0.00078 0.00120
C3 -0.03390 -0.55147 -0.72842
C4 0.04010 0.55858 0.66685
C5 -0.00009 0.00016 0.00233
C6 -0.00142 -0.00029 0.00247
C7 0.00021 -0.00038 -0.00175
C8 0.00170 -0.00291 -0.00086
C9 0.00083 -0.00092 0.00376
C10 0.00062 -0.00021 0.00062
C11 0.00074 -0.00070 -0.00111
C12 0.00118 0.00075 -0.00223
Na1 0.00023 0.00026 -0.00031
Na2 0.00024 0.00006 -0.00143
Na3 0.00316 -0.00478 0.00599
Na4 -0.01097 -0.00821 0.00905
Na5 0.00026 -0.00010 -0.00135
Na6 0.00058 0.00017 -0.00151
Na7 -0.00025 0.00014 -0.00214
Na8 -0.00420 -0.00321 0.00229
Na9 0.00013 -0.00037 -0.00096
Cu1 -0.00034 -0.00016 0.00004
Cu2 -0.00014 0.00002 -0.00022
Cu3 0.00041 -0.00013 -0.00004
Cu4 -0.00045 0.00008 -0.00001
Cu5 0.00087 0.00053 0.00037
Cu6 -0.00037 -0.00094 0.00060
Cu7 0.00100 -0.00077 0.00008
Cu8 -0.00042 0.00058 -0.00043
Cu9 -0.00002 -0.00029 -0.00012
Cu10 -0.00008 0.00000 0.00022
Cu11 0.00032 -0.00006 0.00030
Cu12 -0.00042 0.00039 0.00066
Ga1 -0.00036 0.00000 -0.00035
Ga2 0.00164 -0.00066 -0.00125
Ga3 0.00016 -0.00096 0.00015
Ga4 -0.00031 -0.00023 0.00073
Ga5 0.00042 -0.00003 -0.00012
Ga6 0.00000 0.00078 -0.00040
Ga7 0.00016 0.00081 0.00080
Ga8 -0.00084 0.00209 -0.00094
Ga9 -0.00043 0.00014 -0.00023
In1 -0.00022 -0.00029 0.00027
In2 -0.00015 0.00007 0.00187
In3 -0.00143 -0.00071 0.00115
In4 0.00024 -0.00017 -0.00104
In5 0.00086 0.00023 0.00041
In6 0.00021 -0.00025 0.00025
In7 -0.00004 0.00009 0.00040
In8 -0.00080 -0.00018 -0.00001
In9 -0.00059 0.00010 -0.00041

C3 moved by 0.00187 0.00097 -0.01485; energy -182412.421191
Li1 0.00517 0.00014 -0.00020
Li2 -0.00288 -0.01507 -0.03914
Li3 -0.00081 0.00016 0.00037
Li4 0.00177 0.00103 -0.00285
Li5 -0.00436 0.00073 -0.00042
Li6 -0.00012 -0.00013 -0.00055
Li7 -0.00131 0.00184 0.00013
Li8 0.00045 -0.00063 0.00010
Li9 -0.00068 -0.00017 -0.00024
C1 -0.00028 -0.00165 -0.00125
C2 -0.00057 -0.00170 -0.00150
C3 0.02584 0.51491 0.70349
C4 -0.03467 -0.51784 -0.64084
C5 -0.00174 0.00012 0.00042
C6 0.00066 -0.00036 0.00066
C7 0.00130 -0.00025 0.00072
C8 -0.00071 -0.00010 -0.00074
C9 0.00050 0.00243 -0.00224
C10 0.00090 0.00020 -0.00054
C11 0.00193 -0.00010 0.00057
C12 -0.00012 0.00138 0.00063
Na1 0.00031 0.00019 0.00124
Na2 0.00041 -0.00004 0.00034
Na3 -0.00270 0.00424 -0.00443
Na4 0.00989 0.00605 -0.00758
Na5 0.00013 -0.00010 0.00011
Na6 0.00055 0.00010 0.00010
Na7 -0.00035 -0.00030 0.00166
Na8 0.00301 0.00401 -0.00344
Na9 0.00013 -0.00030 0.00086
Cu1 -0.00033 -0.00024 -0.00014
Cu2 -0.00024 0.00020 -0.00032
Cu3 0.00033 -0.00013 -0.00021
Cu4 -0.00035 0.00008 0.00007
Cu5 0.00087 0.00062 -0.00008
Cu6 -0.00024 -0.00047 -0.00002
Cu7 0.00114 -0.00033 0.00013
Cu8 -0.00053 0.00039 -0.00039
Cu9 -0.00009 0.00003 0.00021
Cu10 -0.00030 0.00000 -0.00124
Cu11 0.00028 -0.00005 0.00015
Cu12 -0.00025 0.00063 0.00077
Ga1 -0.00016 0.00004 -0.00056
Ga2 0.00140 -0.00114 -0.00052
Ga3 0.00016 -0.00071 -0.00033
Ga4 -0.00041 -0.00085 0.00140
Ga5 0.00044 0.00014 -0.00036
Ga6 -0.00021 0.00073 -0.00069
Ga7 0.00010 0.00074 0.00027
Ga8 -0.00031 0.00169 -0.00209
Ga9 -0.00036 0.00014 -0.00011
In1 -0.00020 -0.00030 0.00019
In2 -0.00058 -0.00023 0.00011
In3 -0.00116 -0.00017 0.00035
In4 0.00024 -0.00012 -0.00160
In5 0.00033 0.00018 -0.00054
In6 0.00008 -0.00034 -0.00001
In7 0.00004 0.00004 0.00018
In8 -0.00068 -0.00026 -0.00091
In9 -0.00066 0.00089 0.00088

C4 moved by 0.01500 0.00000 -0.00003; energy -182412.425846
Li1 0.00827 0.00307 0.00325
Li2 -0.00203 0.00045 0.00222
Li3 -0.00057 -0.00023 0.00084
Li4 0.00534 -0.00118 0.00097
Li5 0.00504 -0.00203 -0.00508
Li6 0.00010 0.00040 -0.00020
Li7 -0.00151 0.00186 0.00083
Li8 0.00006 -0.00083 0.00051
Li9 -0.00043 0.00029 0.00063
C1 -0.00094 -0.00186 -0.00080
C2 -0.00077 0.00159 0.00130
C3 0.00248 0.03574 0.04513
C4 -0.04517 -0.03368 -0.04802
C5 0.00496 -0.00327 0.00730
C6 0.00624 -0.00091 -0.00345
C7 0.00087 -0.00027 -0.00053
C8 0.00053 -0.00182 -0.00098
C9 -0.00022 0.00143 0.00037
C10 0.00088 -0.00002 -0.00008
C11 0.00415 -0.00067 -0.00005
C12 0.00424 0.00109 -0.00095
Na1 0.00030 0.00026 0.00038
Na2 0.00017 0.00018 -0.00058
Na3 0.00241 -0.00156 0.00089
Na4 0.00254 0.00068 0.00009
Na5 -0.00028 -0.00011 -0.00066
Na6 0.00060 0.00007 -0.00084
Na7 0.00263 -0.00052 0.00034
Na8 0.00147 0.00108 -0.00175
Na9 0.00014 -0.00032 -0.00003
Cu1 -0.00030 -0.00022 -0.00003
Cu2 -0.00024 0.00013 -0.00032
Cu3 0.00039 -0.00008 -0.00009
Cu4 -0.00039 0.00007 0.00003
Cu5 0.00086 0.00057 0.00020
Cu6 -0.00034 -0.00071 0.00028
Cu7 0.00110 -0.00045 0.00029
Cu8 -0.00046 0.00050 -0.00044
Cu9 -0.00007 -0.00011 0.00007
Cu10 -0.00020 0.00000 -0.00057
Cu11 0.00028 -0.00005 0.00023
Cu12 -0.00033 0.00048 0.00071
Ga1 -0.00026 0.00000 -0.00044
Ga2 0.00146 -0.00088 -0.00088
Ga3 0.00015 -0.00082 -0.00008
Ga4 -0.00036 -0.00054 0.00107
Ga5 0.00042 0.00006 -0.00024
Ga6 -0.00011 0.00074 -0.00054
Ga7 0.00016 0.00077 0.00057
Ga8 -0.00065 0.00203 -0.00171
Ga9 -0.00039 0.00015 -0.00015
In1 -0.00020 -0.00027 0.00024
In2 -0.00034 -0.00003 0.00105
In3 -0.00128 -0.00038 0.00062
In4 0.00026 -0.00015 -0.00127
In5 0.00059 0.00026 0.00002
In6 0.00016 -0.00030 0.00014
In7 -0.00003 0.00004 0.00031
In8 -0.00070 -0.00024 -0.00044
In9 -0.00065 0.00052 0.00031

C4 moved by -0.01500 0.00000 0.00003; energy -182412.425846
Li1 -0.00525 -0.00298 -0.00406
Li2 0.00460 -0.00050 0.00070
Li3 -0.00066 -0.00006 0.00087
Li4 -0.00330 -0.00007 -0.00331
Li5 -0.00758 0.00192 0.00361
Li6 -0.00023 0.00018 -0.00044
Li7 -0.00134 0.00199 0.00093
Li8 0.00063 0.00013 0.00019
Li9 -0.00064 0.00005 0.00068
C1 0.00061 0.00009 0.00067
C2 -0.00019 -0.00265 -0.00173
C3 -0.00379 -0.02340 -0.03261
C4 0.04345 0.02404 0.03446
C5 -0.00683 0.00346 -0.00450
C6 -0.00704 0.00035 0.00668
C7 0.00066 -0.00034 -0.00046
C8 0.00041 -0.00118 -0.00062
C9 0.00154 0.00013 0.00103
C10 0.00065 0.00001 0.00014
C11 -0.00144 -0.00012 -0.00046
C12 -0.00322 0.00110 -0.00061
Na1 0.00024 0.00019 0.00060
Na2 0.00048 -0.00013 -0.00048
Na3 -0.00194 0.00096 0.00047
Na4 -0.00376 -0.00307 0.00116
Na5 0.00067 -0.00010 -0.00055
Na6 0.00053 0.00021 -0.00056
Na7 -0.00327 0.00031 -0.00068
Na8 -0.00277 -0.00035 0.00062
Na9 0.00012 -0.00035 -0.00003
Cu1 -0.00037 -0.00019 -0.00007
Cu2 -0.00014 0.00010 -0.00021
Cu3 0.00035 -0.00017 -0.00016
Cu4 -0.00041 0.00008 0.00003
Cu5 0.00089 0.00058 0.00009
Cu6 -0.00028 -0.00070 0.00030
Cu7 0.00104 -0.00065 -0.00009
Cu8 -0.00050 0.00047 -0.00039
Cu9 -0.00004 -0.00015 0.00003
Cu10 -0.00018 0.00000 -0.00045
Cu11 0.00032 -0.00007 0.00021
Cu12 -0.00035 0.00053 0.00072
Ga1 -0.00026 0.00005 -0.00048
Ga2 0.00158 -0.00093 -0.00090
Ga3 0.00017 -0.00084 -0.00010
Ga4 -0.00036 -0.00055 0.00106
Ga5 0.00044 0.00006 -0.00024
Ga6 -0.00010 0.00077 -0.00055
Ga7 0.00010 0.00078 0.00049
Ga8 -0.00054 0.00175 -0.00140
Ga9 -0.00040 0.00013 -0.00019
In1 -0.00022 -0.00031 0.00021
In2 -0.00040 -0.00013 0.00092
In3 -0.00131 -0.00050 0.00090
In4 0.00022 -0.00014 -0.00138
In5 0.00061 0.00016 -0.00016
In6 0.00014 -0.00029 0.00011
In7 0.00002 0.00009 0.00027
In8 -0.00078 -0.00021 -0.00049
In9 -0.00060 0.00046 0.00017

C4 moved by -0.00302 0.01469 0.00002; energy -182412.422448
Li1 0.00582 0.01083 0.00003
Li2 0.00148 -0.00277 0.00016
Li3 -0.00051 -0.00023 0.00095
Li4 -0.00054 0.00202 -0.00487
Li5 -0.00786 0.01528 0.00387
Li6 0.00026 -0.00161 -0.00055
Li7 -0.00107 0.00131 0.00178
Li8 0.00014 -0.00207 0.00007
Li9 -0.00078 -0.00093 0.00147
C1 -0.00015 0.00176 0.00289
C2 0.00018 0.00256 0.00405
C3 0.02589 0.46238 0.54416
C4 -0.01756 -0.50926 -0.54903
C5 -0.00609 0.00281 -0.00210
C6 0.00001 -0.00385 0.00283
C7 0.00052 0.00022 -0.00065
C8 0.00046 0.00020 -0.00050
C9 0.00002 0.00414 -0.00184
C10 0.00138 0.00140 0.00049
C11 -0.00163 0.00225 -0.00066
C12 0.00162 0.00331 -0.00088
Na1 0.00027 0.00040 -0.00041
Na2 0.00034 -0.00128 -0.00032
Na3 -0.00267 0.00470 -0.00008
Na4 0.00202 0.00248 0.00006
Na5 0.00030 -0.00014 -0.00142
Na6 0.00055 0.00023 -0.00033
Na7 -0.00130 0.00186 0.00267
Na8 -0.00125 0.00128 -0.00094
Na9 0.00017 -0.00052 0.00022
Cu1 -0.00027 -0.00018 -0.00020
Cu2 -0.00027 0.00013 -0.00028
Cu3 0.00036 -0.00012 -0.00011
Cu4 -0.00036 0.00011 0.00007
Cu5 0.00093 0.00056 0.00033
Cu6 -0.00030 -0.00068 0.00014
Cu7 0.00095 -0.00068 -0.00006
Cu8 -0.00043 0.00043 -0.00038
Cu9 0.00000 -0.00020 -0.00011
Cu10 -0.00002 -0.00014 -0.00031
Cu11 0.00025 -0.00001 0.00016
Cu12 -0.00018 0.00060 0.00057
Ga1 -0.00018 0.00003 -0.00047
Ga2 0.00151 -0.00086 -0.00078
Ga3 0.00025 -0.00086 -0.00006
Ga4 -0.00043 -0.00052 0.00108
Ga5 0.00039 0.00000 -0.00020
Ga6 -0.00012 0.00078 -0.00046
Ga7 0.00010 0.00069 0.00048
Ga8 0.00009 0.00186 -0.00054
Ga9 -0.00040 0.00001 -0.00007
In1 -0.00024 -0.00033 0.00023
In2 -0.00020 0.00010 0.00118
In3 -0.00115 0.00015 -0.00024
In4 0.00017 -0.00012 -0.00132
In5 0.00066 0.00012 0.00016
In6 0.00012 -0.00030 0.00008
In7 0.00010 0.00007 0.00036
In8 -0.00075 0.00000 -0.00054
In9 -0.00056 0.00059 0.00015

C4 moved by 0.00302 -0.01469 -0.00002; energy -182412.422406
Li1 -0.00339 -0.01123 -0.00108
Li2 0.00110 0.00278 0.00272
Li3 -0.00072 -0.00006 0.00077
Li4 0.00267 -0.00337 0.00281
Li5 0.00515 -0.01508 -0.00506
Li6 -0.00038 0.00219 -0.00006
Li7 -0.00179 0.00255 -0.00002
Li8 0.00053 0.00138 0.00065
Li9 -0.00028 0.00126 -0.00015
C1 -0.00018 -0.00345 -0.00295
C2 -0.00112 -0.00352 -0.00437
C3 -0.03418 -0.46897 -0.57514
C4 0.02325 0.51884 0.57866
C5 0.00437 -0.00259 0.00493
C6 -0.00072 0.00324 0.00022
C7 0.00102 -0.00083 -0.00036
C8 0.00049 -0.00320 -0.00113
C9 0.00133 -0.00269 0.00334
C10 0.00011 -0.00142 -0.00045
C11 0.00432 -0.00304 0.00014
C12 -0.00063 -0.00123 -0.00069
Na1 0.00027 0.00005 0.00136
Na2 0.00031 0.00132 -0.00075
Na3 0.00311 -0.00535 0.00135
Na4 -0.00347 -0.00498 0.00138
Na5 0.00010 -0.00005 0.00021
Na6 0.00058 0.00004 -0.00107
Na7 0.00071 -0.00210 -0.00316
Na8 0.00019 -0.00036 -0.00021
Na9 0.00009 -0.00014 -0.00030
Cu1 -0.00039 -0.00023 0.00010
Cu2 -0.00011 0.00011 -0.00025
Cu3 0.00037 -0.00014 -0.00014
Cu4 -0.00044 0.00005 0.00000
Cu5 0.00081 0.00059 -0.00004
Cu6 -0.00031 -0.00073 0.00044
Cu7 0.00120 -0.00042 0.00027
Cu8 -0.00052 0.00054 -0.00045
Cu9 -0.00011 -0.00006 0.00021
Cu10 -0.00036 0.00014 -0.00072
Cu11 0.00035 -0.00011 0.00029
Cu12 -0.00050 0.00042 0.00086
Ga1 -0.00035 0.00001 -0.00045
Ga2 0.00153 -0.00095 -0.00099
Ga3 0.00007 -0.00080 -0.00012
Ga4 -0.00029 -0.00057 0.00105
Ga5 0.00047 0.00011 -0.00029
Ga6 -0.00009 0.00074 -0.00064
Ga7 0.00016 0.00086 0.00058
Ga8 -0.00128 0.00192 -0.00253
Ga9 -0.00039 0.00027 -0.00027
In1 -0.00018 -0.00025 0.00023
In2 -0.00054 -0.00026 0.00079
In3 -0.00143 -0.00104 0.00175
In4 0.00032 -0.00016 -0.00133
In5 0.00053 0.00029 -0.00029
In6 0.00017 -0.00029 0.00017
In7 -0.00010 0.00006 0.00022
In8 -0.00073 -0.00044 -0.00039
In9 -0.00069 0.00039 0.00034

C4 moved by -0.00187 -0.00097 0.01485; energy -182412.421336
Li1 0.00760 0.00063 0.00980
Li2 0.00152 0.00171 -0.00085
Li3 -0.00054 -0.00017 0.00124
Li4 0.00336 -0.00276 0.00634
Li5 -0.00889 0.00313 0.01197
Li6 -0.00013 0.00063 0.00097
Li7 -0.00142 0.00204 0.00124
Li8 0.00037 0.00008 0.00153
Li9 -0.00041 0.00033 0.00099
C1 0.00021 0.00205 0.00099
C2 -0.00040 0.00224 -0.00023
C3 0.03340 0.51926 0.64054
C4 -0.03197 -0.51980 -0.68422
C5 0.00218 -0.00504 0.00360
C6 -0.00414 0.00463 0.00439
C7 0.00099 -0.00046 -0.00119
C8 -0.00035 -0.00149 -0.00259
C9 0.00231 -0.00337 0.00407
C10 -0.00066 -0.00098 -0.00028
C11 0.00219 -0.00139 -0.00117
C12 -0.00123 0.00045 -0.00242
Na1 0.00023 0.00012 -0.00062
Na2 0.00016 0.00067 -0.00138
Na3 0.00023 -0.00086 0.00236
Na4 -0.00086 -0.00143 0.00219
Na5 0.00039 -0.00068 -0.00149
Na6 0.00058 0.00019 -0.00251
Na7 -0.00062 0.00033 0.00036
Na8 -0.00370 -0.00044 0.00395
Na9 0.00017 -0.00025 -0.00133
Cu1 -0.00028 -0.00018 0.00000
Cu2 -0.00013 0.00005 -0.00009
Cu3 0.00033 -0.00011 0.00006
Cu4 -0.00039 0.00011 0.00011
Cu5 0.00091 0.00050 0.00027
Cu6 -0.00032 -0.00069 0.00045
Cu7 0.00101 -0.00054 0.00006
Cu8 -0.00046 0.00047 -0.00025
Cu9 -0.00001 -0.00010 -0.00010
Cu10 -0.00006 -0.00005 -0.00033
Cu11 0.00033 -0.00003 0.00043
Cu12 -0.00037 0.00052 0.00089
Ga1 -0.00024 -0.00001 -0.00029
Ga2 0.00167 -0.00078 -0.00086
Ga3 0.00026 -0.00089 0.00013
Ga4 -0.00037 -0.00048 0.00111
Ga5 0.00040 0.00001 -0.00037
Ga6 -0.00007 0.00065 -0.00035
Ga7 0.00012 0.00073 0.00091
Ga8 -0.00013 0.00194 -0.00068
Ga9 -0.00038 0.00014 -0.00024
In1 -0.00034 -0.00040 0.00031
In2 -0.00025 -0.00003 0.00119
In3 -0.00134 -0.00062 0.00117
In4 0.00011 -0.00002 -0.00099
In5 0.00057 0.00016 0.00017
In6 0.00008 -0.00017 0.00022
In7 0.00002 0.00007 0.00043
In8 -0.00068 -0.00029 -0.00016
In9 -0.00060 0.00062 0.00051

C4 moved by 0.00187 0.00097 -0.01485; energy -182412.421254
Li1 -0.00535 -0.00088 -0.01118
Li2 0.00105 -0.00183 0.00383
Li3 -0.00069 -0.00011 0.00049
Li4 -0.00141 0.00159 -0.00883
Li5 0.00670 -0.00329 -0.01374
Li6 0.00001 -0.00006 -0.00159
Li7 -0.00144 0.00181 0.00052
Li8 0.00030 -0.00078 -0.00083
Li9 -0.00066 0.00000 0.00034
C1 -0.00053 -0.00374 -0.00109
C2 -0.00055 -0.00319 -0.00013
C3 -0.04168 -0.55662 -0.66717
C4 0.03746 0.55997 0.71023
C5 -0.00406 0.00530 -0.00093
C6 0.00338 -0.00527 -0.00131
C7 0.00054 -0.00016 0.00019
C8 0.00131 -0.00148 0.00100
C9 -0.00096 0.00492 -0.00263
C10 0.00216 0.00098 0.00034
C11 0.00048 0.00062 0.00066
C12 0.00232 0.00169 0.00086
Na1 0.00031 0.00033 0.00159
Na2 0.00049 -0.00066 0.00032
Na3 0.00027 0.00025 -0.00093
Na4 -0.00045 -0.00096 -0.00084
Na5 0.00000 0.00049 0.00028
Na6 0.00056 0.00008 0.00113
Na7 -0.00003 -0.00056 -0.00015
Na8 0.00266 0.00131 -0.00521
Na9 0.00008 -0.00042 0.00127
Cu1 -0.00039 -0.00022 -0.00010
Cu2 -0.00025 0.00018 -0.00045
Cu3 0.00041 -0.00014 -0.00031
Cu4 -0.00041 0.00004 -0.00005
Cu5 0.00083 0.00065 0.00001
Cu6 -0.00030 -0.00072 0.00013
Cu7 0.00113 -0.00056 0.00015
Cu8 -0.00050 0.00049 -0.00058
Cu9 -0.00010 -0.00016 0.00019
Cu10 -0.00033 0.00005 -0.00069
Cu11 0.00027 -0.00009 0.00001
Cu12 -0.00031 0.00049 0.00053
Ga1 -0.00029 0.00005 -0.00062
Ga2 0.00137 -0.00103 -0.00091
Ga3 0.00006 -0.00077 -0.00031
Ga4 -0.00035 -0.00061 0.00103
Ga5 0.00047 0.00010 -0.00011
Ga6 -0.00014 0.00086 -0.00074
Ga7 0.00014 0.00083 0.00015
Ga8 -0.00106 0.00184 -0.00238
Ga9 -0.00041 0.00014 -0.00010
In1 -0.00007 -0.00018 0.00015
In2 -0.00049 -0.00012 0.00079
In3 -0.00124 -0.00025 0.00032
In4 0.00038 -0.00026 -0.00166
In5 0.00062 0.00024 -0.00031
In6 0.00021 -0.00042 0.00002
In7 -0.00003 0.00006 0.00015
In8 -0.00081 -0.00016 -0.00077
In9 -0.00065 0.00036 -0.00004

C5 moved by 0.01500 0.00000 -0.00003; energy -182412.421089
Li1 0.00838 -0.00288 0.00269
Li2 0.00119 -0.00024 0.00109
Li3 -0.00058 -0.00021 0.00105
Li4 0.01670 0.00285 0.00344
Li5 -0.00490 -0.00064 0.00203
Li6 0.00008 0.00003 -0.00054
Li7 -0.00140 0.00197 0.00107
Li8 0.00028 -0.00017 0.00018
Li9 -0.00035 0.00020 0.00081
C1 0.00158 0.00110 0.00023
C2 0.00046 -0.00342 0.00015
C3 -0.00129 0.00358 0.00178
C4 0.00599 -0.00433 0.00254
C5 -0.68182 -0.60488 -0.04502
C6 0.64529 0.60452 0.03973
C7 0.00084 -0.00023 -0.00040
C8 -0.00127 -0.00336 -0.00267
C9 0.00529 0.00389 0.00139
C10 0.00333 0.00125 0.00005
C11 0.00107 -0.00068 -0.00039
C12 0.00003 0.00165 -0.00228
Na1 0.00006 0.00043 0.00060
Na2 0.00163 0.00294 -0.00182
Na3 -0.00004 0.00007 0.00056
Na4 -0.00041 -0.00091 0.00014
Na5 0.00172 -0.00276 -0.00176
Na6 0.00204 0.00010 -0.00304
Na7 -0.00336 0.00113 0.00054
Na8 -0.00001 -0.00101 -0.00128
Na9 -0.00008 -0.00055 0.00027
Cu1 -0.00033 -0.00023 -0.00001
Cu2 -0.00018 0.00010 -0.00028
Cu3 0.00036 -0.00011 -0.00014
Cu4 -0.00035 0.00009 -0.00002
Cu5 0.00091 0.00060 0.00007
Cu6 -0.00029 -0.00073 0.00031
Cu7 0.00107 -0.00056 0.00012
Cu8 -0.00049 0.00050 -0.00037
Cu9 -0.00002 -0.00015 0.00002
Cu10 -0.00016 -0.00001 -0.00049
Cu11 0.00026 -0.00004 0.00020
Cu12 -0.00034 0.00049 0.00073
Ga1 -0.00014 0.00006 -0.00021
Ga2 0.00154 -0.00085 -0.00097
Ga3 0.00014 -0.00086 -0.00003
Ga4 -0.00030 -0.00055 0.00103
Ga5 0.00043 -0.00001 -0.00024
Ga6 -0.00011 0.00087 -0.00068
Ga7 0.00084 0.00061 0.00021
Ga8 -0.00055 0.00190 -0.00144
Ga9 -0.00041 0.00013 -0.00015
In1 -0.00023 -0.00034 0.00029
In2 -0.00036 -0.00007 0.00098
In3 -0.00133 -0.00045 0.00082
In4 0.00015 0.00002 -0.00114
In5 0.00063 0.00020 -0.00004
In6 0.00014 -0.00026 0.00013
In7 0.00001 -0.00001 0.00015
In8 -0.00075 -0.00033 -0.00019
In9 -0.00060 0.00054 0.00017

C5 moved by -0.01500 0.00000 0.00003; energy -182412.421254
Li1 -0.00618 0.00273 -0.00389
Li2 0.00141 0.00020 0.00188
Li3 -0.00065 -0.00008 0.00067
Li4 -0.01526 -0.00441 -0.00637
Li5 0.00300 0.00022 -0.00378
Li6 -0.00020 0.00053 -0.00006
Li7 -0.00146 0.00188 0.00068
Li8 0.00038 -0.00053 0.00056
Li9 -0.00072 0.00013 0.00051
C1 -0.00189 -0.00277 -0.00031
C2 -0.00141 0.00249 -0.00050
C3 -0.00176 -0.00007 -0.00018
C4 -0.00579 0.00392 -0.00469
C5 0.65293 0.56119 0.04558
C6 -0.61835 -0.56086 -0.03372
C7 0.00069 -0.00038 -0.00061
C8 0.00219 0.00041 0.00105
C9 -0.00394 -0.00240 0.00001
C10 -0.00178 -0.00126 0.00000
C11 0.00164 -0.00012 -0.00014
C12 0.00099 0.00042 0.00069
Na1 0.00048 0.00001 0.00034
Na2 -0.00089 -0.00286 0.00074
Na3 0.00059 -0.00075 0.00091
Na4 -0.00101 -0.00153 0.00129
Na5 -0.00132 0.00254 0.00053
Na6 -0.00088 0.00016 0.00155
Na7 0.00227 -0.00124 -0.00085
Na8 -0.00100 0.00182 0.00004
Na9 0.00033 -0.00012 -0.00035
Cu1 -0.00034 -0.00018 -0.00010
Cu2 -0.00020 0.00013 -0.00026
Cu3 0.00038 -0.00014 -0.00011
Cu4 -0.00045 0.00006 0.00008
Cu5 0.00084 0.00055 0.00021
Cu6 -0.00032 -0.00069 0.00028
Cu7 0.00107 -0.00054 0.00009
Cu8 -0.00047 0.00046 -0.00046
Cu9 -0.00009 -0.00011 0.00007
Cu10 -0.00023 0.00001 -0.00053
Cu11 0.00034 -0.00007 0.00025
Cu12 -0.00034 0.00052 0.00070
Ga1 -0.00038 -0.00001 -0.00071
Ga2 0.00150 -0.00096 -0.00081
Ga3 0.00018 -0.00081 -0.00015
Ga4 -0.00042 -0.00054 0.00110
Ga5 0.00044 0.00012 -0.00024
Ga6 -0.00010 0.00065 -0.00041
Ga7 -0.00057 0.00094 0.00085
Ga8 -0.00065 0.00188 -0.00164
Ga9 -0.00038 0.00015 -0.00019
In1 -0.00019 -0.00024 0.00016
In2 -0.00038 -0.00009 0.00099
In3 -0.00125 -0.00044 0.00069
In4 0.00033 -0.00031 -0.00150
In5 0.00057 0.00021 -0.00009
In6 0.00016 -0.00033 0.00012
In7 -0.00002 0.00014 0.00042
In8 -0.00075 -0.00011 -0.00073
In9 -0.00066 0.00044 0.00031

C5 moved by -0.00302 0.01469 0.00002; energy -182412.423564
Li1 -0.00352 0.00312 -0.00229
Li2 0.00147 0.00029 0.00191
Li3 -0.00065 -0.00003 0.00015
Li4 0.00161 0.01402 0.00154
Li5 0.00007 -0.00366 0.00115
Li6 -0.00015 -0.00164 -0.00026
Li7 -0.00100 0.00142 0.00065
Li8 0.00030 -0.00207 0.00052
Li9 -0.00125 -0.00045 0.00023
C1 -0.00024 0.00180 0.00029
C2 -0.00094 0.00299 -0.00052
C3 -0.00161 -0.00068 0.00048
C4 -0.00446 0.00267 -0.00727
C5 -0.44749 -0.44767 -0.02474
C6 0.45244 0.40930 0.02692
C7 -0.00031 -0.00019 0.00053
C8 0.00371 0.00408 0.00340
C9 0.00344 0.00070 0.00110
C10 -0.00156 0.00275 -0.00024
C11 0.00115 0.00052 -0.00008
C12 0.00082 0.00237 -0.00187
Na1 0.00029 -0.00009 -0.00011
Na2 0.00046 0.00235 0.00052
Na3 0.00058 -0.00076 0.00142
Na4 -0.00116 -0.00132 0.00147
Na5 -0.00004 -0.00212 -0.00086
Na6 0.00012 0.00162 -0.00252
Na7 0.00149 0.00337 -0.00280
Na8 -0.00200 0.00615 0.00176
Na9 0.00025 -0.00048 0.00087
Cu1 -0.00035 -0.00013 -0.00011
Cu2 -0.00019 0.00016 -0.00024
Cu3 0.00038 -0.00006 -0.00006
Cu4 -0.00040 0.00011 0.00015
Cu5 0.00084 0.00058 0.00022
Cu6 -0.00028 -0.00065 0.00026
Cu7 0.00106 -0.00057 0.00007
Cu8 -0.00047 0.00040 -0.00040
Cu9 -0.00006 -0.00009 0.00015
Cu10 -0.00025 0.00001 -0.00058
Cu11 0.00026 -0.00004 0.00030
Cu12 -0.00034 0.00055 0.00068
Ga1 -0.00025 -0.00001 -0.00055
Ga2 0.00150 -0.00100 -0.00079
Ga3 0.00017 -0.00078 -0.00034
Ga4 -0.00040 -0.00052 0.00119
Ga5 0.00045 0.00008 -0.00032
Ga6 -0.00012 0.00062 -0.00056
Ga7 -0.00006 0.00052 0.00090
Ga8 -0.00073 0.00186 -0.00164
Ga9 -0.00044 0.00015 -0.00019
In1 -0.00011 -0.00018 0.00016
In2 -0.00040 -0.00013 0.00103
In3 -0.00127 -0.00026 0.00062
In4 0.00022 0.00004 -0.00118
In5 0.00060 0.00025 -0.00015
In6 0.00007 -0.00024 0.00011
In7 0.00007 0.00019 0.00058
In8 -0.00075 0.00036 -0.00107
In9 -0.00060 0.00047 0.00039

C5 moved by 0.00302 -0.01469 -0.00002; energy -182412.423549
Li1 0.00530 -0.00310 0.00088
Li2 0.00113 -0.00033 0.00107
Li3 -0.00058 -0.00025 0.00155
Li4 -0.00001 -0.01513 -0.00426
Li5 -0.00182 0.00312 -0.00293
Li6 0.00004 0.00219 -0.00035
Li7 -0.00186 0.00243 0.00110
Li8 0.00036 0.00136 0.00021
Li9 0.00018 0.00078 0.00108
C1 -0.00011 -0.00349 -0.00038
C2 -0.00003 -0.00383 0.00018
C3 -0.00143 0.00417 0.00111
C4 0.00453 -0.00305 0.00497
C5 0.42476 0.44524 0.02733
C6 -0.43197 -0.40696 -0.02280
C7 0.00187 -0.00041 -0.00154
C8 -0.00282 -0.00704 -0.00502
C9 -0.00201 0.00088 0.00032
C10 0.00312 -0.00273 0.00028
C11 0.00154 -0.00131 -0.00043
C12 0.00022 -0.00027 0.00029
Na1 0.00025 0.00053 0.00105
Na2 0.00022 -0.00307 -0.00141
Na3 -0.00003 0.00007 0.00006
Na4 -0.00028 -0.00114 -0.00001
Na5 0.00040 0.00191 -0.00034
Na6 0.00100 -0.00132 0.00110
Na7 -0.00211 -0.00340 0.00234
Na8 0.00117 -0.00528 -0.00313
Na9 0.00001 -0.00019 -0.00092
Cu1 -0.00032 -0.00027 0.00001
Cu2 -0.00019 0.00008 -0.00030
Cu3 0.00036 -0.00019 -0.00019
Cu4 -0.00040 0.00005 -0.00008
Cu5 0.00090 0.00057 0.00006
Cu6 -0.00034 -0.00076 0.00033
Cu7 0.00108 -0.00053 0.00014
Cu8 -0.00049 0.00056 -0.00043
Cu9 -0.00005 -0.00016 -0.00005
Cu10 -0.00013 -0.00001 -0.00043
Cu11 0.00034 -0.00008 0.00015
Cu12 -0.00034 0.00046 0.00075
Ga1 -0.00028 0.00005 -0.00036
Ga2 0.00154 -0.00081 -0.00099
Ga3 0.00015 -0.00089 0.00016
Ga4 -0.00032 -0.00056 0.00094
Ga5 0.00042 0.00004 -0.00016
Ga6 -0.00009 0.00089 -0.00054
Ga7 0.00032 0.00103 0.00016
Ga8 -0.00047 0.00192 -0.00145
Ga9 -0.00036 0.00013 -0.00015
In1 -0.00031 -0.00040 0.00030
In2 -0.00034 -0.00004 0.00094
In3 -0.00132 -0.00062 0.00089
In4 0.00026 -0.00033 -0.00148
In5 0.00060 0.00016 0.00001
In6 0.00022 -0.00035 0.00014
In7 -0.00008 -0.00006 0.00000
In8 -0.00074 -0.00079 0.00013
In9 -0.00065 0.00051 0.00009

C5 moved by -0.00187 -0.00097 0.01485; energy -182412.425850
Li1 0.00277 -0.00098 0.00448
Li2 0.00116 -0.00031 0.00042
Li3 -0.00056 -0.00014 -0.00012
Li4 -0.00099 -0.00099 0.00690
Li5 -0.00236 -0.00081 -0.00014
Li6 -0.00057 0.00014 0.00037
Li7 -0.00126 0.00183 -0.00005
Li8 0.00071 -0.00048 0.00108
Li9 -0.00106 -0.00019 -0.00029
C1 -0.00064 -0.00185 -0.00048
C2 -0.00093 0.00010 -0.00144
C3 -0.00053 0.00128 0.00176
C4 0.00540 -0.00220 0.00169
C5 0.08011 0.07908 -0.03127
C6 -0.08018 -0.07497 -0.00077
C7 0.00064 -0.00022 0.00041
C8 0.00172 0.00418 0.00098
C9 -0.00213 -0.00064 -0.00308
C10 0.00021 -0.00097 -0.00047
C11 0.00135 -0.00037 -0.00018
C12 0.00040 -0.00131 0.00045
Na1 0.00048 0.00014 0.00075
Na2 -0.00045 -0.00013 0.00373
Na3 0.00013 0.00025 -0.00041
Na4 -0.00078 -0.00032 -0.00149
Na5 -0.00055 0.00071 -0.00013
Na6 -0.00041 -0.00069 0.00660
Na7 0.00183 -0.00193 0.00309
Na8 -0.00145 0.00200 0.00369
Na9 0.00025 0.00007 -0.00019
Cu1 -0.00023 -0.00026 0.00006
Cu2 -0.00015 0.00011 -0.00001
Cu3 0.00034 -0.00018 0.00001
Cu4 -0.00049 0.00005 0.00025
Cu5 0.00084 0.00050 0.00032
Cu6 -0.00035 -0.00065 0.00040
Cu7 0.00106 -0.00055 0.00020
Cu8 -0.00049 0.00051 -0.00032
Cu9 -0.00008 -0.00011 -0.00005
Cu10 -0.00015 -0.00002 -0.00022
Cu11 0.00041 -0.00001 0.00038
Cu12 -0.00040 0.00051 0.00090
Ga1 -0.00037 -0.00006 -0.00049
Ga2 0.00158 -0.00084 -0.00090
Ga3 0.00015 -0.00095 0.00021
Ga4 -0.00031 -0.00053 0.00108
Ga5 0.00054 0.00011 -0.00040
Ga6 -0.00012 0.00050 -0.00033
Ga7 -0.00079 0.00132 0.00098
Ga8 -0.00061 0.00187 -0.00077
Ga9 -0.00036 0.00019 -0.00030
In1 -0.00037 -0.00043 0.00044
In2 -0.00035 -0.00011 0.00122
In3 -0.00116 -0.00054 0.00115
In4 0.00023 -0.00007 -0.00116
In5 0.00046 0.00018 0.00014
In6 0.00017 -0.00019 0.00012
In7 -0.00021 0.00005 0.00037
In8 -0.00032 -0.00136 0.00020
In9 -0.00077 0.00066 0.00056

C5 moved by 0.00187 0.00097 -0.01485; energy -182412.425820
Li1 -0.00077 0.00085 -0.00577
Li2 0.00145 0.00027 0.00256
Li3 -0.00067 -0.00014 0.00182
Li4 0.00271 -0.00020 -0.00980
Li5 0.00051 0.00032 -0.00172
Li6 0.00046 0.00041 -0.00101
Li7 -0.00160 0.00202 0.00179
Li8 -0.00005 -0.00023 -0.00038
Li9 -0.00001 0.00052 0.00160
C1 0.00031 0.00012 0.00037
C2 -0.00004 -0.00103 0.00111
C3 -0.00257 0.00229 -0.00014
C4 -0.00526 0.00174 -0.00382
C5 -0.07231 -0.07004 0.03215
C6 0.06976 0.06552 0.00571
C7 0.00090 -0.00040 -0.00140
C8 -0.00078 -0.00716 -0.00254
C9 0.00359 0.00225 0.00447
C10 0.00133 0.00102 0.00052
C11 0.00137 -0.00042 -0.00031
C12 0.00059 0.00347 -0.00205
Na1 0.00007 0.00030 0.00022
Na2 0.00115 0.00003 -0.00470
Na3 0.00042 -0.00094 0.00188
Na4 -0.00063 -0.00215 0.00296
Na5 0.00092 -0.00089 -0.00103
Na6 0.00164 0.00104 -0.00729
Na7 -0.00252 0.00182 -0.00340
Na8 0.00062 -0.00124 -0.00511
Na9 0.00001 -0.00073 0.00016
Cu1 -0.00044 -0.00015 -0.00016
Cu2 -0.00024 0.00013 -0.00052
Cu3 0.00039 -0.00008 -0.00026
Cu4 -0.00031 0.00011 -0.00018
Cu5 0.00090 0.00065 -0.00004
Cu6 -0.00027 -0.00077 0.00018
Cu7 0.00108 -0.00056 0.00001
Cu8 -0.00047 0.00045 -0.00051
Cu9 -0.00003 -0.00015 0.00015
Cu10 -0.00024 0.00002 -0.00079
Cu11 0.00019 -0.00010 0.00008
Cu12 -0.00029 0.00050 0.00053
Ga1 -0.00015 0.00011 -0.00042
Ga2 0.00146 -0.00097 -0.00088
Ga3 0.00017 -0.00072 -0.00039
Ga4 -0.00041 -0.00056 0.00106
Ga5 0.00033 0.00000 -0.00008
Ga6 -0.00009 0.00101 -0.00076
Ga7 0.00105 0.00024 0.00007
Ga8 -0.00059 0.00191 -0.00231
Ga9 -0.00043 0.00008 -0.00004
In1 -0.00005 -0.00015 0.00002
In2 -0.00039 -0.00005 0.00076
In3 -0.00143 -0.00035 0.00037
In4 0.00026 -0.00021 -0.00149
In5 0.00073 0.00024 -0.00027
In6 0.00013 -0.00040 0.00012
In7 0.00020 0.00008 0.00021
In8 -0.00115 0.00091 -0.00113
In9 -0.00049 0.00032 -0.00007

C6 moved by 0.01500 0.00000 -0.00003; energy -182412.421239
Li1 0.00170 -0.00171 -0.00079
Li2 0.00130 0.00014 0.00185
Li3 -0.00062 -0.00012 0.00072
Li4 -0.00288 -0.00020 -0.00416
Li5 0.01526 0.00440 -0.00651
Li6 -0.00026 0.00007 0.00016
Li7 -0.00155 0.00197 0.00065
Li8 0.00017 -0.00002 0.00053
Li9 -0.00061 0.00011 0.00051
C1 0.00101 0.00414 -0.00005
C2 0.00184 -0.00268 0.00019
C3 -0.00162 0.00033 -0.00036
C4 0.00673 0.00152 -0.00394
C5 0.61710 0.55995 0.04194
C6 -0.65431 -0.56416 -0.03302
C7 0.00054 -0.00059 -0.00042
C8 0.00115 0.00028 0.00036
C9 0.00391 -0.00116 0.00066
C10 0.00125 -0.00022 -0.00012
C11 0.00102 -0.00011 -0.00055
C12 0.00080 -0.00003 0.00233
Na1 0.00006 0.00004 0.00015
Na2 0.00152 -0.00270 0.00055
Na3 0.00053 -0.00075 0.00117
Na4 -0.00099 -0.00153 0.00087
Na5 0.00124 0.00293 0.00065
Na6 0.00161 -0.00018 0.00125
Na7 0.00162 0.00055 -0.00009
Na8 0.00323 -0.00058 -0.00276
Na9 -0.00002 -0.00010 -0.00028
Cu1 -0.00035 -0.00015 -0.00006
Cu2 -0.00016 0.00013 -0.00025
Cu3 0.00037 -0.00011 -0.00013
Cu4 -0.00032 0.00006 0.00009
Cu5 0.00086 0.00059 0.00013
Cu6 -0.00030 -0.00069 0.00031
Cu7 0.00109 -0.00055 0.00012
Cu8 -0.00049 0.00046 -0.00045
Cu9 -0.00009 -0.00010 0.00002
Cu10 -0.00018 0.00002 -0.00057
Cu11 0.00029 -0.00009 0.00020
Cu12 -0.00035 0.00052 0.00070
Ga1 -0.00031 -0.00010 -0.00036
Ga2 0.00149 -0.00091 -0.00084
Ga3 0.00015 -0.00088 -0.00016
Ga4 -0.00035 -0.00053 0.00118
Ga5 0.00033 0.00010 -0.00020
Ga6 -0.00005 0.00076 -0.00047
Ga7 0.00092 0.00054 0.00088
Ga8 -0.00056 0.00189 -0.00176
Ga9 -0.00034 0.00012 -0.00021
In1 -0.00018 -0.00023 0.00016
In2 -0.00035 -0.00007 0.00097
In3 -0.00122 -0.00044 0.00079
In4 0.00028 -0.00032 -0.00159
In5 0.00056 0.00023 -0.00005
In6 0.00015 -0.00020 0.00023
In7 0.00001 0.00010 0.00018
In8 -0.00096 -0.00019 -0.00064
In9 -0.00066 0.00048 0.00028

C6 moved by -0.01500 0.00000 0.00003; energy -182412.421104
Li1 0.00032 0.00156 -0.00043
Li2 0.00131 -0.00019 0.00112
Li3 -0.00061 -0.00017 0.00100
Li4 0.00482 -0.00093 0.00175
Li5 -0.01667 -0.00432 0.00426
Li6 0.00015 0.00050 -0.00077
Li7 -0.00131 0.00188 0.00111
Li8 0.00049 -0.00069 0.00020
Li9 -0.00046 0.00022 0.00082
C1 -0.00139 -0.00587 -0.00003
C2 -0.00285 0.00183 -0.00055
C3 -0.00145 0.00320 0.00195
C4 -0.00656 -0.00196 0.00177
C5 -0.64656 -0.60389 -0.04219
C6 0.68036 0.60720 0.03983
C7 0.00102 -0.00002 -0.00059
C8 -0.00023 -0.00327 -0.00199
C9 -0.00259 0.00273 0.00075
C10 0.00030 0.00021 0.00017
C11 0.00169 -0.00068 0.00004
C12 0.00023 0.00212 -0.00396
Na1 0.00048 0.00041 0.00079
Na2 -0.00087 0.00274 -0.00163
Na3 0.00002 0.00007 0.00030
Na4 -0.00043 -0.00092 0.00057
Na5 -0.00094 -0.00319 -0.00188
Na6 -0.00048 0.00047 -0.00273
Na7 -0.00158 -0.00079 -0.00017
Na8 -0.00434 0.00142 0.00156
Na9 0.00028 -0.00057 0.00021
Cu1 -0.00032 -0.00025 -0.00004
Cu2 -0.00022 0.00011 -0.00029
Cu3 0.00037 -0.00014 -0.00012
Cu4 -0.00048 0.00009 -0.00003
Cu5 0.00088 0.00056 0.00015
Cu6 -0.00031 -0.00072 0.00027
Cu7 0.00106 -0.00055 0.00009
Cu8 -0.00047 0.00051 -0.00038
Cu9 -0.00002 -0.00016 0.00008
Cu10 -0.00021 -0.00001 -0.00044
Cu11 0.00032 -0.00002 0.00026
Cu12 -0.00033 0.00050 0.00072
Ga1 -0.00021 0.00014 -0.00056
Ga2 0.00155 -0.00090 -0.00094
Ga3 0.00017 -0.00079 -0.00002
Ga4 -0.00037 -0.00056 0.00095
Ga5 0.00054 0.00002 -0.00028
Ga6 -0.00016 0.00075 -0.00063
Ga7 -0.00067 0.00102 0.00017
Ga8 -0.00064 0.00189 -0.00132
Ga9 -0.00045 0.00015 -0.00013
In1 -0.00024 -0.00035 0.00030
In2 -0.00039 -0.00009 0.00100
In3 -0.00137 -0.00045 0.00072
In4 0.00020 0.00004 -0.00106
In5 0.00063 0.00019 -0.00009
In6 0.00015 -0.00040 0.00002
In7 -0.00002 0.00003 0.00040
In8 -0.00053 -0.00026 -0.00029
In9 -0.00059 0.00050 0.00019

C6 moved by -0.00302 0.01469 0.00002; energy -182412.423556
Li1 -0.00105 0.00901 -0.00296
Li2 0.00121 -0.00018 0.00088
Li3 -0.00061 -0.00020 0.00077
Li4 0.00108 -0.00368 -0.00380
Li5 0.00053 0.01548 -0.00427
Li6 0.00026 -0.00190 -0.00009
Li7 -0.00090 0.00135 0.00151
Li8 0.00032 -0.00250 0.00102
Li9 -0.00102 -0.00042 0.00098
C1 0.00146 0.00327 0.00201
C2 -0.00110 0.00270 -0.00245
C3 -0.00140 0.00228 0.00109
C4 -0.00186 -0.00421 0.00404
C5 0.43138 0.40688 0.02918
C6 -0.42847 -0.44543 -0.01974
C7 0.00087 0.00028 -0.00055
C8 0.00038 0.00002 -0.00054
C9 0.00053 0.00464 0.00076
C10 0.00050 0.00273 -0.00016
C11 0.00241 0.00084 -0.00122
C12 -0.00110 0.00306 -0.00637
Na1 0.00023 0.00021 -0.00072
Na2 -0.00006 -0.00249 -0.00029
Na3 -0.00040 0.00053 0.00086
Na4 -0.00001 -0.00049 0.00086
Na5 0.00045 0.00261 -0.00150
Na6 0.00008 0.00156 0.00082
Na7 -0.00030 0.00242 0.00201
Na8 -0.00190 0.00089 -0.00082
Na9 0.00026 -0.00083 0.00045
Cu1 -0.00029 -0.00025 -0.00020
Cu2 -0.00023 0.00013 -0.00032
Cu3 0.00035 -0.00009 -0.00006
Cu4 -0.00044 0.00012 -0.00006
Cu5 0.00085 0.00059 0.00011
Cu6 -0.00032 -0.00071 0.00028
Cu7 0.00103 -0.00056 0.00011
Cu8 -0.00043 0.00050 -0.00047
Cu9 0.00003 -0.00014 0.00005
Cu10 -0.00019 -0.00002 -0.00043
Cu11 0.00029 0.00000 0.00044
Cu12 -0.00032 0.00052 0.00065
Ga1 -0.00014 0.00014 -0.00083
Ga2 0.00154 -0.00091 -0.00090
Ga3 0.00025 -0.00081 0.00009
Ga4 -0.00037 -0.00052 0.00099
Ga5 0.00045 -0.00002 -0.00027
Ga6 -0.00022 0.00093 -0.00064
Ga7 -0.00023 0.00064 0.00020
Ga8 -0.00063 0.00192 -0.00130
Ga9 -0.00046 0.00012 -0.00008
In1 -0.00025 -0.00033 0.00018
In2 -0.00033 -0.00008 0.00103
In3 -0.00138 -0.00032 0.00070
In4 0.00007 0.00017 -0.00086
In5 0.00068 0.00022 -0.00007
In6 0.00019 -0.00040 0.00006
In7 0.00001 0.00007 0.00035
In8 -0.00077 0.00012 -0.00068
In9 -0.00050 0.00056 0.00014

C6 moved by 0.00302 -0.01469 -0.00002; energy -182412.423567
Li1 0.00278 -0.00930 0.00161
Li2 0.00139 0.00014 0.00210
Li3 -0.00062 -0.00009 0.00094
Li4 0.00075 0.00267 0.00136
Li5 -0.00204 -0.01583 0.00221
Li6 -0.00039 0.00248 -0.00051
Li7 -0.00196 0.00250 0.00024
Li8 0.00035 0.00180 -0.00028
Li9 -0.00005 0.00076 0.00033
C1 -0.00180 -0.00503 -0.00209
C2 0.00011 -0.00358 0.00209
C3 -0.00165 0.00125 0.00050
C4 0.00204 0.00384 -0.00628
C5 -0.45456 -0.40968 -0.02758
C6 0.44896 0.44719 0.02460
C7 0.00066 -0.00089 -0.00045
C8 0.00058 -0.00297 -0.00106
C9 0.00088 -0.00317 0.00065
C10 0.00102 -0.00276 0.00020
C11 0.00031 -0.00162 0.00069
C12 0.00213 -0.00099 0.00479
Na1 0.00031 0.00023 0.00168
Na2 0.00074 0.00250 -0.00075
Na3 0.00096 -0.00122 0.00061
Na4 -0.00142 -0.00197 0.00059
Na5 -0.00012 -0.00216 0.00049
Na6 0.00106 -0.00130 -0.00226
Na7 -0.00028 -0.00263 -0.00246
Na8 0.00095 -0.00009 -0.00046
Na9 -0.00001 0.00018 -0.00053
Cu1 -0.00038 -0.00015 0.00010
Cu2 -0.00015 0.00011 -0.00022
Cu3 0.00038 -0.00017 -0.00019
Cu4 -0.00036 0.00004 0.00012
Cu5 0.00089 0.00056 0.00017
Cu6 -0.00029 -0.00070 0.00031
Cu7 0.00111 -0.00054 0.00010
Cu8 -0.00053 0.00047 -0.00036
Cu9 -0.00014 -0.00012 0.00004
Cu10 -0.00019 0.00003 -0.00058
Cu11 0.00031 -0.00012 0.00001
Cu12 -0.00036 0.00049 0.00078
Ga1 -0.00039 -0.00010 -0.00009
Ga2 0.00150 -0.00090 -0.00087
Ga3 0.00007 -0.00085 -0.00027
Ga4 -0.00035 -0.00056 0.00115
Ga5 0.00042 0.00014 -0.00021
Ga6 0.00002 0.00058 -0.00045
Ga7 0.00049 0.00092 0.00086
Ga8 -0.00057 0.00186 -0.00178
Ga9 -0.00033 0.00015 -0.00026
In1 -0.00017 -0.00024 0.00027
In2 -0.00042 -0.00008 0.00095
In3 -0.00121 -0.00057 0.00081
In4 0.00042 -0.00047 -0.00180
In5 0.00052 0.00019 -0.00006
In6 0.00010 -0.00019 0.00019
In7 -0.00001 0.00006 0.00023
In8 -0.00071 -0.00057 -0.00026
In9 -0.00075 0.00042 0.00034

C6 moved by -0.00187 -0.00097 0.01485; energy -182412.425871
Li1 0.00191 -0.00194 0.00475
Li2 0.00124 -0.00032 0.00055
Li3 -0.00056 -0.00009 0.00043
Li4 0.00313 -0.00006 -0.00007
Li5 -0.00463 -0.00287 0.00787
Li6 0.00032 0.00074 0.00034
Li7 -0.00198 0.00243 -0.00037
Li8 -0.00019 0.00026 0.00097
Li9 -0.00012 0.00056 -0.00018
C1 0.00043 0.00108 -0.00261
C2 -0.00024 -0.00089 -0.00182
C3 -0.00167 0.00230 0.00186
C4 -0.00570 0.00010 0.00122
C5 -0.07641 -0.07029 -0.00390
C6 0.07987 0.07584 -0.02929
C7 0.00141 -0.00046 0.00005
C8 -0.00006 -0.00169 -0.00095
C9 0.00095 0.00114 0.00009
C10 0.00099 0.00021 -0.00076
C11 0.00023 -0.00155 0.00051
C12 0.00355 -0.00413 0.00433
Na1 0.00009 -0.00017 0.00043
Na2 0.00068 -0.00032 -0.00036
Na3 0.00053 -0.00005 -0.00136
Na4 -0.00093 -0.00104 -0.00130
Na5 0.00071 -0.00117 0.00312
Na6 0.00077 0.00057 0.00648
Na7 -0.00128 0.00076 0.00381
Na8 -0.00239 0.00022 0.00196
Na9 0.00002 -0.00024 0.00036
Cu1 -0.00023 -0.00023 -0.00022
Cu2 -0.00009 0.00011 -0.00013
Cu3 0.00030 -0.00008 0.00014
Cu4 -0.00031 0.00013 0.00028
Cu5 0.00084 0.00054 0.00016
Cu6 -0.00027 -0.00065 0.00048
Cu7 0.00107 -0.00057 0.00016
Cu8 -0.00051 0.00043 -0.00024
Cu9 0.00003 -0.00006 -0.00003
Cu10 -0.00016 0.00002 -0.00034
Cu11 0.00028 0.00005 0.00056
Cu12 -0.00038 0.00054 0.00078
Ga1 0.00002 -0.00005 -0.00040
Ga2 0.00160 -0.00082 -0.00084
Ga3 0.00021 -0.00092 0.00019
Ga4 -0.00028 -0.00050 0.00126
Ga5 0.00041 0.00003 -0.00047
Ga6 -0.00019 0.00072 -0.00059
Ga7 0.00111 0.00027 0.00110
Ga8 -0.00058 0.00197 -0.00095
Ga9 -0.00042 0.00016 -0.00027
In1 -0.00027 -0.00036 0.00034
In2 -0.00029 -0.00017 0.00119
In3 -0.00118 -0.00056 0.00117
In4 -0.00026 0.00068 -0.00046
In5 0.00048 0.00021 0.00018
In6 0.00010 -0.00002 0.00016
In7 -0.00004 0.00012 0.00029
In8 -0.00086 -0.00042 -0.00043
In9 -0.00078 0.00046 0.00073

C6 moved by 0.00187 0.00097 -0.01485; energy -182412.425772
Li1 -0.00001 0.00166 -0.00603
Li2 0.00136 0.00028 0.00242
Li3 -0.00067 -0.00019 0.00127
Li4 -0.00121 -0.00097 -0.00246
Li5 0.00327 0.00281 -0.01023
Li6 -0.00043 -0.00016 -0.00098
Li7 -0.00088 0.00142 0.00211
Li8 0.00086 -0.00095 -0.00028
Li9 -0.00095 -0.00023 0.00148
C1 -0.00082 -0.00296 0.00246
C2 -0.00075 -0.00003 0.00151
C3 -0.00139 0.00126 -0.00024
C4 0.00589 -0.00053 -0.00336
C5 0.08420 0.07931 0.00451
C6 -0.09046 -0.08544 0.03457
C7 0.00012 -0.00015 -0.00103
C8 0.00100 -0.00129 -0.00063
C9 0.00043 0.00043 0.00133
C10 0.00056 -0.00021 0.00080
C11 0.00254 0.00078 -0.00100
C12 -0.00262 0.00628 -0.00591
Na1 0.00045 0.00061 0.00055
Na2 0.00000 0.00031 -0.00066
Na3 0.00002 -0.00064 0.00283
Na4 -0.00049 -0.00142 0.00275
Na5 -0.00037 0.00103 -0.00421
Na6 0.00025 -0.00041 -0.00717
Na7 0.00069 -0.00093 -0.00415
Na8 0.00140 0.00053 -0.00330
Na9 0.00023 -0.00043 -0.00040
Cu1 -0.00044 -0.00018 0.00012
Cu2 -0.00029 0.00012 -0.00041
Cu3 0.00043 -0.00018 -0.00039
Cu4 -0.00049 0.00003 -0.00021
Cu5 0.00090 0.00061 0.00013
Cu6 -0.00035 -0.00076 0.00011
Cu7 0.00107 -0.00054 0.00004
Cu8 -0.00045 0.00053 -0.00059
Cu9 -0.00014 -0.00020 0.00012
Cu10 -0.00022 -0.00001 -0.00068
Cu11 0.00032 -0.00017 -0.00010
Cu12 -0.00030 0.00047 0.00065
Ga1 -0.00054 0.00009 -0.00052
Ga2 0.00144 -0.00099 -0.00094
Ga3 0.00011 -0.00074 -0.00037
Ga4 -0.00044 -0.00058 0.00087
Ga5 0.00045 0.00009 -0.00001
Ga6 -0.00002 0.00079 -0.00051
Ga7 -0.00083 0.00128 -0.00004
Ga8 -0.00061 0.00181 -0.00213
Ga9 -0.00037 0.00012 -0.00007
In1 -0.00014 -0.00022 0.00012
In2 -0.00045 0.00000 0.00079
In3 -0.00141 -0.00033 0.00034
In4 0.00073 -0.00095 -0.00219
In5 0.00072 0.00020 -0.00031
In6 0.00020 -0.00057 0.00009
In7 0.00003 0.00001 0.00029
In8 -0.00062 -0.00003 -0.00051
In9 -0.00048 0.00052 -0.00024

C7 moved by 0.01500 0.00000 -0.00003; energy -182412.422375
Li1 0.00126 0.00016 -0.00106
Li2 0.00043 -0.00078 0.00262
Li3 0.00104 0.00219 -0.00009
Li4 -0.00150 0.00185 -0.00169
Li5 -0.00130 -0.00010 -0.00152
Li6 -0.00293 -0.00063 -0.00166
Li7 0.01541 -0.00710 -0.00463
Li8 0.00672 -0.00374 0.00210
Li9 0.01007 0.00516 0.00592
C1 -0.00048 -0.00028 0.00035
C2 -0.00035 0.00027 -0.00027
C3 -0.00044 0.00251 0.00045
C4 0.00019 -0.00045 -0.00087
C5 -0.00085 -0.00095 0.00117
C6 -0.00062 -0.00027 0.00218
C7 -0.50330 0.13818 0.53260
C8 0.45740 -0.13901 -0.54200
C9 0.00275 0.00066 0.00075
C10 0.00230 -0.00055 0.00421
C11 0.00363 -0.00414 -0.00040
C12 0.00282 -0.00047 -0.00041
Na1 0.00025 0.00023 0.00040
Na2 0.00158 0.00010 0.00131
Na3 -0.00005 -0.00025 0.00154
Na4 -0.00050 -0.00104 0.00138
Na5 0.00012 0.00022 -0.00122
Na6 0.00057 0.00013 -0.00088
Na7 -0.00042 -0.00033 -0.00050
Na8 0.00400 0.00384 0.00119
Na9 0.00009 -0.00034 -0.00054
Cu1 -0.00041 -0.00022 0.00021
Cu2 0.00020 0.00019 0.00007
Cu3 0.00052 -0.00002 -0.00060
Cu4 -0.00033 0.00012 0.00020
Cu5 0.00083 0.00085 0.00034
Cu6 -0.00021 -0.00057 0.00013
Cu7 0.00126 -0.00052 0.00014
Cu8 -0.00045 0.00054 -0.00062
Cu9 -0.00009 -0.00011 0.00016
Cu10 -0.00034 0.00020 -0.00058
Cu11 0.00041 -0.00005 0.00040
Cu12 -0.00014 0.00059 0.00065
Ga1 -0.00051 0.00005 -0.00032
Ga2 0.00141 -0.00072 -0.00084
Ga3 0.00002 -0.00089 -0.00021
Ga4 -0.00022 -0.00030 0.00101
Ga5 0.00039 -0.00007 -0.00022
Ga6 0.00009 0.00077 -0.00067
Ga7 0.00032 0.00082 0.00040
Ga8 -0.00059 0.00160 -0.00210
Ga9 -0.00053 0.00027 0.00018
In1 0.00001 -0.00028 0.00017
In2 -0.00030 0.00016 0.00135
In3 -0.00012 0.00181 0.00263
In4 0.00023 -0.00017 -0.00121
In5 0.00090 0.00030 -0.00012
In6 0.00019 -0.00021 0.00023
In7 -0.00005 0.00021 0.00033
In8 -0.00066 -0.00026 -0.00030
In9 0.00029 0.00083 -0.00129

C7 moved by -0.01500 0.00000 0.00003; energy -182412.422324
Li1 0.00084 -0.00051 -0.00008
Li2 0.00217 0.00072 0.00038
Li3 -0.00252 -0.00256 0.00202
Li4 0.00346 -0.00285 -0.00067
Li5 -0.00056 -0.00042 -0.00020
Li6 0.00282 0.00116 0.00107
Li7 -0.01772 0.01016 0.00588
Li8 -0.00610 0.00296 -0.00118
Li9 -0.01171 -0.00524 -0.00494
C1 0.00017 -0.00141 -0.00044
C2 -0.00061 -0.00120 -0.00008
C3 -0.00261 0.00106 0.00117
C4 -0.00002 0.00002 -0.00132
C5 -0.00100 0.00125 0.00157
C6 -0.00014 -0.00039 0.00093
C7 0.51520 -0.14635 -0.56665
C8 -0.46658 0.14486 0.57371
C9 -0.00139 0.00091 0.00065
C10 -0.00075 0.00050 -0.00414
C11 -0.00091 0.00333 -0.00010
C12 -0.00184 0.00256 -0.00120
Na1 0.00029 0.00022 0.00055
Na2 -0.00092 -0.00008 -0.00241
Na3 0.00060 -0.00044 -0.00007
Na4 -0.00093 -0.00142 0.00007
Na5 0.00028 -0.00042 0.00001
Na6 0.00056 0.00014 -0.00051
Na7 -0.00018 0.00019 0.00006
Na8 -0.00504 -0.00276 -0.00222
Na9 0.00016 -0.00033 0.00047
Cu1 -0.00026 -0.00018 -0.00032
Cu2 -0.00059 0.00004 -0.00061
Cu3 0.00021 -0.00024 0.00034
Cu4 -0.00047 0.00004 -0.00013
Cu5 0.00091 0.00030 -0.00006
Cu6 -0.00040 -0.00084 0.00045
Cu7 0.00089 -0.00058 0.00006
Cu8 -0.00050 0.00043 -0.00020
Cu9 -0.00002 -0.00015 -0.00007
Cu10 -0.00005 -0.00020 -0.00044
Cu11 0.00019 -0.00007 0.00005
Cu12 -0.00054 0.00042 0.00076
Ga1 -0.00002 -0.00001 -0.00059
Ga2 0.00163 -0.00109 -0.00094
Ga3 0.00030 -0.00077 0.00004
Ga4 -0.00050 -0.00079 0.00112
Ga5 0.00048 0.00018 -0.00026
Ga6 -0.00030 0.00075 -0.00043
Ga7 -0.00006 0.00074 0.00066
Ga8 -0.00061 0.00217 -0.00098
Ga9 -0.00026 0.00002 -0.00053
In1 -0.00043 -0.00030 0.00029
In2 -0.00045 -0.00033 0.00064
In3 -0.00245 -0.00268 -0.00112
In4 0.00025 -0.00012 -0.00144
In5 0.00030 0.00010 -0.00001
In6 0.00010 -0.00038 0.00002
In7 0.00004 -0.00008 0.00025
In8 -0.00082 -0.00018 -0.00062
In9 -0.00156 0.00012 0.00176

C7 moved by -0.00302 0.01469 0.00002; energy -182412.424939
Li1 0.00070 -0.00115 -0.00001
Li2 0.00077 -0.00050 0.00205
Li3 0.00185 0.00476 -0.00742
Li4 0.00059 0.00007 -0.00134
Li5 -0.00051 -0.00110 -0.00011
Li6 0.00327 0.00338 0.00028
Li7 -0.01113 0.01669 0.00575
Li8 -0.00454 0.00666 -0.00094
Li9 0.00556 0.00629 0.00249
C1 0.00023 -0.00158 -0.00038
C2 -0.00056 -0.00049 -0.00158
C3 -0.00181 0.00290 0.00088
C4 0.00010 0.00035 -0.00125
C5 -0.00086 0.00048 0.00152
C6 -0.00063 0.00018 0.00128
C7 0.24176 -0.11600 -0.28932
C8 -0.23496 0.06876 0.29241
C9 -0.00012 0.00094 0.00114
C10 0.00091 -0.00092 -0.00110
C11 0.00029 0.00277 -0.00111
C12 -0.00349 0.00407 -0.00134
Na1 0.00025 0.00022 0.00071
Na2 -0.00020 -0.00041 -0.00153
Na3 0.00072 -0.00097 0.00001
Na4 -0.00098 -0.00217 0.00034
Na5 0.00034 -0.00016 0.00005
Na6 0.00056 0.00011 -0.00063
Na7 -0.00031 -0.00023 -0.00020
Na8 0.00154 0.00413 0.00056
Na9 0.00012 -0.00031 0.00002
Cu1 -0.00040 -0.00024 -0.00010
Cu2 0.00002 0.00035 0.00021
Cu3 0.00037 -0.00016 -0.00039
Cu4 -0.00033 0.00016 -0.00006
Cu5 0.00086 0.00064 0.00019
Cu6 -0.00024 -0.00061 0.00074
Cu7 0.00120 -0.00036 0.00013
Cu8 -0.00047 0.00057 -0.00045
Cu9 -0.00013 -0.00010 0.00028
Cu10 -0.00025 0.00032 -0.00072
Cu11 0.00038 -0.00006 0.00033
Cu12 -0.00029 0.00049 0.00024
Ga1 -0.00043 -0.00001 -0.00049
Ga2 0.00174 -0.00103 -0.00130
Ga3 0.00000 -0.00090 -0.00010
Ga4 -0.00011 -0.00049 0.00089
Ga5 0.00033 0.00019 -0.00004
Ga6 0.00002 0.00085 -0.00057
Ga7 0.00032 0.00083 0.00056
Ga8 -0.00014 0.00243 -0.00307
Ga9 -0.00039 0.00017 -0.00004
In1 -0.00006 -0.00021 0.00013
In2 -0.00019 0.00009 0.00095
In3 -0.00071 0.00021 0.00273
In4 0.00030 -0.00014 -0.00126
In5 0.00064 0.00020 0.00009
In6 0.00019 -0.00025 0.00025
In7 -0.00008 0.00016 0.00025
In8 -0.00071 -0.00027 -0.00031
In9 -0.00088 0.00038 -0.00031

C7 moved by 0.00302 -0.01469 -0.00002; energy -182412.424911
Li1 0.00140 0.00082 -0.00114
Li2 0.00183 0.00045 0.00096
Li3 -0.00311 -0.00488 0.00903
Li4 0.00135 -0.00105 -0.00112
Li5 -0.00135 0.00060 -0.00163
Li6 -0.00332 -0.00289 -0.00094
Li7 0.00920 -0.01379 -0.00458
Li8 0.00534 -0.00757 0.00204
Li9 -0.00676 -0.00591 -0.00114
C1 -0.00055 -0.00012 0.00033
C2 -0.00039 -0.00048 0.00131
C3 -0.00127 0.00069 0.00072
C4 0.00007 -0.00081 -0.00094
C5 -0.00097 -0.00022 0.00122
C6 -0.00016 -0.00085 0.00184
C7 -0.24215 0.12475 0.28718
C8 0.23667 -0.08027 -0.29274
C9 0.00150 0.00059 0.00027
C10 0.00061 0.00093 0.00116
C11 0.00240 -0.00359 0.00056
C12 0.00456 -0.00204 -0.00024
Na1 0.00028 0.00023 0.00023
Na2 0.00087 0.00040 0.00047
Na3 -0.00017 0.00029 0.00150
Na4 -0.00045 -0.00029 0.00114
Na5 0.00006 -0.00004 -0.00128
Na6 0.00057 0.00016 -0.00077
Na7 -0.00030 0.00010 -0.00025
Na8 -0.00247 -0.00306 -0.00163
Na9 0.00014 -0.00036 -0.00009
Cu1 -0.00027 -0.00017 -0.00001
Cu2 -0.00041 -0.00011 -0.00073
Cu3 0.00036 -0.00009 0.00014
Cu4 -0.00046 0.00000 0.00012
Cu5 0.00089 0.00052 0.00011
Cu6 -0.00038 -0.00080 -0.00016
Cu7 0.00093 -0.00073 0.00008
Cu8 -0.00048 0.00040 -0.00037
Cu9 0.00001 -0.00016 -0.00018
Cu10 -0.00013 -0.00031 -0.00032
Cu11 0.00022 -0.00006 0.00012
Cu12 -0.00040 0.00051 0.00118
Ga1 -0.00010 0.00005 -0.00042
Ga2 0.00130 -0.00077 -0.00048
Ga3 0.00032 -0.00077 -0.00008
Ga4 -0.00061 -0.00060 0.00124
Ga5 0.00054 -0.00007 -0.00044
Ga6 -0.00023 0.00067 -0.00052
Ga7 -0.00005 0.00072 0.00050
Ga8 -0.00105 0.00136 -0.00007
Ga9 -0.00039 0.00011 -0.00032
In1 -0.00036 -0.00037 0.00033
In2 -0.00055 -0.00025 0.00103
In3 -0.00185 -0.00103 -0.00117
In4 0.00019 -0.00014 -0.00139
In5 0.00056 0.00021 -0.00022
In6 0.00010 -0.00034 0.00001
In7 0.00007 -0.00003 0.00033
In8 -0.00077 -0.00018 -0.00061
In9 -0.00040 0.00061 0.00082

C7 moved by -0.00187 -0.00097 0.01485; energy -182412.419704
Li1 0.00113 0.00019 -0.00040
Li2 0.00172 0.00053 0.00179
Li3 -0.00131 -0.00894 0.03300
Li4 0.00185 -0.00588 -0.00181
Li5 -0.00104 0.00003 -0.00087
Li6 0.00130 0.00391 -0.00145
Li7 -0.01127 0.01136 0.01748
Li8 0.00240 -0.00178 0.00391
Li9 0.00422 0.00349 0.00668
C1 0.00022 -0.00154 0.00097
C2 -0.00090 -0.00191 0.00138
C3 -0.00151 0.00238 -0.00033
C4 0.00004 -0.00038 -0.00183
C5 -0.00083 0.00135 0.00239
C6 -0.00025 -0.00041 0.00204
C7 0.62306 -0.20061 -0.81393
C8 -0.62289 0.20042 0.75032
C9 -0.00136 0.00226 0.00326
C10 0.00193 -0.00078 0.00256
C11 0.00136 -0.00383 -0.00145
C12 0.00284 0.00001 -0.00160
Na1 0.00024 0.00024 -0.00047
Na2 -0.00019 -0.00022 -0.00332
Na3 0.00014 -0.00028 0.00177
Na4 -0.00076 -0.00085 0.00154
Na5 0.00019 0.00036 -0.00176
Na6 0.00058 0.00011 -0.00151
Na7 -0.00028 -0.00037 -0.00106
Na8 -0.00017 -0.00027 0.00099
Na9 0.00010 -0.00037 -0.00134
Cu1 -0.00019 -0.00020 -0.00024
Cu2 -0.00028 0.00045 0.00024
Cu3 0.00041 -0.00013 0.00040
Cu4 -0.00036 0.00005 0.00012
Cu5 0.00089 0.00060 0.00018
Cu6 -0.00035 -0.00047 0.00090
Cu7 0.00101 -0.00072 0.00053
Cu8 -0.00051 0.00048 -0.00034
Cu9 -0.00004 -0.00015 -0.00009
Cu10 -0.00025 0.00006 -0.00026
Cu11 0.00027 0.00003 0.00032
Cu12 -0.00001 0.00052 0.00009
Ga1 -0.00031 -0.00012 -0.00042
Ga2 0.00151 -0.00134 -0.00119
Ga3 0.00029 -0.00087 0.00014
Ga4 -0.00023 -0.00070 0.00094
Ga5 0.00057 0.00008 -0.00034
Ga6 -0.00014 0.00082 -0.00019
Ga7 0.00014 0.00073 0.00071
Ga8 -0.00074 0.00171 -0.00121
Ga9 -0.00041 0.00013 -0.00048
In1 -0.00033 -0.00032 0.00027
In2 -0.00015 0.00010 0.00128
In3 -0.00098 0.00009 0.00104
In4 0.00022 -0.00009 -0.00090
In5 0.00057 0.00036 -0.00027
In6 -0.00004 -0.00022 0.00028
In7 0.00015 0.00002 0.00033
In8 -0.00081 -0.00023 -0.00017
In9 -0.00042 0.00109 0.00140

C7 moved by 0.00187 0.00097 -0.01485; energy -182412.419934
Li1 0.00097 -0.00053 -0.00075
Li2 0.00087 -0.00059 0.00124
Li3 -0.00008 0.00956 -0.03358
Li4 0.00008 0.00476 -0.00063
Li5 -0.00083 -0.00054 -0.00087
Li6 -0.00143 -0.00327 0.00075
Li7 0.00880 -0.00793 -0.01563
Li8 -0.00156 0.00098 -0.00315
Li9 -0.00514 -0.00299 -0.00505
C1 -0.00053 -0.00014 -0.00102
C2 -0.00006 0.00097 -0.00169
C3 -0.00154 0.00123 0.00191
C4 0.00014 -0.00006 -0.00038
C5 -0.00101 -0.00105 0.00038
C6 -0.00052 -0.00025 0.00108
C7 -0.57189 0.18115 0.77299
C8 0.57364 -0.18494 -0.71005
C9 0.00269 -0.00069 -0.00177
C10 -0.00041 0.00076 -0.00242
C11 0.00137 0.00289 0.00088
C12 -0.00176 0.00205 -0.00001
Na1 0.00030 0.00021 0.00140
Na2 0.00085 0.00024 0.00219
Na3 0.00041 -0.00041 -0.00026
Na4 -0.00066 -0.00162 -0.00006
Na5 0.00021 -0.00054 0.00052
Na6 0.00055 0.00016 0.00010
Na7 -0.00033 0.00022 0.00060
Na8 -0.00094 0.00105 -0.00222
Na9 0.00016 -0.00030 0.00123
Cu1 -0.00048 -0.00021 0.00014
Cu2 -0.00009 -0.00022 -0.00076
Cu3 0.00032 -0.00012 -0.00066
Cu4 -0.00044 0.00011 -0.00005
Cu5 0.00085 0.00056 0.00012
Cu6 -0.00026 -0.00094 -0.00034
Cu7 0.00112 -0.00038 -0.00034
Cu8 -0.00045 0.00049 -0.00049
Cu9 -0.00007 -0.00011 0.00019
Cu10 -0.00014 -0.00006 -0.00076
Cu11 0.00033 -0.00015 0.00014
Cu12 -0.00068 0.00049 0.00133
Ga1 -0.00022 0.00016 -0.00049
Ga2 0.00152 -0.00047 -0.00058
Ga3 0.00003 -0.00079 -0.00032
Ga4 -0.00049 -0.00038 0.00120
Ga5 0.00030 0.00003 -0.00014
Ga6 -0.00007 0.00069 -0.00091
Ga7 0.00012 0.00083 0.00035
Ga8 -0.00046 0.00205 -0.00187
Ga9 -0.00038 0.00016 0.00015
In1 -0.00009 -0.00026 0.00018
In2 -0.00060 -0.00027 0.00070
In3 -0.00157 -0.00089 0.00052
In4 0.00026 -0.00020 -0.00174
In5 0.00063 0.00006 0.00014
In6 0.00034 -0.00037 -0.00003
In7 -0.00016 0.00011 0.00025
In8 -0.00067 -0.00022 -0.00075
In9 -0.00085 -0.00010 -0.00094

C8 moved by 0.01500 0.00000 -0.00003; energy -182412.422303
Li1 0.00123 -0.00035 -0.00003
Li2 0.00085 0.00008 0.00053
Li3 0.00113 -0.00223 0.00281
Li4 0.01322 -0.00626 -0.00406
Li5 -0.00099 -0.00071 -0.00019
Li6 0.01276 0.00201 -0.00106
Li7 -0.00367 0.00271 -0.00082
Li8 0.00191 -0.00055 0.00262
Li9 0.00893 0.00600 0.00323
C1 -0.00037 -0.00051 -0.00113
C2 -0.00106 -0.00204 0.00011
C3 -0.00025 -0.00020 0.00206
C4 0.00015 -0.00022 -0.00192
C5 -0.00266 0.00312 0.00261
C6 0.00030 -0.00029 0.00111
C7 0.46784 -0.15043 -0.57371
C8 -0.51761 0.14709 0.57521
C9 0.00559 -0.00170 -0.00546
C10 0.00546 -0.00061 0.00126
C11 0.00410 0.00313 0.00168
C12 0.00178 0.00182 -0.00109
Na1 0.00030 0.00021 0.00058
Na2 0.00107 0.00015 -0.00284
Na3 0.00030 -0.00059 -0.00007
Na4 -0.00069 -0.00101 0.00008
Na5 -0.00004 -0.00055 -0.00011
Na6 0.00055 0.00014 -0.00070
Na7 -0.00035 0.00043 0.00021
Na8 0.00100 0.00283 0.00051
Na9 0.00024 -0.00036 0.00062
Cu1 -0.00028 -0.00020 -0.00002
Cu2 -0.00031 0.00002 -0.00056
Cu3 0.00049 -0.00018 0.00017
Cu4 -0.00046 0.00005 -0.00012
Cu5 0.00093 0.00045 -0.00010
Cu6 -0.00029 -0.00080 0.00038
Cu7 0.00118 -0.00048 0.00013
Cu8 -0.00044 0.00046 -0.00045
Cu9 -0.00009 -0.00009 -0.00003
Cu10 -0.00009 -0.00007 -0.00047
Cu11 0.00024 -0.00004 0.00013
Cu12 -0.00025 0.00052 0.00105
Ga1 -0.00015 0.00003 -0.00056
Ga2 0.00158 -0.00094 -0.00089
Ga3 0.00019 -0.00079 -0.00008
Ga4 -0.00039 -0.00060 0.00112
Ga5 0.00039 0.00019 -0.00023
Ga6 -0.00016 0.00076 -0.00048
Ga7 0.00006 0.00070 0.00059
Ga8 -0.00055 0.00205 -0.00142
Ga9 -0.00035 -0.00001 -0.00010
In1 -0.00024 -0.00031 0.00020
In2 -0.00038 -0.00017 0.00069
In3 -0.00177 -0.00207 -0.00037
In4 0.00022 -0.00008 -0.00137
In5 0.00063 0.00039 -0.00026
In6 0.00014 -0.00036 0.00005
In7 0.00002 -0.00001 0.00025
In8 -0.00070 -0.00019 -0.00066
In9 -0.00018 0.00063 0.00139

C8 moved by -0.01500 0.00000 0.00003; energy -182412.422336
Li1 0.00088 0.00000 -0.00111
Li2 0.00175 -0.00013 0.00246
Li3 -0.00242 0.00191 -0.00108
Li4 -0.01142 0.00574 0.00189
Li5 -0.00087 0.00019 -0.00153
Li6 -0.01357 -0.00200 0.00090
Li7 0.00080 0.00111 0.00255
Li8 -0.00117 -0.00019 -0.00177
Li9 -0.01003 -0.00592 -0.00223
C1 0.00006 -0.00115 0.00104
C2 0.00010 0.00110 -0.00044
C3 -0.00280 0.00376 -0.00045
C4 0.00003 -0.00021 -0.00027
C5 0.00079 -0.00281 0.00014
C6 -0.00107 -0.00037 0.00200
C7 -0.45615 0.14106 0.53927
C8 0.50891 -0.14100 -0.54393
C9 -0.00419 0.00327 0.00690
C10 -0.00383 0.00052 -0.00112
C11 -0.00139 -0.00397 -0.00221
C12 -0.00077 0.00028 -0.00051
Na1 0.00023 0.00024 0.00037
Na2 -0.00033 -0.00014 0.00169
Na3 0.00025 -0.00010 0.00155
Na4 -0.00074 -0.00145 0.00138
Na5 0.00043 0.00035 -0.00111
Na6 0.00058 0.00014 -0.00070
Na7 -0.00026 -0.00058 -0.00065
Na8 -0.00193 -0.00178 -0.00161
Na9 0.00001 -0.00031 -0.00070
Cu1 -0.00039 -0.00020 -0.00008
Cu2 -0.00007 0.00021 0.00003
Cu3 0.00025 -0.00008 -0.00042
Cu4 -0.00034 0.00011 0.00019
Cu5 0.00081 0.00070 0.00038
Cu6 -0.00032 -0.00061 0.00019
Cu7 0.00096 -0.00062 0.00007
Cu8 -0.00052 0.00051 -0.00037
Cu9 -0.00002 -0.00017 0.00013
Cu10 -0.00030 0.00007 -0.00055
Cu11 0.00036 -0.00008 0.00032
Cu12 -0.00043 0.00049 0.00038
Ga1 -0.00038 0.00001 -0.00035
Ga2 0.00146 -0.00086 -0.00088
Ga3 0.00013 -0.00087 -0.00010
Ga4 -0.00033 -0.00048 0.00101
Ga5 0.00048 -0.00007 -0.00025
Ga6 -0.00005 0.00076 -0.00062
Ga7 0.00021 0.00086 0.00047
Ga8 -0.00064 0.00173 -0.00166
Ga9 -0.00044 0.00029 -0.00024
In1 -0.00018 -0.00027 0.00026
In2 -0.00037 0.00000 0.00129
In3 -0.00082 0.00121 0.00190
In4 0.00027 -0.00021 -0.00128
In5 0.00056 0.00002 0.00013
In6 0.00015 -0.00023 0.00020
In7 -0.00003 0.00015 0.00033
In8 -0.00078 -0.00025 -0.00026
In9 -0.00109 0.00035 -0.00092

C8 moved by -0.00302 0.01469 0.00002; energy -182412.424896
Li1 0.00136 -0.00225 -0.00082
Li2 0.00186 0.00012 0.00256
Li3 -0.00311 0.00083 -0.00055
Li4 -0.00433 0.01061 0.00554
Li5 -0.00133 -0.00223 -0.00144
Li6 -0.00410 0.00398 -0.00154
Li7 -0.00292 0.00175 0.00218
Li8 -0.00012 0.00369 -0.00274
Li9 0.00132 0.00450 0.00105
C1 0.00035 0.00226 -0.00178
C2 -0.00074 0.00374 -0.00322
C3 -0.00344 0.00385 -0.00094
C4 -0.00024 0.00141 -0.00086
C5 -0.00241 0.00469 0.00685
C6 0.00121 0.00151 0.00179
C7 -0.23178 0.07916 0.28743
C8 0.24554 -0.12417 -0.29776
C9 -0.00177 -0.00022 0.00435
C10 -0.00028 -0.00154 -0.00067
C11 0.00430 0.00108 0.00125
C12 0.00033 0.00223 -0.00086
Na1 0.00028 0.00020 0.00111
Na2 0.00061 0.00445 0.00034
Na3 0.00064 -0.00105 0.00115
Na4 -0.00100 -0.00229 0.00165
Na5 0.00015 -0.00066 -0.00035
Na6 0.00055 0.00012 -0.00156
Na7 -0.00003 -0.00119 -0.00129
Na8 0.00143 0.00457 0.00083
Na9 0.00009 -0.00016 -0.00039
Cu1 -0.00038 -0.00022 -0.00007
Cu2 -0.00019 0.00011 -0.00030
Cu3 0.00030 -0.00016 -0.00011
Cu4 -0.00035 0.00010 0.00004
Cu5 0.00084 0.00056 0.00019
Cu6 -0.00036 -0.00063 0.00027
Cu7 0.00100 -0.00058 0.00016
Cu8 -0.00054 0.00048 -0.00034
Cu9 -0.00007 -0.00007 0.00010
Cu10 -0.00019 0.00008 -0.00061
Cu11 0.00033 -0.00006 0.00021
Cu12 -0.00047 0.00049 0.00079
Ga1 -0.00022 0.00011 -0.00049
Ga2 0.00152 -0.00094 -0.00078
Ga3 0.00019 -0.00089 -0.00004
Ga4 -0.00040 -0.00055 0.00113
Ga5 0.00044 0.00014 -0.00025
Ga6 -0.00014 0.00073 -0.00060
Ga7 0.00012 0.00089 0.00055
Ga8 -0.00045 0.00202 -0.00228
Ga9 -0.00038 0.00022 -0.00038
In1 -0.00030 -0.00037 0.00027
In2 -0.00047 -0.00011 0.00093
In3 -0.00130 -0.00017 0.00113
In4 0.00026 -0.00014 -0.00133
In5 0.00048 0.00016 0.00001
In6 0.00015 -0.00027 0.00021
In7 -0.00003 0.00012 0.00027
In8 -0.00076 -0.00039 -0.00027
In9 -0.00102 0.00033 0.00028

C8 moved by 0.00302 -0.01469 -0.00002; energy -182412.424976
Li1 0.00073 0.00191 -0.00033
Li2 0.00074 -0.00017 0.00043
Li3 0.00186 -0.00104 0.00227
Li4 0.00554 -0.01045 -0.00741
Li5 -0.00052 0.00173 -0.00029
Li6 0.00401 -0.00377 0.00093
Li7 0.00006 0.00204 -0.00039
Li8 0.00105 -0.00467 0.00363
Li9 -0.00250 -0.00423 0.00016
C1 -0.00070 -0.00398 0.00176
C2 -0.00020 -0.00476 0.00299
C3 0.00037 -0.00030 0.00254
C4 0.00041 -0.00185 -0.00131
C5 0.00057 -0.00446 -0.00408
C6 -0.00199 -0.00219 0.00132
C7 0.23240 -0.07142 -0.28937
C8 -0.24347 0.11245 0.29636
C9 0.00330 0.00167 -0.00307
C10 0.00179 0.00160 0.00072
C11 -0.00166 -0.00188 -0.00178
C12 0.00071 -0.00015 -0.00074
Na1 0.00026 0.00025 -0.00017
Na2 0.00009 -0.00450 -0.00134
Na3 -0.00009 0.00037 0.00033
Na4 -0.00042 -0.00017 -0.00019
Na5 0.00024 0.00044 -0.00087
Na6 0.00058 0.00015 0.00017
Na7 -0.00057 0.00109 0.00085
Na8 -0.00233 -0.00354 -0.00202
Na9 0.00017 -0.00051 0.00035
Cu1 -0.00029 -0.00018 -0.00003
Cu2 -0.00019 0.00013 -0.00023
Cu3 0.00044 -0.00010 -0.00014
Cu4 -0.00045 0.00005 0.00002
Cu5 0.00090 0.00059 0.00009
Cu6 -0.00026 -0.00078 0.00031
Cu7 0.00114 -0.00052 0.00005
Cu8 -0.00042 0.00048 -0.00048
Cu9 -0.00004 -0.00019 0.00000
Cu10 -0.00019 -0.00008 -0.00041
Cu11 0.00027 -0.00005 0.00024
Cu12 -0.00021 0.00053 0.00064
Ga1 -0.00031 -0.00006 -0.00042
Ga2 0.00152 -0.00087 -0.00100
Ga3 0.00013 -0.00077 -0.00014
Ga4 -0.00032 -0.00053 0.00100
Ga5 0.00042 -0.00002 -0.00022
Ga6 -0.00007 0.00079 -0.00050
Ga7 0.00015 0.00066 0.00051
Ga8 -0.00075 0.00176 -0.00082
Ga9 -0.00041 0.00006 0.00004
In1 -0.00012 -0.00021 0.00019
In2 -0.00027 -0.00005 0.00104
In3 -0.00128 -0.00070 0.00038
In4 0.00023 -0.00015 -0.00132
In5 0.00072 0.00025 -0.00014
In6 0.00014 -0.00033 0.00004
In7 0.00002 0.00002 0.00031
In8 -0.00073 -0.00005 -0.00067
In9 -0.00023 0.00066 0.00020

C8 moved by -0.00187 -0.00097 0.01485; energy -182412.420042
Li1 0.00084 0.00013 0.00045
Li2 0.00128 0.00016 0.00169
Li3 -0.00123 0.00025 -0.00123
Li4 -0.00322 0.00634 0.00933
Li5 -0.00054 0.00000 0.00028
Li6 -0.00683 -0.00500 0.01261
Li7 0.00002 -0.00119 -0.00051
Li8 0.00248 -0.00292 0.00754
Li9 0.00079 0.00167 0.00542
C1 -0.00097 -0.00373 0.00182
C2 0.00002 -0.00382 0.00159
C3 -0.00070 0.00088 0.00072
C4 -0.00008 -0.00005 -0.00278
C5 -0.00242 0.00328 0.00260
C6 0.00057 0.00005 0.00162
C7 -0.57407 0.18753 0.70884
C8 0.58350 -0.19031 -0.75671
C9 -0.00355 0.00613 0.00314
C10 0.00342 -0.00394 0.00230
C11 0.00133 0.00149 -0.00229
C12 -0.00035 0.00127 -0.00194
Na1 0.00022 0.00025 -0.00076
Na2 0.00013 -0.00005 0.00378
Na3 0.00029 -0.00045 0.00130
Na4 -0.00071 -0.00129 0.00131
Na5 0.00024 0.00061 -0.00172
Na6 0.00054 0.00008 -0.00172
Na7 -0.00028 -0.00048 -0.00098
Na8 0.00064 0.00152 0.00268
Na9 0.00019 -0.00038 -0.00181
Cu1 -0.00029 -0.00022 -0.00005
Cu2 -0.00005 0.00027 0.00028
Cu3 0.00029 -0.00005 0.00004
Cu4 -0.00032 0.00016 0.00025
Cu5 0.00085 0.00064 0.00032
Cu6 -0.00031 -0.00062 0.00022
Cu7 0.00094 -0.00059 0.00009
Cu8 -0.00053 0.00049 -0.00026
Cu9 -0.00002 -0.00009 -0.00007
Cu10 -0.00023 -0.00005 -0.00046
Cu11 0.00038 -0.00001 0.00052
Cu12 -0.00049 0.00056 0.00081
Ga1 -0.00028 0.00000 -0.00030
Ga2 0.00148 -0.00102 -0.00083
Ga3 0.00025 -0.00083 0.00015
Ga4 -0.00037 -0.00056 0.00115
Ga5 0.00047 0.00005 -0.00037
Ga6 -0.00008 0.00069 -0.00051
Ga7 0.00015 0.00079 0.00072
Ga8 -0.00068 0.00164 -0.00144
Ga9 -0.00035 0.00027 -0.00035
In1 -0.00033 -0.00038 0.00030
In2 -0.00033 -0.00016 0.00122
In3 -0.00092 0.00037 0.00138
In4 0.00018 -0.00012 -0.00089
In5 0.00056 0.00021 0.00005
In6 0.00009 -0.00023 0.00034
In7 0.00001 0.00007 0.00045
In8 -0.00074 -0.00021 0.00001
In9 -0.00086 0.00089 0.00068

C8 moved by 0.00187 0.00097 -0.01485; energy -182412.419836
Li1 0.00126 -0.00049 -0.00161
Li2 0.00132 -0.00021 0.00133
Li3 -0.00002 -0.00054 0.00306
Li4 0.00502 -0.00715 -0.01193
Li5 -0.00132 -0.00052 -0.00203
Li6 0.00620 0.00522 -0.01308
Li7 -0.00285 0.00506 0.00234
Li8 -0.00174 0.00221 -0.00698
Li9 -0.00191 -0.00131 -0.00402
C1 0.00063 0.00203 -0.00189
C2 -0.00096 0.00291 -0.00195
C3 -0.00240 0.00276 0.00087
C4 0.00026 -0.00039 0.00061
C5 0.00059 -0.00304 0.00011
C6 -0.00135 -0.00070 0.00149
C7 0.62565 -0.20667 -0.75171
C8 -0.63197 0.20602 0.79634
C9 0.00489 -0.00454 -0.00173
C10 -0.00194 0.00390 -0.00225
C11 0.00139 -0.00236 0.00177
C12 0.00137 0.00081 0.00037
Na1 0.00032 0.00020 0.00172
Na2 0.00063 0.00014 -0.00410
Na3 0.00026 -0.00024 0.00019
Na4 -0.00072 -0.00117 0.00015
Na5 0.00015 -0.00081 0.00051
Na6 0.00059 0.00019 0.00034
Na7 -0.00033 0.00033 0.00054
Na8 -0.00176 -0.00070 -0.00394
Na9 0.00007 -0.00028 0.00175
Cu1 -0.00038 -0.00018 -0.00005
Cu2 -0.00033 -0.00004 -0.00081
Cu3 0.00044 -0.00020 -0.00030
Cu4 -0.00048 -0.00001 -0.00019
Cu5 0.00089 0.00051 -0.00003
Cu6 -0.00031 -0.00079 0.00035
Cu7 0.00121 -0.00052 0.00011
Cu8 -0.00042 0.00048 -0.00057
Cu9 -0.00009 -0.00017 0.00017
Cu10 -0.00016 0.00005 -0.00056
Cu11 0.00022 -0.00011 -0.00007
Cu12 -0.00020 0.00045 0.00062
Ga1 -0.00025 0.00004 -0.00061
Ga2 0.00155 -0.00079 -0.00095
Ga3 0.00007 -0.00084 -0.00032
Ga4 -0.00035 -0.00053 0.00099
Ga5 0.00040 0.00007 -0.00011
Ga6 -0.00013 0.00082 -0.00059
Ga7 0.00012 0.00076 0.00033
Ga8 -0.00052 0.00214 -0.00165
Ga9 -0.00044 0.00001 0.00001
In1 -0.00008 -0.00020 0.00016
In2 -0.00041 0.00000 0.00076
In3 -0.00166 -0.00123 0.00013
In4 0.00030 -0.00017 -0.00176
In5 0.00064 0.00020 -0.00019
In6 0.00020 -0.00036 -0.00009
In7 -0.00002 0.00006 0.00013
In8 -0.00075 -0.00024 -0.00094
In9 -0.00040 0.00009 -0.00023

C9 moved by 0.01500 0.00000 -0.00003; energy -182412.421985
Li1 0.00104 -0.00056 -0.00027
Li2 0.00130 -0.00010 0.00146
Li3 -0.00065 -0.00016 0.00112
Li4 0.01755 0.00323 -0.00693
Li5 -0.00089 -0.00013 -0.00069
Li6 0.00906 -0.00207 -0.00413
Li7 -0.00165 0.00213 0.00086
Li8 -0.00329 -0.00048 -0.00252
Li9 -0.00030 0.00051 0.00108
C1 0.00017 -0.00436 -0.00046
C2 0.00113 0.00088 0.00015
C3 -0.00198 0.00145 0.00090
C4 -0.00078 -0.00107 0.00038
C5 0.00368 0.00390 -0.00071
C6 0.00284 0.00018 0.00226
C7 0.00284 -0.00070 -0.00231
C8 0.00536 -0.00307 -0.00457
C9 -0.55710 -0.57092 -0.03192
C10 0.52253 0.57112 0.04415
C11 0.00094 0.00025 0.00064
C12 0.00032 0.00104 -0.00036
Na1 0.00020 0.00039 0.00026
Na2 -0.00663 0.00135 -0.00152
Na3 0.00030 -0.00031 0.00058
Na4 -0.00068 -0.00132 0.00066
Na5 0.00108 -0.00270 0.00093
Na6 0.00028 0.00008 -0.00091
Na7 0.00198 0.00326 0.00084
Na8 0.00054 -0.00118 0.00067
Na9 0.00118 -0.00089 0.00232
Cu1 -0.00033 -0.00022 -0.00011
Cu2 -0.00019 0.00009 -0.00026
Cu3 0.00043 -0.00015 -0.00019
Cu4 -0.00043 0.00008 -0.00003
Cu5 0.00089 0.00056 0.00018
Cu6 -0.00032 -0.00071 0.00029
Cu7 0.00107 -0.00056 0.00011
Cu8 -0.00038 0.00051 -0.00035
Cu9 -0.00007 -0.00013 -0.00004
Cu10 -0.00018 0.00001 -0.00045
Cu11 0.00029 -0.00010 0.00033
Cu12 -0.00036 0.00049 0.00066
Ga1 -0.00023 0.00004 -0.00057
Ga2 0.00154 -0.00088 -0.00092
Ga3 0.00023 -0.00079 0.00002
Ga4 -0.00033 -0.00058 0.00098
Ga5 0.00049 0.00004 -0.00023
Ga6 -0.00016 0.00079 -0.00061
Ga7 -0.00002 0.00058 0.00034
Ga8 -0.00058 0.00191 -0.00155
Ga9 -0.00043 0.00012 -0.00010
In1 -0.00010 -0.00019 0.00003
In2 -0.00037 -0.00006 0.00098
In3 -0.00134 -0.00051 0.00087
In4 0.00023 -0.00007 -0.00147
In5 0.00065 0.00020 -0.00007
In6 0.00018 -0.00032 0.00008
In7 -0.00001 -0.00002 0.00043
In8 0.00006 -0.00040 -0.00044
In9 -0.00060 0.00048 0.00012

C9 moved by -0.01500 0.00000 0.00003; energy -182412.421883
Li1 0.00107 0.00021 -0.00086
Li2 0.00130 0.00006 0.00151
Li3 -0.00059 -0.00013 0.00058
Li4 -0.01510 -0.00379 0.00389
Li5 -0.00098 -0.00038 -0.00103
Li6 -0.00923 0.00238 0.00342
Li7 -0.00120 0.00171 0.00089
Li8 0.00399 -0.00030 0.00322
Li9 -0.00078 -0.00019 0.00023
C1 -0.00047 0.00266 0.00039
C2 -0.00207 -0.00179 -0.00050
C3 -0.00108 0.00209 0.00073
C4 0.00096 0.00062 -0.00258
C5 -0.00555 -0.00356 0.00340
C6 -0.00367 -0.00081 0.00084
C7 -0.00129 0.00010 0.00132
C8 -0.00443 0.00010 0.00293
C9 0.57415 0.61107 0.03723
C10 -0.53729 -0.61004 -0.04690
C11 0.00177 -0.00103 -0.00117
C12 0.00070 0.00106 -0.00126
Na1 0.00034 0.00005 0.00068
Na2 0.00754 -0.00133 0.00050
Na3 0.00025 -0.00037 0.00089
Na4 -0.00075 -0.00113 0.00079
Na5 -0.00067 0.00250 -0.00216
Na6 0.00086 0.00018 -0.00050
Na7 -0.00272 -0.00345 -0.00129
Na8 -0.00166 0.00221 -0.00193
Na9 -0.00096 0.00024 -0.00251
Cu1 -0.00034 -0.00018 0.00001
Cu2 -0.00019 0.00015 -0.00027
Cu3 0.00031 -0.00011 -0.00006
Cu4 -0.00037 0.00008 0.00009
Cu5 0.00086 0.00059 0.00011
Cu6 -0.00030 -0.00070 0.00029
Cu7 0.00107 -0.00055 0.00009
Cu8 -0.00058 0.00046 -0.00047
Cu9 -0.00004 -0.00013 0.00014
Cu10 -0.00021 -0.00001 -0.00056
Cu11 0.00031 -0.00002 0.00012
Cu12 -0.00032 0.00053 0.00076
Ga1 -0.00030 0.00000 -0.00035
Ga2 0.00149 -0.00093 -0.00086
Ga3 0.00010 -0.00088 -0.00020
Ga4 -0.00039 -0.00050 0.00115
Ga5 0.00038 0.00008 -0.00025
Ga6 -0.00005 0.00072 -0.00049
Ga7 0.00029 0.00097 0.00072
Ga8 -0.00062 0.00187 -0.00153
Ga9 -0.00036 0.00016 -0.00024
In1 -0.00032 -0.00039 0.00042
In2 -0.00037 -0.00011 0.00100
In3 -0.00124 -0.00038 0.00064
In4 0.00026 -0.00022 -0.00118
In5 0.00055 0.00021 -0.00007
In6 0.00011 -0.00027 0.00017
In7 0.00000 0.00016 0.00015
In8 -0.00155 -0.00005 -0.00050
In9 -0.00066 0.00050 0.00037

C9 moved by -0.00302 0.01469 0.00002; energy -182412.422771
Li1 0.00104 -0.00196 -0.00055
Li2 0.00140 0.00026 0.00205
Li3 -0.00057 -0.00001 0.00033
Li4 0.00326 0.01328 -0.00729
Li5 -0.00095 -0.00211 -0.00096
Li6 -0.00367 0.00308 0.00066
Li7 -0.00121 0.00176 0.00040
Li8 0.00076 -0.00337 -0.00251
Li9 -0.00093 -0.00013 -0.00002
C1 -0.00048 0.00273 -0.00038
C2 -0.00025 0.00253 0.00013
C3 -0.00100 0.00290 -0.00074
C4 0.00090 0.00350 -0.00518
C5 0.00119 -0.00009 0.00077
C6 -0.00297 0.00307 0.00175
C7 0.00025 -0.00008 0.00130
C8 -0.00291 -0.00258 0.00476
C9 -0.44975 -0.55699 -0.03154
C10 0.45503 0.51606 0.03789
C11 0.00173 0.00064 0.00054
C12 0.00009 0.00194 -0.00080
Na1 0.00031 -0.00008 0.00098
Na2 0.00337 0.00304 0.00168
Na3 0.00069 -0.00091 0.00109
Na4 -0.00118 -0.00159 0.00119
Na5 0.00039 -0.00244 -0.00018
Na6 0.00081 -0.00008 -0.00170
Na7 -0.00008 0.00926 0.00049
Na8 -0.00276 0.00632 -0.00396
Na9 -0.00052 0.00080 0.00110
Cu1 -0.00032 -0.00016 0.00006
Cu2 -0.00016 0.00015 -0.00015
Cu3 0.00037 -0.00013 -0.00009
Cu4 -0.00038 0.00009 0.00005
Cu5 0.00087 0.00057 0.00019
Cu6 -0.00029 -0.00064 0.00029
Cu7 0.00108 -0.00055 0.00011
Cu8 -0.00053 0.00045 -0.00050
Cu9 -0.00008 -0.00010 0.00011
Cu10 -0.00023 0.00004 -0.00058
Cu11 0.00030 -0.00006 0.00028
Cu12 -0.00034 0.00053 0.00075
Ga1 -0.00040 -0.00004 -0.00039
Ga2 0.00148 -0.00095 -0.00079
Ga3 0.00008 -0.00096 -0.00015
Ga4 -0.00041 -0.00047 0.00123
Ga5 0.00039 0.00008 -0.00028
Ga6 0.00003 0.00070 -0.00040
Ga7 0.00029 0.00124 0.00098
Ga8 -0.00064 0.00188 -0.00175
Ga9 -0.00036 0.00014 -0.00027
In1 -0.00017 -0.00027 0.00031
In2 -0.00036 -0.00007 0.00097
In3 -0.00121 -0.00041 0.00068
In4 0.00026 0.00001 -0.00150
In5 0.00054 0.00024 -0.00011
In6 0.00005 -0.00019 0.00016
In7 0.00002 0.00015 0.00000
In8 -0.00120 -0.00050 -0.00091
In9 -0.00066 0.00048 0.00038

C9 moved by 0.00302 -0.01469 -0.00002; energy -182412.422708
Li1 0.00106 0.00164 -0.00059
Li2 0.00120 -0.00030 0.00092
Li3 -0.00067 -0.00028 0.00140
Li4 -0.00109 -0.01445 0.00464
Li5 -0.00091 0.00162 -0.00076
Li6 0.00388 -0.00283 -0.00148
Li7 -0.00166 0.00210 0.00136
Li8 -0.00019 0.00271 0.00319
Li9 -0.00014 0.00047 0.00135
C1 0.00018 -0.00450 0.00028
C2 -0.00067 -0.00347 -0.00046
C3 -0.00207 0.00062 0.00235
C4 -0.00071 -0.00394 0.00299
C5 -0.00311 0.00032 0.00196
C6 0.00216 -0.00375 0.00135
C7 0.00132 -0.00055 -0.00235
C8 0.00392 -0.00033 -0.00651
C9 0.47950 0.57008 0.03573
C10 -0.48227 -0.52805 -0.03989
C11 0.00095 -0.00144 -0.00105
C12 0.00094 0.00016 -0.00077
Na1 0.00022 0.00053 -0.00004
Na2 -0.00278 -0.00311 -0.00278
Na3 -0.00015 0.00024 0.00037
Na4 -0.00024 -0.00086 0.00024
Na5 0.00003 0.00225 -0.00101
Na6 0.00032 0.00035 0.00032
Na7 -0.00047 -0.00836 -0.00064
Na8 0.00150 -0.00540 0.00259
Na9 0.00079 -0.00149 -0.00126
Cu1 -0.00035 -0.00025 -0.00016
Cu2 -0.00022 0.00008 -0.00038
Cu3 0.00037 -0.00012 -0.00016
Cu4 -0.00042 0.00006 0.00001
Cu5 0.00088 0.00058 0.00009
Cu6 -0.00033 -0.00077 0.00030
Cu7 0.00106 -0.00055 0.00009
Cu8 -0.00043 0.00052 -0.00033
Cu9 -0.00003 -0.00016 -0.00001
Cu10 -0.00015 -0.00003 -0.00044
Cu11 0.00030 -0.00006 0.00018
Cu12 -0.00034 0.00048 0.00068
Ga1 -0.00013 0.00008 -0.00053
Ga2 0.00156 -0.00086 -0.00098
Ga3 0.00024 -0.00070 -0.00003
Ga4 -0.00031 -0.00062 0.00090
Ga5 0.00048 0.00004 -0.00020
Ga6 -0.00025 0.00082 -0.00070
Ga7 -0.00003 0.00030 0.00007
Ga8 -0.00056 0.00191 -0.00133
Ga9 -0.00043 0.00014 -0.00007
In1 -0.00024 -0.00031 0.00015
In2 -0.00039 -0.00009 0.00101
In3 -0.00138 -0.00048 0.00083
In4 0.00023 -0.00029 -0.00115
In5 0.00066 0.00018 -0.00002
In6 0.00024 -0.00041 0.00009
In7 -0.00002 -0.00002 0.00058
In8 -0.00028 0.00006 -0.00002
In9 -0.00059 0.00050 0.00009

C9 moved by -0.00187 -0.00097 0.01485; energy -182412.425781
Li1 0.00157 0.00027 -0.00016
Li2 0.00116 -0.00024 0.00022
Li3 -0.00053 -0.00007 -0.00011
Li4 -0.00333 -0.00422 0.00685
Li5 -0.00138 0.00031 -0.00037
Li6 -0.00339 0.00044 0.00424
Li7 -0.00130 0.00167 -0.00002
Li8 0.00217 0.00042 0.00142
Li9 -0.00061 -0.00048 -0.00072
C1 0.00017 -0.00149 -0.00132
C2 -0.00002 0.00018 -0.00038
C3 -0.00182 -0.00214 0.00359
C4 -0.00016 -0.00303 0.00212
C5 -0.00110 0.00012 -0.00194
C6 -0.00073 -0.00061 0.00081
C7 0.00056 0.00018 0.00217
C8 -0.00605 0.00130 0.00120
C9 0.07051 0.07366 -0.03987
C10 -0.05889 -0.06696 -0.00715
C11 0.00175 0.00073 0.00060
C12 0.00026 0.00059 -0.00072
Na1 0.00022 0.00020 0.00091
Na2 -0.00060 0.00090 0.00293
Na3 -0.00015 0.00007 -0.00030
Na4 -0.00019 -0.00081 -0.00036
Na5 0.00079 -0.00048 -0.00024
Na6 0.00067 -0.00019 -0.00040
Na7 -0.00016 -0.00014 0.00517
Na8 0.00045 -0.00184 0.00363
Na9 0.00094 -0.00023 0.01425
Cu1 -0.00029 -0.00006 0.00016
Cu2 -0.00010 0.00017 0.00006
Cu3 0.00041 -0.00013 0.00005
Cu4 -0.00037 0.00007 0.00014
Cu5 0.00088 0.00048 0.00016
Cu6 -0.00030 -0.00063 0.00043
Cu7 0.00104 -0.00057 0.00010
Cu8 -0.00045 0.00048 -0.00016
Cu9 -0.00007 -0.00009 -0.00006
Cu10 -0.00016 -0.00002 -0.00024
Cu11 0.00037 -0.00001 0.00033
Cu12 -0.00039 0.00054 0.00095
Ga1 -0.00042 0.00002 -0.00004
Ga2 0.00161 -0.00084 -0.00092
Ga3 0.00024 -0.00083 0.00007
Ga4 -0.00036 -0.00044 0.00111
Ga5 0.00052 0.00010 -0.00029
Ga6 0.00013 0.00060 -0.00026
Ga7 -0.00008 0.00208 0.00102
Ga8 -0.00057 0.00182 -0.00093
Ga9 -0.00038 0.00020 -0.00031
In1 -0.00024 -0.00026 0.00018
In2 -0.00033 -0.00007 0.00121
In3 -0.00118 -0.00052 0.00109
In4 0.00020 -0.00021 -0.00123
In5 0.00052 0.00017 0.00012
In6 0.00001 -0.00028 0.00011
In7 0.00012 0.00007 0.00025
In8 -0.00046 -0.00060 0.00013
In9 -0.00073 0.00068 0.00069

C9 moved by 0.00187 0.00097 -0.01485; energy -182412.425746
Li1 0.00053 -0.00060 -0.00102
Li2 0.00144 0.00019 0.00276
Li3 -0.00070 -0.00022 0.00182
Li4 0.00591 0.00362 -0.01005
Li5 -0.00048 -0.00080 -0.00139
Li6 0.00338 -0.00011 -0.00497
Li7 -0.00156 0.00218 0.00177
Li8 -0.00148 -0.00111 -0.00083
Li9 -0.00047 0.00082 0.00204
C1 -0.00048 -0.00020 0.00120
C2 -0.00091 -0.00105 0.00007
C3 -0.00123 0.00576 -0.00199
C4 0.00034 0.00260 -0.00428
C5 -0.00089 0.00005 0.00472
C6 -0.00008 -0.00012 0.00227
C7 0.00095 -0.00079 -0.00319
C8 0.00707 -0.00427 -0.00274
C9 -0.07877 -0.08225 0.04274
C10 0.06953 0.07695 0.00558
C11 0.00097 -0.00157 -0.00113
C12 0.00075 0.00151 -0.00084
Na1 0.00032 0.00025 0.00007
Na2 0.00131 -0.00092 -0.00391
Na3 0.00070 -0.00074 0.00177
Na4 -0.00124 -0.00164 0.00179
Na5 -0.00037 0.00027 -0.00092
Na6 0.00047 0.00045 -0.00096
Na7 -0.00050 0.00006 -0.00551
Na8 -0.00173 0.00287 -0.00503
Na9 -0.00072 -0.00058 -0.01320
Cu1 -0.00038 -0.00034 -0.00025
Cu2 -0.00028 0.00007 -0.00059
Cu3 0.00033 -0.00012 -0.00029
Cu4 -0.00043 0.00009 -0.00007
Cu5 0.00086 0.00067 0.00012
Cu6 -0.00032 -0.00078 0.00015
Cu7 0.00110 -0.00053 0.00011
Cu8 -0.00051 0.00049 -0.00066
Cu9 -0.00004 -0.00017 0.00016
Cu10 -0.00023 0.00002 -0.00077
Cu11 0.00023 -0.00011 0.00012
Cu12 -0.00029 0.00048 0.00048
Ga1 -0.00011 0.00002 -0.00087
Ga2 0.00143 -0.00097 -0.00086
Ga3 0.00008 -0.00084 -0.00025
Ga4 -0.00036 -0.00065 0.00102
Ga5 0.00035 0.00002 -0.00019
Ga6 -0.00034 0.00091 -0.00083
Ga7 0.00033 -0.00051 0.00004
Ga8 -0.00063 0.00196 -0.00214
Ga9 -0.00041 0.00008 -0.00003
In1 -0.00018 -0.00032 0.00027
In2 -0.00042 -0.00009 0.00076
In3 -0.00141 -0.00036 0.00042
In4 0.00029 -0.00008 -0.00142
In5 0.00067 0.00024 -0.00025
In6 0.00028 -0.00031 0.00014
In7 -0.00012 0.00007 0.00033
In8 -0.00102 0.00015 -0.00106
In9 -0.00053 0.00030 -0.00021

C10 moved by 0.01500 0.00000 -0.00003; energy -182412.421798
Li1 0.00100 -0.00045 -0.00100
Li2 0.00134 0.00012 0.00157
Li3 -0.00053 0.00000 0.00035
Li4 -0.00229 0.00026 0.00116
Li5 -0.00127 0.00003 -0.00110
Li6 0.00549 -0.00491 -0.00375
Li7 -0.00103 0.00137 0.00077
Li8 0.01585 0.00419 0.00636
Li9 -0.00118 -0.00035 0.00089
C1 0.00352 -0.00507 0.00065
C2 0.00249 0.00651 0.00055
C3 -0.00161 0.00212 0.00068
C4 0.00020 0.00046 -0.00247
C5 0.00164 -0.00173 0.00099
C6 0.00007 -0.00049 0.00182
C7 0.00231 0.00016 0.00089
C8 0.00511 -0.00156 0.00249
C9 0.53867 0.60786 0.04259
C10 -0.58632 -0.60627 -0.04364
C11 0.00182 -0.00227 -0.00324
C12 0.00001 0.00126 -0.00117
Na1 0.00013 0.00012 0.00051
Na2 0.00822 -0.00050 -0.00171
Na3 0.00017 -0.00028 0.00106
Na4 -0.00069 -0.00112 0.00096
Na5 0.00227 0.00272 -0.00238
Na6 0.00047 0.00031 -0.00058
Na7 0.00024 -0.00305 -0.00129
Na8 0.00335 -0.00041 0.00173
Na9 0.00104 -0.00006 -0.00234
Cu1 -0.00031 -0.00012 0.00002
Cu2 -0.00020 0.00012 -0.00023
Cu3 0.00040 -0.00008 -0.00015
Cu4 -0.00039 0.00005 0.00010
Cu5 0.00079 0.00058 0.00016
Cu6 -0.00030 -0.00065 0.00029
Cu7 0.00107 -0.00056 0.00009
Cu8 -0.00039 0.00041 -0.00046
Cu9 -0.00007 -0.00009 0.00016
Cu10 -0.00019 0.00000 -0.00052
Cu11 0.00027 -0.00005 0.00029
Cu12 -0.00031 0.00054 0.00071
Ga1 -0.00029 0.00002 -0.00032
Ga2 0.00153 -0.00096 -0.00090
Ga3 0.00009 -0.00077 -0.00028
Ga4 -0.00034 -0.00048 0.00117
Ga5 0.00049 0.00007 -0.00028
Ga6 -0.00007 0.00065 -0.00050
Ga7 0.00006 0.00098 0.00069
Ga8 -0.00066 0.00185 -0.00148
Ga9 -0.00042 0.00011 -0.00013
In1 -0.00006 -0.00022 0.00011
In2 -0.00039 -0.00009 0.00098
In3 -0.00131 -0.00034 0.00069
In4 0.00020 -0.00018 -0.00124
In5 0.00062 0.00025 -0.00016
In6 0.00016 -0.00029 -0.00009
In7 0.00004 0.00013 0.00048
In8 0.00005 -0.00036 -0.00083
In9 -0.00055 0.00050 0.00028

C10 moved by -0.01500 0.00000 0.00003; energy -182412.421866
Li1 0.00110 0.00011 -0.00014
Li2 0.00126 -0.00016 0.00140
Li3 -0.00071 -0.00029 0.00135
Li4 0.00418 -0.00125 -0.00359
Li5 -0.00059 -0.00053 -0.00061
Li6 -0.00522 0.00507 0.00286
Li7 -0.00183 0.00247 0.00098
Li8 -0.01545 -0.00537 -0.00617
Li9 0.00010 0.00067 0.00044
C1 -0.00376 0.00327 -0.00071
C2 -0.00335 -0.00740 -0.00090
C3 -0.00145 0.00143 0.00093
C4 -0.00002 -0.00089 0.00026
C5 -0.00347 0.00198 0.00172
C6 -0.00088 -0.00017 0.00128
C7 -0.00073 -0.00078 -0.00191
C8 -0.00419 -0.00136 -0.00408
C9 -0.52113 -0.56757 -0.03837
C10 0.57228 0.56813 0.04171
C11 0.00088 0.00146 0.00268
C12 0.00100 0.00084 -0.00042
Na1 0.00040 0.00033 0.00043
Na2 -0.00855 0.00070 0.00093
Na3 0.00038 -0.00040 0.00041
Na4 -0.00074 -0.00133 0.00048
Na5 -0.00175 -0.00287 0.00114
Na6 0.00066 -0.00004 -0.00082
Na7 -0.00087 0.00292 0.00085
Na8 -0.00437 0.00142 -0.00292
Na9 -0.00079 -0.00062 0.00220
Cu1 -0.00036 -0.00028 -0.00012
Cu2 -0.00018 0.00011 -0.00031
Cu3 0.00033 -0.00018 -0.00010
Cu4 -0.00041 0.00010 -0.00003
Cu5 0.00096 0.00057 0.00013
Cu6 -0.00032 -0.00076 0.00029
Cu7 0.00107 -0.00054 0.00011
Cu8 -0.00056 0.00056 -0.00037
Cu9 -0.00004 -0.00017 -0.00006
Cu10 -0.00020 0.00000 -0.00050
Cu11 0.00033 -0.00007 0.00016
Cu12 -0.00037 0.00047 0.00071
Ga1 -0.00024 0.00002 -0.00059
Ga2 0.00151 -0.00085 -0.00088
Ga3 0.00023 -0.00090 0.00010
Ga4 -0.00038 -0.00060 0.00096
Ga5 0.00038 0.00005 -0.00020
Ga6 -0.00014 0.00086 -0.00060
Ga7 0.00021 0.00057 0.00037
Ga8 -0.00054 0.00193 -0.00160
Ga9 -0.00038 0.00017 -0.00021
In1 -0.00036 -0.00036 0.00035
In2 -0.00035 -0.00007 0.00099
In3 -0.00128 -0.00055 0.00082
In4 0.00028 -0.00010 -0.00141
In5 0.00057 0.00017 0.00002
In6 0.00013 -0.00030 0.00034
In7 -0.00005 0.00000 0.00010
In8 -0.00153 -0.00009 -0.00012
In9 -0.00070 0.00048 0.00020

C10 moved by -0.00302 0.01469 0.00002; energy -182412.422677
Li1 0.00122 -0.00233 -0.00078
Li2 0.00132 -0.00004 0.00170
Li3 -0.00069 -0.00023 0.00140
Li4 0.00052 -0.00336 0.00271
Li5 -0.00078 -0.00237 -0.00148
Li6 -0.00702 0.01117 0.00498
Li7 -0.00206 0.00275 0.00039
Li8 0.00213 0.01638 0.00489
Li9 0.00040 0.00108 0.00023
C1 -0.00190 0.00432 -0.00253
C2 0.00007 0.00161 0.00215
C3 -0.00148 0.00263 0.00070
C4 0.00005 0.00105 -0.00169
C5 -0.00022 0.00354 0.00079
C6 -0.00070 0.00242 0.00186
C7 -0.00005 -0.00144 -0.00169
C8 -0.00105 -0.00316 -0.00556
C9 0.48662 0.52944 0.03723
C10 -0.47193 -0.57389 -0.04506
C11 0.00030 0.00170 0.00379
C12 0.00082 0.00236 0.00126
Na1 0.00048 0.00000 0.00168
Na2 -0.00249 0.00246 -0.00189
Na3 0.00075 -0.00086 0.00033
Na4 -0.00112 -0.00176 0.00052
Na5 -0.00026 0.00591 -0.00034
Na6 0.00060 -0.00021 -0.00110
Na7 -0.00015 -0.00276 -0.00058
Na8 -0.00188 0.00127 -0.00062
Na9 0.00003 0.00130 -0.00252
Cu1 -0.00034 -0.00020 0.00005
Cu2 -0.00019 0.00010 -0.00024
Cu3 0.00037 -0.00016 -0.00019
Cu4 -0.00040 0.00006 0.00005
Cu5 0.00092 0.00052 0.00010
Cu6 -0.00030 -0.00068 0.00026
Cu7 0.00110 -0.00054 0.00011
Cu8 -0.00052 0.00053 -0.00032
Cu9 -0.00008 -0.00014 0.00003
Cu10 -0.00017 0.00003 -0.00052
Cu11 0.00033 -0.00001 0.00003
Cu12 -0.00036 0.00049 0.00079
Ga1 -0.00031 0.00000 -0.00041
Ga2 0.00155 -0.00086 -0.00089
Ga3 0.00006 -0.00078 0.00000
Ga4 -0.00035 -0.00055 0.00103
Ga5 0.00045 0.00011 -0.00019
Ga6 0.00001 0.00063 -0.00058
Ga7 0.00009 0.00115 0.00067
Ga8 -0.00053 0.00192 -0.00161
Ga9 -0.00035 0.00019 -0.00022
In1 -0.00021 -0.00034 0.00046
In2 -0.00038 -0.00007 0.00093
In3 -0.00125 -0.00061 0.00081
In4 0.00025 0.00003 -0.00161
In5 0.00054 0.00017 -0.00001
In6 0.00015 -0.00023 0.00018
In7 -0.00005 0.00006 0.00023
In8 -0.00081 -0.00032 0.00007
In9 -0.00074 0.00047 0.00018

C10 moved by 0.00302 -0.01469 -0.00002; energy -182412.422713
Li1 0.00089 0.00196 -0.00036
Li2 0.00129 -0.00001 0.00128
Li3 -0.00054 -0.00006 0.00032
Li4 0.00148 0.00227 -0.00511
Li5 -0.00109 0.00185 -0.00025
Li6 0.00743 -0.01063 -0.00586
Li7 -0.00081 0.00110 0.00136
Li8 -0.00183 -0.01722 -0.00458
Li9 -0.00146 -0.00074 0.00108
C1 0.00162 -0.00606 0.00245
C2 -0.00099 -0.00244 -0.00250
C3 -0.00158 0.00092 0.00092
C4 0.00013 -0.00149 -0.00049
C5 -0.00165 -0.00320 0.00192
C6 -0.00008 -0.00306 0.00125
C7 0.00159 0.00081 0.00066
C8 0.00195 0.00015 0.00387
C9 -0.45629 -0.51583 -0.03390
C10 0.44446 0.56266 0.04385
C11 0.00240 -0.00248 -0.00430
C12 0.00018 -0.00027 -0.00286
Na1 0.00006 0.00044 -0.00072
Na2 0.00306 -0.00238 0.00082
Na3 -0.00020 0.00017 0.00114
Na4 -0.00031 -0.00070 0.00092
Na5 0.00067 -0.00695 -0.00056
Na6 0.00053 0.00047 -0.00029
Na7 -0.00048 0.00263 0.00016
Na8 0.00072 -0.00025 -0.00066
Na9 0.00021 -0.00196 0.00240
Cu1 -0.00033 -0.00021 -0.00015
Cu2 -0.00019 0.00013 -0.00030
Cu3 0.00037 -0.00010 -0.00006
Cu4 -0.00040 0.00009 0.00001
Cu5 0.00083 0.00063 0.00018
Cu6 -0.00031 -0.00073 0.00033
Cu7 0.00104 -0.00056 0.00010
Cu8 -0.00044 0.00044 -0.00051
Cu9 -0.00003 -0.00012 0.00006
Cu10 -0.00022 -0.00003 -0.00050
Cu11 0.00027 -0.00010 0.00042
Cu12 -0.00033 0.00052 0.00064
Ga1 -0.00022 0.00004 -0.00051
Ga2 0.00149 -0.00095 -0.00089
Ga3 0.00026 -0.00088 -0.00017
Ga4 -0.00037 -0.00054 0.00110
Ga5 0.00042 0.00001 -0.00029
Ga6 -0.00022 0.00089 -0.00052
Ga7 0.00017 0.00040 0.00038
Ga8 -0.00067 0.00186 -0.00147
Ga9 -0.00044 0.00009 -0.00012
In1 -0.00021 -0.00024 0.00000
In2 -0.00037 -0.00009 0.00105
In3 -0.00134 -0.00028 0.00070
In4 0.00023 -0.00031 -0.00105
In5 0.00066 0.00024 -0.00013
In6 0.00014 -0.00036 0.00007
In7 0.00004 0.00007 0.00035
In8 -0.00067 -0.00013 -0.00099
In9 -0.00052 0.00051 0.00030

C10 moved by -0.00187 -0.00097 0.01485; energy -182412.425843
Li1 0.00061 -0.00030 0.00019
Li2 0.00131 0.00000 0.00089
Li3 -0.00054 0.00009 -0.00034
Li4 -0.00027 -0.00036 0.00019
Li5 -0.00035 -0.00041 0.00014
Li6 -0.00405 0.00359 0.00678
Li7 -0.00153 0.00180 -0.00107
Li8 0.00039 0.00131 0.00890
Li9 -0.00052 -0.00025 -0.00095
C1 -0.00034 -0.00142 -0.00121
C2 -0.00160 -0.00294 -0.00373
C3 -0.00173 0.00084 0.00133
C4 -0.00003 0.00006 -0.00115
C5 -0.00131 -0.00010 0.00095
C6 -0.00059 -0.00070 0.00068
C7 0.00472 -0.00059 0.00236
C8 0.00113 -0.00183 0.00146
C9 -0.06328 -0.07141 -0.00407
C10 0.07335 0.07020 -0.03294
C11 -0.00039 0.00390 0.00357
C12 0.00084 0.00207 0.00039
Na1 0.00016 0.00045 0.00040
Na2 -0.00230 -0.00090 0.00353
Na3 0.00063 -0.00066 -0.00017
Na4 -0.00099 -0.00145 -0.00006
Na5 -0.00089 -0.00155 0.00375
Na6 0.00061 0.00011 -0.00038
Na7 -0.00064 0.00119 -0.00018
Na8 0.00071 0.00045 0.00201
Na9 -0.00008 -0.00136 0.00544
Cu1 -0.00034 -0.00025 -0.00026
Cu2 -0.00008 0.00021 -0.00020
Cu3 0.00029 -0.00017 0.00023
Cu4 -0.00036 0.00012 0.00015
Cu5 0.00093 0.00059 0.00007
Cu6 -0.00032 -0.00077 0.00044
Cu7 0.00104 -0.00054 0.00016
Cu8 -0.00063 0.00056 -0.00019
Cu9 0.00000 -0.00013 -0.00013
Cu10 -0.00020 -0.00005 -0.00038
Cu11 0.00040 -0.00008 0.00025
Cu12 -0.00040 0.00051 0.00080
Ga1 -0.00028 0.00001 -0.00031
Ga2 0.00154 -0.00084 -0.00087
Ga3 0.00052 -0.00094 0.00016
Ga4 -0.00038 -0.00058 0.00101
Ga5 0.00038 0.00009 -0.00025
Ga6 -0.00021 0.00093 -0.00043
Ga7 0.00022 0.00067 0.00047
Ga8 -0.00054 0.00183 -0.00122
Ga9 -0.00040 0.00019 -0.00029
In1 -0.00071 -0.00050 0.00028
In2 -0.00037 -0.00017 0.00118
In3 -0.00113 -0.00045 0.00109
In4 0.00027 -0.00066 -0.00056
In5 0.00048 0.00013 0.00019
In6 0.00007 -0.00042 0.00042
In7 0.00004 -0.00002 0.00015
In8 -0.00206 0.00024 0.00046
In9 -0.00079 0.00065 0.00087

C10 moved by 0.00187 0.00097 -0.01485; energy -182412.425840
Li1 0.00150 -0.00007 -0.00137
Li2 0.00129 -0.00005 0.00208
Li3 -0.00070 -0.00037 0.00205
Li4 0.00218 -0.00072 -0.00271
Li5 -0.00152 -0.00012 -0.00190
Li6 0.00428 -0.00319 -0.00755
Li7 -0.00133 0.00206 0.00282
Li8 0.00006 -0.00225 -0.00873
Li9 -0.00056 0.00059 0.00226
C1 0.00005 -0.00026 0.00107
C2 0.00073 0.00219 0.00344
C3 -0.00132 0.00275 0.00030
C4 0.00022 -0.00050 -0.00102
C5 -0.00056 0.00034 0.00179
C6 -0.00021 0.00003 0.00241
C7 -0.00325 -0.00002 -0.00339
C8 -0.00015 -0.00115 -0.00303
C9 0.05552 0.06303 0.00682
C10 -0.06284 -0.06009 0.03197
C11 0.00316 -0.00476 -0.00410
C12 0.00013 0.00001 -0.00195
Na1 0.00037 0.00000 0.00059
Na2 0.00285 0.00097 -0.00452
Na3 -0.00008 -0.00002 0.00163
Na4 -0.00043 -0.00100 0.00149
Na5 0.00132 0.00118 -0.00482
Na6 0.00053 0.00016 -0.00099
Na7 0.00001 -0.00129 -0.00021
Na8 -0.00185 0.00065 -0.00335
Na9 0.00045 0.00078 -0.00504
Cu1 -0.00034 -0.00016 0.00015
Cu2 -0.00030 0.00003 -0.00034
Cu3 0.00045 -0.00008 -0.00047
Cu4 -0.00044 0.00003 -0.00009
Cu5 0.00081 0.00056 0.00021
Cu6 -0.00030 -0.00065 0.00014
Cu7 0.00110 -0.00056 0.00005
Cu8 -0.00033 0.00041 -0.00064
Cu9 -0.00011 -0.00013 0.00022
Cu10 -0.00018 0.00006 -0.00064
Cu11 0.00021 -0.00004 0.00020
Cu12 -0.00028 0.00050 0.00063
Ga1 -0.00025 0.00003 -0.00060
Ga2 0.00150 -0.00096 -0.00091
Ga3 -0.00019 -0.00073 -0.00034
Ga4 -0.00034 -0.00051 0.00112
Ga5 0.00049 0.00003 -0.00023
Ga6 0.00000 0.00058 -0.00066
Ga7 0.00004 0.00089 0.00058
Ga8 -0.00066 0.00195 -0.00185
Ga9 -0.00040 0.00009 -0.00005
In1 0.00029 -0.00008 0.00017
In2 -0.00037 0.00000 0.00080
In3 -0.00145 -0.00043 0.00042
In4 0.00022 0.00036 -0.00208
In5 0.00071 0.00028 -0.00032
In6 0.00022 -0.00017 -0.00017
In7 -0.00004 0.00015 0.00043
In8 0.00056 -0.00067 -0.00139
In9 -0.00046 0.00033 -0.00039

C11 moved by 0.01500 0.00000 -0.00003; energy -182412.420986
Li1 -0.00191 0.00037 0.00205
Li2 0.00133 0.00003 0.00214
Li3 -0.00065 -0.00039 0.00161
Li4 0.00101 -0.00084 -0.00175
Li5 0.00329 -0.00128 0.00036
Li6 0.00965 0.00281 0.00438
Li7 0.00406 -0.00154 0.00514
Li8 -0.00036 -0.00036 0.00070
Li9 0.02061 0.00860 -0.00605
C1 0.00186 -0.00111 0.00414
C2 0.00100 -0.00066 0.00076
C3 -0.00105 0.00170 0.00026
C4 0.00288 -0.00269 -0.00004
C5 -0.00121 -0.00013 0.00132
C6 -0.00072 0.00068 0.00043
C7 0.00301 -0.00088 -0.00029
C8 0.00321 0.00212 -0.00024
C9 0.00026 0.00108 0.00108
C10 0.00122 -0.00097 -0.00173
C11 -0.68853 -0.54383 0.02864
C12 0.63833 0.54265 -0.03432
Na1 0.00027 0.00025 -0.00016
Na2 0.00006 -0.00044 -0.00112
Na3 0.00490 -0.00443 -0.00273
Na4 -0.00211 -0.00193 -0.00049
Na5 0.00067 -0.00017 -0.00125
Na6 0.00055 0.00023 -0.00076
Na7 -0.00033 0.00041 -0.00071
Na8 -0.00058 0.00039 -0.00091
Na9 0.00021 -0.00044 -0.00015
Cu1 -0.00032 -0.00022 -0.00019
Cu2 -0.00025 0.00011 -0.00008
Cu3 0.00033 -0.00018 -0.00002
Cu4 -0.00040 0.00015 0.00017
Cu5 0.00091 0.00050 0.00012
Cu6 -0.00019 -0.00073 0.00017
Cu7 0.00104 -0.00048 0.00021
Cu8 -0.00055 0.00042 -0.00027
Cu9 -0.00002 -0.00004 0.00006
Cu10 -0.00024 -0.00001 -0.00064
Cu11 0.00032 0.00000 0.00023
Cu12 -0.00011 0.00051 0.00076
Ga1 -0.00011 0.00005 -0.00044
Ga2 0.00155 -0.00100 -0.00060
Ga3 0.00041 -0.00082 -0.00002
Ga4 -0.00040 -0.00064 0.00103
Ga5 0.00054 0.00012 -0.00028
Ga6 -0.00019 0.00081 -0.00058
Ga7 0.00004 0.00068 0.00069
Ga8 -0.00067 0.00215 -0.00174
Ga9 -0.00018 0.00033 -0.00056
In1 -0.00045 -0.00035 0.00037
In2 -0.00048 0.00001 0.00115
In3 -0.00059 0.00030 -0.00039
In4 0.00026 -0.00015 -0.00131
In5 0.00044 0.00000 0.00009
In6 0.00005 -0.00028 0.00006
In7 0.00010 0.00003 0.00042
In8 -0.00092 -0.00013 -0.00042
In9 -0.00080 -0.00036 0.00172

C11 moved by -0.01500 0.00000 0.00003; energy -182412.420787
Li1 0.00408 -0.00079 -0.00321
Li2 0.00128 -0.00006 0.00085
Li3 -0.00058 0.00010 0.00013
Li4 0.00090 -0.00021 -0.00063
Li5 -0.00524 0.00060 -0.00202
Li6 -0.00979 -0.00196 -0.00469
Li7 -0.00692 0.00554 -0.00346
Li8 0.00103 -0.00026 0.00000
Li9 -0.02094 -0.00750 0.00672
C1 -0.00221 -0.00056 -0.00425
C2 -0.00194 -0.00028 -0.00108
C3 -0.00201 0.00186 0.00135
C4 -0.00271 0.00224 -0.00215
C5 -0.00063 0.00039 0.00144
C6 -0.00005 -0.00134 0.00272
C7 -0.00154 0.00033 -0.00078
C8 -0.00227 -0.00509 -0.00136
C9 0.00109 0.00047 0.00036
C10 0.00028 0.00100 0.00188
C11 0.72191 0.58722 -0.03181
C12 -0.66849 -0.58574 0.03569
Na1 0.00027 0.00020 0.00111
Na2 0.00059 0.00046 0.00004
Na3 -0.00444 0.00365 0.00418
Na4 0.00071 -0.00053 0.00198
Na5 -0.00028 -0.00003 0.00002
Na6 0.00058 0.00004 -0.00064
Na7 -0.00028 -0.00056 0.00026
Na8 -0.00048 0.00053 -0.00027
Na9 0.00004 -0.00023 0.00006
Cu1 -0.00035 -0.00019 0.00009
Cu2 -0.00013 0.00012 -0.00045
Cu3 0.00041 -0.00008 -0.00023
Cu4 -0.00040 0.00000 -0.00010
Cu5 0.00084 0.00065 0.00017
Cu6 -0.00042 -0.00068 0.00041
Cu7 0.00111 -0.00062 0.00000
Cu8 -0.00041 0.00055 -0.00056
Cu9 -0.00009 -0.00022 0.00004
Cu10 -0.00014 0.00001 -0.00038
Cu11 0.00028 -0.00012 0.00022
Cu12 -0.00057 0.00050 0.00068
Ga1 -0.00042 -0.00001 -0.00047
Ga2 0.00149 -0.00081 -0.00116
Ga3 -0.00009 -0.00084 -0.00016
Ga4 -0.00032 -0.00044 0.00110
Ga5 0.00033 0.00000 -0.00020
Ga6 -0.00001 0.00071 -0.00052
Ga7 0.00022 0.00088 0.00037
Ga8 -0.00053 0.00164 -0.00137
Ga9 -0.00060 -0.00005 0.00022
In1 0.00003 -0.00023 0.00009
In2 -0.00027 -0.00018 0.00083
In3 -0.00201 -0.00118 0.00191
In4 0.00023 -0.00014 -0.00134
In5 0.00076 0.00042 -0.00023
In6 0.00024 -0.00031 0.00019
In7 -0.00011 0.00010 0.00016
In8 -0.00057 -0.00032 -0.00050
In9 -0.00044 0.00133 -0.00124

C11 moved by -0.00302 0.01469 0.00002; energy -182412.423637
Li1 0.00163 -0.00249 0.00149
Li2 0.00124 -0.00016 0.00148
Li3 -0.00064 -0.00037 0.00198
Li4 0.00098 -0.00246 -0.00103
Li5 -0.00413 0.00245 -0.00165
Li6 0.00082 0.01139 0.00209
Li7 -0.00785 0.00935 -0.00446
Li8 0.00134 0.00538 0.00066
Li9 0.00462 0.01513 -0.00265
C1 -0.00099 -0.00203 -0.00201
C2 -0.00031 -0.00164 -0.00285
C3 -0.00165 0.00268 0.00067
C4 -0.00072 0.00282 -0.00215
C5 -0.00113 0.00104 0.00141
C6 -0.00006 0.00075 0.00075
C7 -0.00338 0.00226 -0.00422
C8 0.00338 -0.00003 0.00159
C9 0.00138 0.00189 0.00195
C10 -0.00115 0.00191 0.00455
C11 -0.40030 -0.42864 0.02994
C12 0.41143 0.37950 -0.02726
Na1 0.00021 0.00022 0.00079
Na2 0.00038 -0.00001 -0.00149
Na3 -0.00370 0.00510 0.00473
Na4 -0.00044 -0.00224 -0.00041
Na5 0.00025 0.00101 -0.00104
Na6 0.00056 0.00007 -0.00065
Na7 -0.00034 -0.00104 0.00010
Na8 -0.00045 -0.00156 -0.00059
Na9 0.00005 -0.00028 -0.00079
Cu1 -0.00041 -0.00016 0.00026
Cu2 -0.00017 0.00001 -0.00036
Cu3 0.00032 -0.00013 -0.00069
Cu4 -0.00042 0.00001 0.00007
Cu5 0.00089 0.00061 0.00002
Cu6 -0.00030 -0.00080 0.00031
Cu7 0.00121 -0.00068 0.00031
Cu8 -0.00048 0.00049 -0.00042
Cu9 0.00001 -0.00026 0.00023
Cu10 -0.00015 0.00015 -0.00044
Cu11 0.00040 -0.00014 0.00024
Cu12 -0.00050 0.00039 0.00149
Ga1 -0.00031 0.00010 -0.00029
Ga2 0.00154 -0.00075 -0.00082
Ga3 0.00014 -0.00080 -0.00011
Ga4 -0.00032 -0.00056 0.00096
Ga5 0.00040 0.00003 -0.00016
Ga6 -0.00007 0.00070 -0.00070
Ga7 0.00017 0.00089 0.00044
Ga8 -0.00054 0.00212 -0.00148
Ga9 -0.00046 0.00035 -0.00024
In1 -0.00022 -0.00033 0.00032
In2 -0.00042 -0.00036 0.00090
In3 -0.00151 -0.00115 0.00224
In4 0.00023 -0.00018 -0.00144
In5 0.00067 0.00028 -0.00001
In6 0.00020 -0.00026 0.00018
In7 -0.00008 0.00014 0.00026
In8 -0.00068 -0.00030 -0.00034
In9 -0.00015 0.00059 -0.00167

C11 moved by 0.00302 -0.01469 -0.00002; energy -182412.423655
Li1 0.00040 0.00218 -0.00259
Li2 0.00136 0.00013 0.00152
Li3 -0.00059 0.00008 -0.00026
Li4 0.00092 0.00143 -0.00137
Li5 0.00247 -0.00312 0.00007
Li6 -0.00072 -0.01069 -0.00233
Li7 0.00467 -0.00551 0.00595
Li8 -0.00088 -0.00610 0.00014
Li9 -0.00535 -0.01479 0.00375
C1 0.00069 0.00038 0.00195
C2 -0.00064 0.00073 0.00256
C3 -0.00140 0.00087 0.00094
C4 0.00095 -0.00335 0.00000
C5 -0.00070 -0.00079 0.00130
C6 -0.00074 -0.00142 0.00236
C7 0.00487 -0.00284 0.00314
C8 -0.00248 -0.00297 -0.00316
C9 -0.00004 -0.00033 -0.00050
C10 0.00268 -0.00193 -0.00451
C11 0.42192 0.42971 -0.03139
C12 -0.42971 -0.37889 0.02668
Na1 0.00033 0.00023 0.00015
Na2 0.00026 0.00002 0.00043
Na3 0.00447 -0.00608 -0.00355
Na4 -0.00101 -0.00020 0.00184
Na5 0.00015 -0.00121 -0.00019
Na6 0.00057 0.00020 -0.00075
Na7 -0.00027 0.00092 -0.00055
Na8 -0.00059 0.00247 -0.00059
Na9 0.00021 -0.00039 0.00072
Cu1 -0.00026 -0.00024 -0.00036
Cu2 -0.00021 0.00022 -0.00018
Cu3 0.00042 -0.00013 0.00044
Cu4 -0.00038 0.00014 -0.00001
Cu5 0.00085 0.00054 0.00026
Cu6 -0.00031 -0.00061 0.00027
Cu7 0.00093 -0.00042 -0.00010
Cu8 -0.00048 0.00047 -0.00040
Cu9 -0.00012 0.00000 -0.00014
Cu10 -0.00023 -0.00014 -0.00058
Cu11 0.00021 0.00003 0.00021
Cu12 -0.00018 0.00062 -0.00006
Ga1 -0.00021 -0.00005 -0.00062
Ga2 0.00150 -0.00107 -0.00095
Ga3 0.00019 -0.00086 -0.00007
Ga4 -0.00040 -0.00053 0.00118
Ga5 0.00048 0.00009 -0.00032
Ga6 -0.00014 0.00081 -0.00040
Ga7 0.00009 0.00066 0.00062
Ga8 -0.00066 0.00166 -0.00160
Ga9 -0.00033 -0.00007 -0.00011
In1 -0.00021 -0.00025 0.00014
In2 -0.00033 0.00020 0.00108
In3 -0.00105 0.00028 -0.00075
In4 0.00025 -0.00011 -0.00121
In5 0.00053 0.00013 -0.00012
In6 0.00009 -0.00034 0.00007
In7 0.00008 -0.00001 0.00032
In8 -0.00080 -0.00015 -0.00060
In9 -0.00111 0.00036 0.00219

C11 moved by -0.00187 -0.00097 0.01485; energy -182412.425525
Li1 -0.00083 -0.00109 0.00056
Li2 0.00132 -0.00012 0.00203
Li3 -0.00034 0.00016 0.00121
Li4 0.00067 -0.00105 -0.00063
Li5 0.00047 -0.00033 0.00404
Li6 0.00128 0.00100 0.00384
Li7 0.00336 -0.00275 0.00932
Li8 0.00171 0.00010 0.00341
Li9 -0.00793 -0.00497 0.01368
C1 0.00332 -0.00210 0.00682
C2 0.00066 -0.00106 0.00011
C3 -0.00183 0.00211 0.00005
C4 -0.00003 -0.00044 -0.00210
C5 -0.00099 0.00026 0.00141
C6 -0.00065 -0.00160 0.00243
C7 0.00060 -0.00127 -0.00153
C8 0.00174 -0.00019 -0.00272
C9 0.00160 0.00165 0.00162
C10 -0.00214 0.00353 0.00369
C11 0.15189 0.14001 -0.05684
C12 -0.14861 -0.13446 0.00707
Na1 0.00026 0.00034 -0.00092
Na2 0.00023 -0.00065 -0.00135
Na3 -0.00381 0.00418 0.00695
Na4 -0.00015 -0.00046 0.00230
Na5 0.00110 0.00072 -0.00402
Na6 0.00059 0.00012 -0.00147
Na7 -0.00045 0.00008 -0.00092
Na8 -0.00028 0.00015 0.00019
Na9 0.00012 -0.00040 -0.00129
Cu1 -0.00025 -0.00022 -0.00015
Cu2 -0.00010 0.00027 -0.00082
Cu3 0.00034 -0.00035 0.00062
Cu4 -0.00030 0.00019 0.00005
Cu5 0.00082 0.00057 0.00013
Cu6 -0.00034 -0.00078 0.00044
Cu7 0.00112 -0.00040 -0.00011
Cu8 -0.00048 0.00050 -0.00009
Cu9 -0.00012 0.00003 -0.00004
Cu10 -0.00017 -0.00004 -0.00046
Cu11 0.00027 -0.00007 0.00044
Cu12 -0.00050 0.00051 0.00026
Ga1 -0.00034 0.00001 -0.00056
Ga2 0.00170 -0.00093 -0.00061
Ga3 0.00007 -0.00080 0.00001
Ga4 -0.00040 -0.00054 0.00130
Ga5 0.00039 0.00016 -0.00033
Ga6 -0.00005 0.00075 -0.00044
Ga7 0.00019 0.00069 0.00090
Ga8 -0.00023 0.00181 -0.00173
Ga9 -0.00054 -0.00032 0.00007
In1 -0.00016 -0.00024 0.00003
In2 -0.00037 -0.00005 0.00089
In3 -0.00161 -0.00126 0.00092
In4 0.00020 -0.00007 -0.00065
In5 0.00036 0.00011 0.00013
In6 0.00017 -0.00046 0.00027
In7 -0.00010 -0.00006 0.00044
In8 -0.00077 -0.00022 -0.00043
In9 -0.00162 -0.00025 0.00258

C11 moved by 0.00187 0.00097 -0.01485; energy -182412.425520
Li1 0.00293 0.00076 -0.00160
Li2 0.00129 0.00009 0.00094
Li3 -0.00089 -0.00045 0.00049
Li4 0.00124 0.00001 -0.00173
Li5 -0.00223 -0.00035 -0.00558
Li6 -0.00129 -0.00028 -0.00397
Li7 -0.00665 0.00677 -0.00784
Li8 -0.00111 -0.00077 -0.00257
Li9 0.00747 0.00575 -0.01293
C1 -0.00356 0.00040 -0.00676
C2 -0.00160 0.00012 -0.00045
C3 -0.00122 0.00143 0.00157
C4 0.00023 0.00002 -0.00012
C5 -0.00085 0.00000 0.00128
C6 -0.00012 0.00088 0.00070
C7 0.00098 0.00064 0.00053
C8 -0.00095 -0.00286 0.00107
C9 -0.00022 -0.00009 -0.00021
C10 0.00358 -0.00345 -0.00360
C11 -0.15690 -0.14729 0.06181
C12 0.15691 0.14278 -0.01403
Na1 0.00028 0.00010 0.00185
Na2 0.00042 0.00065 0.00030
Na3 0.00449 -0.00520 -0.00567
Na4 -0.00126 -0.00198 -0.00090
Na5 -0.00069 -0.00091 0.00274
Na6 0.00054 0.00016 0.00008
Na7 -0.00016 -0.00021 0.00049
Na8 -0.00077 0.00078 -0.00135
Na9 0.00013 -0.00027 0.00121
Cu1 -0.00042 -0.00018 0.00005
Cu2 -0.00028 -0.00003 0.00030
Cu3 0.00040 0.00009 -0.00088
Cu4 -0.00050 -0.00003 0.00002
Cu5 0.00093 0.00059 0.00015
Cu6 -0.00028 -0.00063 0.00013
Cu7 0.00102 -0.00071 0.00032
Cu8 -0.00048 0.00047 -0.00073
Cu9 0.00001 -0.00029 0.00014
Cu10 -0.00021 0.00004 -0.00056
Cu11 0.00033 -0.00005 0.00001
Cu12 -0.00018 0.00050 0.00118
Ga1 -0.00019 0.00003 -0.00035
Ga2 0.00133 -0.00087 -0.00116
Ga3 0.00026 -0.00086 -0.00019
Ga4 -0.00032 -0.00055 0.00083
Ga5 0.00048 -0.00004 -0.00015
Ga6 -0.00016 0.00077 -0.00066
Ga7 0.00007 0.00087 0.00016
Ga8 -0.00097 0.00197 -0.00136
Ga9 -0.00024 0.00060 -0.00042
In1 -0.00026 -0.00034 0.00043
In2 -0.00038 -0.00011 0.00109
In3 -0.00097 0.00039 0.00059
In4 0.00029 -0.00022 -0.00200
In5 0.00084 0.00031 -0.00027
In6 0.00012 -0.00013 -0.00001
In7 0.00009 0.00020 0.00014
In8 -0.00071 -0.00022 -0.00049
In9 0.00036 0.00121 -0.00208

C12 moved by 0.01500 0.00000 -0.00003; energy -182412.420906
Li1 0.01472 0.00234 -0.00590
Li2 0.00120 -0.00012 0.00081
Li3 -0.00087 0.00021 0.00002
Li4 0.00100 -0.00034 -0.00063
Li5 -0.00023 -0.00185 -0.00053
Li6 -0.00191 -0.00010 -0.00340
Li7 0.00353 -0.00164 0.00368
Li8 0.00537 -0.00207 -0.00134
Li9 -0.00337 0.00067 0.00136
C1 0.00222 -0.00050 0.00051
C2 0.00062 -0.00156 -0.00567
C3 -0.00089 0.00177 0.00154
C4 0.00383 0.00167 -0.00228
C5 -0.00140 0.00033 0.00122
C6 -0.00011 -0.00193 0.00465
C7 0.00310 -0.00392 0.00186
C8 0.00175 -0.00141 -0.00149
C9 0.00047 0.00030 0.00042
C10 0.00027 0.00022 0.00034
C11 0.67037 0.58673 -0.03684
C12 -0.70776 -0.57990 0.04122
Na1 0.00025 0.00018 0.00105
Na2 0.00032 0.00062 0.00006
Na3 0.00232 -0.00217 -0.00169
Na4 0.00544 0.00169 0.00341
Na5 0.00086 -0.00039 0.00064
Na6 0.00058 0.00006 -0.00071
Na7 -0.00048 -0.00039 0.00024
Na8 -0.00068 0.00120 -0.00040
Na9 0.00008 -0.00026 0.00020
Cu1 -0.00036 -0.00018 -0.00007
Cu2 -0.00009 0.00006 -0.00008
Cu3 0.00043 -0.00002 -0.00017
Cu4 -0.00040 0.00002 -0.00003
Cu5 0.00084 0.00055 0.00015
Cu6 -0.00022 -0.00067 0.00062
Cu7 0.00107 -0.00070 -0.00003
Cu8 -0.00042 0.00058 -0.00062
Cu9 -0.00007 -0.00020 -0.00002
Cu10 -0.00015 -0.00005 -0.00045
Cu11 0.00031 -0.00011 0.00029
Cu12 -0.00043 0.00058 0.00025
Ga1 -0.00037 0.00000 -0.00049
Ga2 0.00164 -0.00093 -0.00111
Ga3 -0.00004 -0.00091 -0.00013
Ga4 -0.00029 -0.00048 0.00105
Ga5 0.00033 0.00002 -0.00018
Ga6 -0.00001 0.00077 -0.00050
Ga7 0.00022 0.00087 0.00044
Ga8 -0.00066 0.00150 -0.00165
Ga9 -0.00042 0.00005 0.00014
In1 -0.00001 -0.00027 0.00008
In2 -0.00031 -0.00014 0.00088
In3 -0.00147 -0.00098 0.00196
In4 0.00025 -0.00010 -0.00138
In5 0.00071 0.00036 -0.00015
In6 0.00024 -0.00030 0.00016
In7 -0.00009 0.00014 0.00014
In8 -0.00059 -0.00029 -0.00043
In9 -0.00022 0.00134 -0.00102

C12 moved by -0.01500 0.00000 0.00003; energy -182412.421054
Li1 -0.01295 -0.00315 0.00530
Li2 0.00141 0.00010 0.00219
Li3 -0.00037 -0.00050 0.00172
Li4 0.00091 -0.00069 -0.00176
Li5 -0.00166 0.00124 -0.00122
Li6 0.00174 0.00069 0.00274
Li7 -0.00622 0.00552 -0.00188
Li8 -0.00467 0.00162 0.00217
Li9 0.00226 -0.00030 -0.00001
C1 -0.00253 -0.00116 -0.00057
C2 -0.00153 0.00063 0.00532
C3 -0.00216 0.00178 0.00006
C4 -0.00362 -0.00216 0.00011
C5 -0.00045 -0.00009 0.00151
C6 -0.00067 0.00123 -0.00142
C7 -0.00158 0.00333 -0.00291
C8 -0.00080 -0.00154 -0.00009
C9 0.00085 0.00125 0.00103
C10 0.00125 -0.00023 -0.00027
C11 -0.63643 -0.54225 0.03333
C12 0.67768 0.53730 -0.04039
Na1 0.00028 0.00026 -0.00010
Na2 0.00033 -0.00060 -0.00114
Na3 -0.00172 0.00142 0.00314
Na4 -0.00688 -0.00434 -0.00212
Na5 -0.00045 0.00018 -0.00187
Na6 0.00055 0.00021 -0.00070
Na7 -0.00013 0.00025 -0.00070
Na8 -0.00037 -0.00026 -0.00078
Na9 0.00018 -0.00041 -0.00028
Cu1 -0.00031 -0.00023 -0.00003
Cu2 -0.00029 0.00017 -0.00045
Cu3 0.00031 -0.00024 -0.00009
Cu4 -0.00040 0.00014 0.00009
Cu5 0.00091 0.00060 0.00014
Cu6 -0.00039 -0.00075 -0.00004
Cu7 0.00108 -0.00040 0.00024
Cu8 -0.00054 0.00038 -0.00020
Cu9 -0.00004 -0.00006 0.00012
Cu10 -0.00023 0.00005 -0.00057
Cu11 0.00029 -0.00001 0.00016
Cu12 -0.00025 0.00042 0.00119
Ga1 -0.00016 0.00004 -0.00042
Ga2 0.00140 -0.00089 -0.00065
Ga3 0.00037 -0.00075 -0.00005
Ga4 -0.00043 -0.00061 0.00108
Ga5 0.00053 0.00010 -0.00029
Ga6 -0.00020 0.00074 -0.00060
Ga7 0.00005 0.00068 0.00062
Ga8 -0.00054 0.00228 -0.00147
Ga9 -0.00037 0.00024 -0.00049
In1 -0.00041 -0.00032 0.00038
In2 -0.00044 -0.00003 0.00109
In3 -0.00109 0.00009 -0.00045
In4 0.00024 -0.00019 -0.00127
In5 0.00049 0.00005 0.00002
In6 0.00005 -0.00029 0.00009
In7 0.00008 0.00000 0.00044
In8 -0.00090 -0.00015 -0.00049
In9 -0.00103 -0.00039 0.00150

C12 moved by -0.00302 0.01469 0.00002; energy -182412.423707
Li1 0.00261 0.01324 -0.00360
Li2 0.00114 -0.00048 0.00084
Li3 -0.00050 -0.00049 0.00143
Li4 0.00092 -0.00244 -0.00094
Li5 -0.00111 0.00473 -0.00129
Li6 0.00091 -0.00106 -0.00134
Li7 -0.00484 0.00708 -0.00133
Li8 -0.00491 0.00230 0.00203
Li9 0.00076 -0.00178 0.00221
C1 -0.00140 -0.00170 -0.00011
C2 -0.00201 -0.00138 0.00534
C3 -0.00155 0.00261 0.00041
C4 -0.00063 0.00166 -0.00132
C5 -0.00023 0.00153 -0.00079
C6 -0.00152 0.00182 -0.00424
C7 -0.00122 0.00323 -0.00203
C8 0.00096 -0.00015 -0.00025
C9 0.00070 0.00177 0.00037
C10 0.00107 0.00132 0.00111
C11 0.43121 0.37943 -0.02897
C12 -0.41571 -0.42157 0.02926
Na1 0.00031 0.00033 0.00012
Na2 0.00034 -0.00115 -0.00086
Na3 -0.00320 0.00500 0.00364
Na4 0.00054 0.00535 0.00202
Na5 -0.00045 0.00103 -0.00069
Na6 0.00057 0.00016 0.00017
Na7 -0.00023 -0.00009 0.00064
Na8 -0.00036 -0.00216 -0.00033
Na9 0.00011 -0.00043 -0.00013
Cu1 -0.00029 -0.00017 -0.00010
Cu2 -0.00031 0.00013 -0.00053
Cu3 0.00033 -0.00011 -0.00003
Cu4 -0.00047 0.00006 0.00001
Cu5 0.00081 0.00058 0.00012
Cu6 -0.00040 -0.00074 0.00022
Cu7 0.00099 -0.00045 0.00007
Cu8 -0.00040 0.00053 -0.00035
Cu9 -0.00005 -0.00017 0.00006
Cu10 -0.00022 0.00003 -0.00008
Cu11 0.00024 -0.00002 0.00013
Cu12 -0.00031 0.00054 0.00044
Ga1 -0.00027 -0.00007 -0.00048
Ga2 0.00145 -0.00043 -0.00097
Ga3 0.00017 -0.00074 -0.00007
Ga4 -0.00038 -0.00037 0.00099
Ga5 0.00057 -0.00003 -0.00032
Ga6 -0.00013 0.00073 -0.00039
Ga7 0.00006 0.00078 0.00041
Ga8 -0.00060 0.00235 0.00023
Ga9 -0.00047 0.00001 0.00004
In1 -0.00018 -0.00021 0.00024
In2 -0.00031 0.00006 0.00103
In3 -0.00167 -0.00022 -0.00027
In4 0.00026 -0.00022 -0.00134
In5 0.00053 0.00012 -0.00010
In6 0.00016 -0.00028 -0.00004
In7 -0.00003 -0.00003 0.00030
In8 -0.00071 -0.00003 -0.00068
In9 -0.00064 0.00070 0.00004

C12 moved by 0.00302 -0.01469 -0.00002; energy -182412.423681
Li1 -0.00079 -0.01361 0.00276
Li2 0.00147 0.00044 0.00214
Li3 -0.00074 0.00019 0.00030
Li4 0.00100 0.00138 -0.00146
Li5 -0.00051 -0.00521 -0.00033
Li6 -0.00099 0.00159 0.00077
Li7 0.00181 -0.00301 0.00287
Li8 0.00525 -0.00275 -0.00112
Li9 -0.00174 0.00207 -0.00090
C1 0.00107 0.00001 0.00003
C2 0.00105 0.00041 -0.00558
C3 -0.00150 0.00095 0.00120
C4 0.00089 -0.00211 -0.00086
C5 -0.00161 -0.00127 0.00353
C6 0.00073 -0.00243 0.00731
C7 0.00270 -0.00373 0.00097
C8 -0.00004 -0.00281 -0.00135
C9 0.00064 -0.00020 0.00105
C10 0.00046 -0.00131 -0.00104
C11 -0.40935 -0.37884 0.02743
C12 0.39797 0.42198 -0.02988
Na1 0.00023 0.00012 0.00082
Na2 0.00031 0.00115 -0.00021
Na3 0.00397 -0.00571 -0.00235
Na4 -0.00216 -0.00796 -0.00083
Na5 0.00084 -0.00121 -0.00053
Na6 0.00057 0.00011 -0.00156
Na7 -0.00038 -0.00005 -0.00108
Na8 -0.00070 0.00308 -0.00086
Na9 0.00014 -0.00024 0.00006
Cu1 -0.00038 -0.00023 0.00000
Cu2 -0.00008 0.00011 -0.00001
Cu3 0.00041 -0.00015 -0.00021
Cu4 -0.00033 0.00009 0.00006
Cu5 0.00093 0.00057 0.00017
Cu6 -0.00021 -0.00068 0.00036
Cu7 0.00115 -0.00066 0.00013
Cu8 -0.00055 0.00044 -0.00048
Cu9 -0.00006 -0.00009 0.00004
Cu10 -0.00016 -0.00002 -0.00094
Cu11 0.00036 -0.00009 0.00032
Cu12 -0.00036 0.00047 0.00098
Ga1 -0.00026 0.00011 -0.00044
Ga2 0.00159 -0.00138 -0.00080
Ga3 0.00015 -0.00093 -0.00011
Ga4 -0.00034 -0.00072 0.00114
Ga5 0.00030 0.00015 -0.00016
Ga6 -0.00008 0.00079 -0.00070
Ga7 0.00020 0.00078 0.00065
Ga8 -0.00060 0.00144 -0.00331
Ga9 -0.00032 0.00027 -0.00038
In1 -0.00024 -0.00037 0.00022
In2 -0.00043 -0.00022 0.00095
In3 -0.00092 -0.00067 0.00176
In4 0.00023 -0.00006 -0.00131
In5 0.00067 0.00030 -0.00003
In6 0.00014 -0.00032 0.00029
In7 0.00002 0.00016 0.00029
In8 -0.00078 -0.00041 -0.00025
In9 -0.00061 0.00027 0.00045

C12 moved by -0.00187 -0.00097 0.01485; energy -182412.425515
Li1 -0.00257 -0.00198 0.00875
Li2 0.00138 0.00015 0.00197
Li3 -0.00081 -0.00007 0.00137
Li4 0.00123 0.00004 -0.00055
Li5 -0.00114 -0.00110 0.00350
Li6 0.00042 0.00063 0.00323
Li7 0.00112 -0.00119 0.00750
Li8 -0.00215 -0.00073 0.00614
Li9 -0.00246 -0.00160 0.00052
C1 -0.00181 -0.00039 0.00148
C2 -0.00353 0.00223 0.00633
C3 -0.00126 0.00163 -0.00065
C4 -0.00051 -0.00070 -0.00260
C5 -0.00239 -0.00139 0.00248
C6 0.00280 -0.00527 0.00669
C7 0.00098 -0.00052 -0.00150
C8 -0.00004 -0.00170 -0.00195
C9 0.00114 0.00086 0.00088
C10 0.00042 0.00191 0.00118
C11 -0.15502 -0.14093 0.01307
C12 0.16733 0.14750 -0.05960
Na1 0.00027 0.00025 -0.00106
Na2 0.00045 -0.00015 -0.00130
Na3 -0.00206 0.00250 0.00546
Na4 -0.00041 -0.00059 0.00472
Na5 -0.00058 -0.00119 -0.00560
Na6 0.00058 0.00020 -0.00221
Na7 -0.00029 0.00068 -0.00136
Na8 -0.00068 0.00083 0.00049
Na9 0.00015 -0.00042 -0.00098
Cu1 -0.00029 -0.00019 -0.00018
Cu2 -0.00006 0.00010 -0.00030
Cu3 0.00030 -0.00020 -0.00001
Cu4 -0.00041 0.00007 0.00024
Cu5 0.00080 0.00053 -0.00007
Cu6 -0.00017 -0.00071 0.00071
Cu7 0.00113 -0.00054 0.00027
Cu8 -0.00050 0.00053 -0.00020
Cu9 -0.00001 -0.00004 0.00007
Cu10 -0.00016 0.00017 -0.00017
Cu11 0.00040 -0.00007 0.00045
Cu12 -0.00034 0.00063 0.00043
Ga1 -0.00016 0.00010 -0.00046
Ga2 0.00191 -0.00046 -0.00040
Ga3 0.00022 -0.00087 0.00014
Ga4 -0.00023 -0.00051 0.00117
Ga5 0.00043 0.00019 -0.00034
Ga6 -0.00018 0.00076 -0.00049
Ga7 0.00019 0.00063 0.00084
Ga8 -0.00047 0.00212 -0.00098
Ga9 -0.00038 0.00017 -0.00026
In1 -0.00034 -0.00040 0.00032
In2 -0.00049 -0.00034 0.00091
In3 -0.00109 -0.00091 0.00180
In4 0.00017 -0.00004 -0.00079
In5 0.00044 0.00023 0.00011
In6 0.00018 -0.00024 0.00022
In7 -0.00011 0.00006 0.00039
In8 -0.00066 -0.00030 -0.00012
In9 -0.00067 0.00006 0.00032

C12 moved by 0.00187 0.00097 -0.01485; energy -182412.425564
Li1 0.00411 0.00121 -0.00910
Li2 0.00122 -0.00020 0.00099
Li3 -0.00042 -0.00022 0.00033
Li4 0.00068 -0.00110 -0.00182
Li5 -0.00054 0.00056 -0.00509
Li6 -0.00060 -0.00011 -0.00377
Li7 -0.00413 0.00537 -0.00604
Li8 0.00273 0.00029 -0.00526
Li9 0.00140 0.00193 0.00072
C1 0.00153 -0.00131 -0.00152
C2 0.00252 -0.00314 -0.00663
C3 -0.00179 0.00191 0.00228
C4 0.00077 0.00034 0.00037
C5 0.00051 0.00165 0.00020
C6 -0.00352 0.00458 -0.00360
C7 0.00059 -0.00012 0.00052
C8 0.00095 -0.00127 0.00033
C9 0.00021 0.00070 0.00052
C10 0.00107 -0.00186 -0.00110
C11 0.15032 0.13386 -0.00821
C12 -0.15841 -0.13898 0.05232
Na1 0.00027 0.00020 0.00201
Na2 0.00020 0.00016 0.00025
Na3 0.00284 -0.00333 -0.00420
Na4 -0.00110 -0.00198 -0.00354
Na5 0.00097 0.00100 0.00436
Na6 0.00056 0.00008 0.00084
Na7 -0.00032 -0.00082 0.00095
Na8 -0.00037 0.00006 -0.00165
Na9 0.00010 -0.00025 0.00092
Cu1 -0.00038 -0.00021 0.00009
Cu2 -0.00033 0.00013 -0.00024
Cu3 0.00044 -0.00005 -0.00025
Cu4 -0.00040 0.00008 -0.00017
Cu5 0.00095 0.00062 0.00036
Cu6 -0.00045 -0.00070 -0.00014
Cu7 0.00101 -0.00056 -0.00006
Cu8 -0.00045 0.00044 -0.00063
Cu9 -0.00010 -0.00022 0.00003
Cu10 -0.00022 -0.00017 -0.00085
Cu11 0.00020 -0.00005 0.00000
Cu12 -0.00034 0.00038 0.00101
Ga1 -0.00037 -0.00006 -0.00045
Ga2 0.00112 -0.00135 -0.00138
Ga3 0.00010 -0.00079 -0.00032
Ga4 -0.00050 -0.00057 0.00096
Ga5 0.00044 -0.00008 -0.00014
Ga6 -0.00003 0.00075 -0.00060
Ga7 0.00008 0.00093 0.00021
Ga8 -0.00073 0.00165 -0.00210
Ga9 -0.00041 0.00011 -0.00008
In1 -0.00008 -0.00018 0.00014
In2 -0.00025 0.00018 0.00107
In3 -0.00150 0.00003 -0.00029
In4 0.00032 -0.00025 -0.00187
In5 0.00076 0.00019 -0.00025
In6 0.00011 -0.00035 0.00003
In7 0.00010 0.00007 0.00019
In8 -0.00083 -0.00014 -0.00081
In9 -0.00058 0.00093 0.00015

Na1 moved by 0.01500 0.00000 -0.00003; energy -182412.426051
Li1 0.00101 -0.00023 -0.00067
Li2 0.00129 -0.00003 0.00151
Li3 -0.00061 -0.00013 0.00089
Li4 0.00092 -0.00056 -0.00117
Li5 -0.00105 -0.00019 -0.00057
Li6 -0.00020 0.00024 -0.00004
Li7 -0.00142 0.00193 0.00089
Li8 0.00033 -0.00025 0.00034
Li9 -0.00054 0.00018 0.00067
C1 -0.00068 -0.00109 0.00220
C2 0.00186 -0.00077 0.00094
C3 -0.00152 0.00180 0.00078
C4 0.00012 -0.00021 -0.00113
C5 -0.00112 0.00011 0.00154
C6 -0.00061 -0.00041 0.00134
C7 0.00075 -0.00032 -0.00053
C8 0.00051 -0.00147 -0.00085
C9 0.00059 0.00080 0.00065
C10 0.00063 0.00019 -0.00009
C11 0.00135 -0.00046 -0.00027
C12 0.00050 0.00109 -0.00079
Na1 -0.01703 0.00032 -0.00456
Na2 0.00015 0.00033 -0.00077
Na3 0.00028 -0.00035 0.00076
Na4 -0.00071 -0.00123 0.00074
Na5 0.00533 -0.00003 0.00030
Na6 0.00133 -0.00039 -0.00071
Na7 -0.00096 0.00007 -0.00015
Na8 -0.00050 0.00043 -0.00056
Na9 0.00065 -0.00134 -0.00021
Cu1 -0.00033 -0.00028 -0.00026
Cu2 -0.00020 0.00010 -0.00023
Cu3 0.00033 -0.00008 -0.00011
Cu4 -0.00042 0.00007 -0.00007
Cu5 0.00083 0.00055 0.00004
Cu6 -0.00029 -0.00069 0.00024
Cu7 0.00104 -0.00057 0.00009
Cu8 -0.00053 0.00048 -0.00019
Cu9 -0.00012 -0.00011 -0.00011
Cu10 -0.00017 0.00000 -0.00050
Cu11 0.00025 -0.00007 0.00021
Cu12 -0.00031 0.00050 0.00068
Ga1 -0.00005 -0.00123 0.00141
Ga2 0.00157 -0.00093 -0.00095
Ga3 -0.00013 -0.00064 0.00050
Ga4 -0.00043 -0.00058 0.00125
Ga5 0.00029 0.00002 -0.00024
Ga6 -0.00009 0.00088 -0.00105
Ga7 -0.00034 0.00144 0.00024
Ga8 -0.00057 0.00185 -0.00149
Ga9 -0.00040 0.00018 -0.00018
In1 -0.00022 -0.00254 -0.00325
In2 -0.00035 -0.00014 0.00096
In3 -0.00134 -0.00045 0.00080
In4 0.01188 0.00121 0.00098
In5 0.00063 0.00026 -0.00008
In6 0.00007 -0.00028 0.00001
In7 0.00004 0.00005 0.00007
In8 -0.00062 0.00247 0.00050
In9 -0.00064 0.00049 0.00028

Na1 moved by -0.01500 0.00000 0.00003; energy -182412.426046
Li1 0.00109 -0.00012 -0.00047
Li2 0.00131 0.00000 0.00146
Li3 -0.00062 -0.00016 0.00082
Li4 0.00100 -0.00048 -0.00122
Li5 -0.00081 -0.00031 -0.00116
Li6 0.00009 0.00031 -0.00056
Li7 -0.00144 0.00192 0.00086
Li8 0.00033 -0.00045 0.00039
Li9 -0.00053 0.00015 0.00065
C1 0.00042 -0.00059 -0.00222
C2 -0.00280 -0.00016 -0.00126
C3 -0.00154 0.00176 0.00085
C4 0.00006 -0.00023 -0.00107
C5 -0.00070 0.00016 0.00118
C6 -0.00018 -0.00025 0.00177
C7 0.00079 -0.00028 -0.00047
C8 0.00044 -0.00149 -0.00076
C9 0.00073 0.00074 0.00077
C10 0.00090 -0.00018 0.00014
C11 0.00134 -0.00034 -0.00025
C12 0.00053 0.00101 -0.00080
Na1 0.01738 0.00004 0.00523
Na2 0.00050 -0.00033 -0.00028
Na3 0.00027 -0.00033 0.00071
Na4 -0.00071 -0.00122 0.00071
Na5 -0.00495 -0.00016 -0.00160
Na6 -0.00019 0.00064 -0.00067
Na7 0.00036 -0.00019 -0.00027
Na8 -0.00056 0.00048 -0.00062
Na9 -0.00040 0.00069 0.00015
Cu1 -0.00034 -0.00013 0.00017
Cu2 -0.00019 0.00014 -0.00030
Cu3 0.00041 -0.00017 -0.00014
Cu4 -0.00039 0.00009 0.00013
Cu5 0.00091 0.00060 0.00024
Cu6 -0.00033 -0.00072 0.00034
Cu7 0.00110 -0.00054 0.00012
Cu8 -0.00043 0.00048 -0.00064
Cu9 0.00001 -0.00015 0.00020
Cu10 -0.00021 0.00000 -0.00052
Cu11 0.00035 -0.00004 0.00024
Cu12 -0.00037 0.00051 0.00075
Ga1 -0.00048 0.00126 -0.00230
Ga2 0.00147 -0.00088 -0.00083
Ga3 0.00044 -0.00102 -0.00069
Ga4 -0.00029 -0.00051 0.00088
Ga5 0.00058 0.00009 -0.00023
Ga6 -0.00011 0.00063 -0.00004
Ga7 0.00062 0.00017 0.00080
Ga8 -0.00063 0.00192 -0.00159
Ga9 -0.00039 0.00010 -0.00016
In1 -0.00017 0.00198 0.00373
In2 -0.00039 -0.00002 0.00102
In3 -0.00124 -0.00043 0.00071
In4 -0.01124 -0.00146 -0.00337
In5 0.00056 0.00016 -0.00005
In6 0.00022 -0.00031 0.00025
In7 -0.00004 0.00009 0.00052
In8 -0.00089 -0.00292 -0.00143
In9 -0.00062 0.00049 0.00020

Na1 moved by -0.00302 0.01469 0.00002; energy -182412.426003
Li1 0.00121 -0.00040 -0.00036
Li2 0.00134 0.00000 0.00143
Li3 -0.00060 -0.00014 0.00083
Li4 0.00103 -0.00040 -0.00116
Li5 -0.00102 -0.00053 -0.00083
Li6 0.00000 0.00031 -0.00058
Li7 -0.00141 0.00191 0.00085
Li8 0.00030 -0.00037 0.00023
Li9 -0.00055 0.00016 0.00063
C1 0.00003 0.00045 -0.00260
C2 -0.00151 0.00050 -0.00072
C3 -0.00159 0.00176 0.00085
C4 0.00012 -0.00005 -0.00118
C5 -0.00067 -0.00013 0.00125
C6 -0.00053 -0.00037 0.00118
C7 0.00078 -0.00030 -0.00048
C8 0.00045 -0.00151 -0.00078
C9 0.00084 0.00050 0.00070
C10 0.00069 -0.00027 0.00024
C11 0.00137 -0.00039 -0.00014
C12 0.00048 0.00114 -0.00077
Na1 0.00387 -0.02341 0.00131
Na2 0.00078 0.00145 -0.00159
Na3 0.00028 -0.00034 0.00071
Na4 -0.00074 -0.00123 0.00071
Na5 -0.00099 -0.00133 -0.00093
Na6 -0.00005 0.00114 -0.00089
Na7 0.00011 0.00261 0.00204
Na8 -0.00058 0.00058 -0.00056
Na9 -0.00088 0.00128 0.00021
Cu1 -0.00031 -0.00020 -0.00002
Cu2 -0.00017 0.00009 -0.00023
Cu3 0.00032 -0.00008 -0.00005
Cu4 -0.00035 -0.00011 0.00035
Cu5 0.00085 0.00058 0.00037
Cu6 -0.00035 -0.00066 0.00038
Cu7 0.00114 -0.00051 0.00009
Cu8 -0.00041 0.00021 -0.00064
Cu9 -0.00018 -0.00009 0.00011
Cu10 -0.00023 -0.00001 -0.00056
Cu11 0.00018 0.00004 0.00027
Cu12 -0.00040 0.00049 0.00066
Ga1 -0.00131 0.00044 -0.00241
Ga2 0.00148 -0.00086 -0.00073
Ga3 0.00022 -0.00109 0.00005
Ga4 -0.00045 -0.00042 0.00125
Ga5 0.00037 0.00003 -0.00040
Ga6 0.00030 0.00042 -0.00067
Ga7 0.00162 0.01003 -0.00422
Ga8 -0.00064 0.00196 -0.00168
Ga9 -0.00033 -0.00001 -0.00015
In1 -0.00191 0.00186 0.00498
In2 -0.00035 -0.00009 0.00110
In3 -0.00126 -0.00048 0.00073
In4 -0.00178 -0.00116 -0.00160
In5 0.00047 0.00025 -0.00012
In6 0.00018 -0.00032 0.00044
In7 -0.00058 -0.00015 0.00029
In8 0.00192 0.00678 0.00251
In9 -0.00060 0.00042 0.00027

Na1 moved by 0.00302 -0.01469 -0.00002; energy -182412.425992
Li1 0.00089 0.00006 -0.00079
Li2 0.00126 -0.00004 0.00154
Li3 -0.00063 -0.00014 0.00088
Li4 0.00088 -0.00064 -0.00122
Li5 -0.00084 0.00003 -0.00090
Li6 -0.00012 0.00025 -0.00002
Li7 -0.00145 0.00193 0.00090
Li8 0.00036 -0.00033 0.00050
Li9 -0.00052 0.00018 0.00068
C1 -0.00034 -0.00216 0.00262
C2 0.00058 -0.00144 0.00040
C3 -0.00147 0.00180 0.00078
C4 0.00006 -0.00040 -0.00102
C5 -0.00116 0.00040 0.00147
C6 -0.00025 -0.00031 0.00193
C7 0.00076 -0.00030 -0.00052
C8 0.00049 -0.00145 -0.00083
C9 0.00048 0.00105 0.00072
C10 0.00084 0.00028 -0.00020
C11 0.00132 -0.00041 -0.00038
C12 0.00055 0.00097 -0.00082
Na1 -0.00335 0.02408 -0.00087
Na2 -0.00012 -0.00142 0.00051
Na3 0.00027 -0.00035 0.00076
Na4 -0.00069 -0.00123 0.00074
Na5 0.00139 0.00113 -0.00027
Na6 0.00120 -0.00088 -0.00049
Na7 -0.00073 -0.00279 -0.00252
Na8 -0.00047 0.00034 -0.00061
Na9 0.00111 -0.00191 -0.00026
Cu1 -0.00037 -0.00021 -0.00008
Cu2 -0.00021 0.00015 -0.00030
Cu3 0.00041 -0.00018 -0.00020
Cu4 -0.00045 0.00026 -0.00029
Cu5 0.00089 0.00058 -0.00009
Cu6 -0.00026 -0.00075 0.00020
Cu7 0.00101 -0.00060 0.00012
Cu8 -0.00055 0.00076 -0.00018
Cu9 0.00007 -0.00017 -0.00001
Cu10 -0.00016 0.00002 -0.00045
Cu11 0.00042 -0.00016 0.00018
Cu12 -0.00028 0.00052 0.00077
Ga1 0.00080 -0.00041 0.00152
Ga2 0.00156 -0.00095 -0.00105
Ga3 0.00010 -0.00057 -0.00024
Ga4 -0.00027 -0.00067 0.00087
Ga5 0.00050 0.00009 -0.00008
Ga6 -0.00050 0.00110 -0.00044
Ga7 -0.00139 -0.00891 0.00549
Ga8 -0.00056 0.00182 -0.00140
Ga9 -0.00046 0.00029 -0.00019
In1 0.00146 -0.00242 -0.00444
In2 -0.00040 -0.00007 0.00088
In3 -0.00132 -0.00040 0.00078
In4 0.00223 0.00087 -0.00107
In5 0.00073 0.00017 -0.00001
In6 0.00011 -0.00028 -0.00018
In7 0.00057 0.00027 0.00029
In8 -0.00331 -0.00696 -0.00332
In9 -0.00066 0.00055 0.00022

Na1 moved by -0.00187 -0.00097 0.01485; energy -182412.425888
Li1 0.00017 0.00117 0.00090
Li2 0.00137 0.00008 0.00201
Li3 -0.00067 -0.00027 0.00146
Li4 0.00096 -0.00055 -0.00083
Li5 -0.00011 0.00098 0.00091
Li6 0.00062 -0.00119 0.00130
Li7 -0.00136 0.00174 0.00179
Li8 -0.00057 -0.00133 0.00182
Li9 -0.00048 0.00009 0.00164
C1 -0.00071 -0.00264 0.02389
C2 0.00411 -0.00061 0.00135
C3 -0.00160 0.00174 0.00003
C4 -0.00003 -0.00115 -0.00226
C5 -0.00077 -0.00040 0.00159
C6 -0.00067 -0.00159 0.00142
C7 0.00070 -0.00007 -0.00142
C8 0.00057 -0.00081 -0.00198
C9 0.00045 0.00125 0.00114
C10 0.00082 0.00122 0.00001
C11 0.00071 -0.00020 -0.00171
C12 0.00108 0.00081 -0.00227
Na1 -0.00233 0.00182 -0.04078
Na2 -0.00014 -0.00235 -0.00055
Na3 0.00024 -0.00024 0.00162
Na4 -0.00073 -0.00113 0.00156
Na5 0.00023 -0.00032 -0.00029
Na6 0.00040 0.00047 -0.00185
Na7 0.00001 0.00317 0.00016
Na8 -0.00050 0.00046 0.00004
Na9 0.00041 -0.00072 -0.00118
Cu1 -0.00025 -0.00009 -0.00033
Cu2 -0.00015 0.00020 -0.00039
Cu3 0.00025 -0.00018 -0.00001
Cu4 -0.00041 0.00039 -0.00018
Cu5 0.00094 0.00050 0.00013
Cu6 -0.00038 -0.00070 0.00018
Cu7 0.00107 -0.00052 0.00004
Cu8 -0.00017 0.00030 -0.00075
Cu9 -0.00008 -0.00005 0.00002
Cu10 -0.00024 0.00008 -0.00069
Cu11 0.00030 -0.00009 0.00083
Cu12 -0.00027 0.00056 0.00067
Ga1 0.00162 -0.00141 0.00184
Ga2 0.00135 -0.00099 -0.00071
Ga3 0.00080 -0.00095 0.00035
Ga4 -0.00023 -0.00067 0.00102
Ga5 0.00040 0.00012 -0.00025
Ga6 -0.00115 0.00053 0.00036
Ga7 -0.00021 -0.00543 0.00206
Ga8 -0.00062 0.00209 -0.00209
Ga9 -0.00050 0.00010 -0.00022
In1 -0.00347 0.00441 0.00652
In2 -0.00037 0.00003 0.00090
In3 -0.00117 -0.00042 0.00051
In4 0.00074 0.00016 0.00029
In5 0.00070 0.00008 -0.00010
In6 0.00001 -0.00007 0.00047
In7 0.00003 -0.00009 0.00059
In8 -0.00015 0.00225 -0.00049
In9 -0.00055 0.00045 -0.00007

Na1 moved by 0.00187 0.00097 -0.01485; energy -182412.425845
Li1 0.00194 -0.00153 -0.00205
Li2 0.00123 -0.00013 0.00096
Li3 -0.00056 -0.00001 0.00024
Li4 0.00095 -0.00049 -0.00156
Li5 -0.00175 -0.00149 -0.00265
Li6 -0.00073 0.00176 -0.00192
Li7 -0.00150 0.00211 -0.00004
Li8 0.00124 0.00063 -0.00111
Li9 -0.00059 0.00024 -0.00033
C1 0.00023 0.00111 -0.02555
C2 -0.00518 -0.00029 -0.00196
C3 -0.00146 0.00182 0.00160
C4 0.00020 0.00071 0.00008
C5 -0.00105 0.00067 0.00113
C6 -0.00011 0.00093 0.00168
C7 0.00084 -0.00053 0.00043
C8 0.00038 -0.00215 0.00038
C9 0.00087 0.00029 0.00027
C10 0.00070 -0.00122 0.00003
C11 0.00199 -0.00060 0.00121
C12 -0.00006 0.00130 0.00069
Na1 0.00326 -0.00156 0.04339
Na2 0.00079 0.00239 -0.00050
Na3 0.00031 -0.00044 -0.00015
Na4 -0.00069 -0.00132 -0.00012
Na5 0.00018 0.00012 -0.00090
Na6 0.00073 -0.00019 0.00047
Na7 -0.00063 -0.00333 -0.00058
Na8 -0.00055 0.00046 -0.00121
Na9 -0.00015 0.00005 0.00113
Cu1 -0.00042 -0.00031 0.00022
Cu2 -0.00023 0.00004 -0.00014
Cu3 0.00048 -0.00007 -0.00024
Cu4 -0.00039 -0.00023 0.00024
Cu5 0.00080 0.00065 0.00015
Cu6 -0.00024 -0.00072 0.00041
Cu7 0.00108 -0.00058 0.00017
Cu8 -0.00078 0.00066 -0.00007
Cu9 -0.00003 -0.00020 0.00008
Cu10 -0.00015 -0.00007 -0.00032
Cu11 0.00030 -0.00003 -0.00036
Cu12 -0.00041 0.00046 0.00076
Ga1 -0.00209 0.00139 -0.00268
Ga2 0.00169 -0.00082 -0.00106
Ga3 -0.00048 -0.00071 -0.00053
Ga4 -0.00049 -0.00042 0.00111
Ga5 0.00047 0.00000 -0.00023
Ga6 0.00092 0.00096 -0.00141
Ga7 0.00048 0.00692 -0.00103
Ga8 -0.00058 0.00169 -0.00098
Ga9 -0.00028 0.00018 -0.00012
In1 0.00295 -0.00482 -0.00588
In2 -0.00037 -0.00019 0.00107
In3 -0.00142 -0.00046 0.00100
In4 -0.00030 -0.00045 -0.00297
In5 0.00049 0.00033 -0.00004
In6 0.00028 -0.00053 -0.00022
In7 -0.00004 0.00022 -0.00001
In8 -0.00134 -0.00272 -0.00047
In9 -0.00070 0.00052 0.00055

Na2 moved by 0.01500 0.00000 -0.00003; energy -182412.426013
Li1 0.00067 -0.00019 -0.00049
Li2 0.00131 0.00001 0.00155
Li3 -0.00061 -0.00011 0.00091
Li4 0.00342 -0.00426 0.00403
Li5 -0.00070 -0.00007 -0.00078
Li6 0.00477 0.00382 0.00474
Li7 -0.00147 0.00190 0.00089
Li8 0.00098 -0.00357 -0.00319
Li9 -0.00050 0.00023 0.00090
C1 0.00033 -0.00321 -0.00044
C2 0.00048 0.00074 0.00028
C3 -0.00166 0.00178 0.00071
C4 -0.00007 -0.00024 -0.00128
C5 0.00033 0.00051 0.00073
C6 0.00081 -0.00050 0.00203
C7 0.00203 -0.00059 -0.00087
C8 0.00115 -0.00107 -0.00095
C9 -0.00653 0.00245 -0.00105
C10 0.00962 -0.00120 -0.00173
C11 0.00108 -0.00039 -0.00038
C12 0.00051 0.00107 -0.00067
Na1 0.00010 0.00065 0.00001
Na2 -0.02199 0.00195 -0.00016
Na3 0.00030 -0.00035 0.00077
Na4 -0.00074 -0.00125 0.00076
Na5 0.00119 -0.00099 -0.00049
Na6 -0.00002 0.00050 -0.00040
Na7 0.00085 -0.00030 -0.00026
Na8 0.00068 0.00239 -0.00393
Na9 0.00461 -0.00061 -0.00042
Cu1 -0.00032 -0.00015 -0.00003
Cu2 -0.00021 0.00010 -0.00022
Cu3 0.00045 -0.00011 -0.00019
Cu4 -0.00042 0.00006 0.00003
Cu5 0.00082 0.00057 0.00020
Cu6 -0.00030 -0.00068 0.00030
Cu7 0.00107 -0.00056 0.00010
Cu8 -0.00029 0.00045 -0.00037
Cu9 -0.00010 -0.00011 0.00008
Cu10 -0.00018 0.00002 -0.00047
Cu11 0.00026 -0.00008 0.00035
Cu12 -0.00033 0.00052 0.00068
Ga1 -0.00028 0.00004 -0.00043
Ga2 0.00155 -0.00091 -0.00092
Ga3 0.00015 -0.00071 -0.00002
Ga4 -0.00032 -0.00052 0.00108
Ga5 0.00052 0.00006 -0.00024
Ga6 -0.00009 0.00069 -0.00054
Ga7 -0.00006 0.00082 0.00055
Ga8 -0.00061 0.00188 -0.00147
Ga9 -0.00044 0.00012 -0.00010
In1 0.00012 -0.00003 -0.00009
In2 -0.00038 -0.00006 0.00098
In3 -0.00135 -0.00044 0.00081
In4 0.00018 -0.00009 -0.00146
In5 0.00066 0.00023 -0.00011
In6 0.00023 -0.00036 -0.00012
In7 0.00007 0.00009 0.00064
In8 -0.00075 -0.00042 0.00001
In9 -0.00058 0.00047 0.00017

Na2 moved by -0.01500 0.00000 0.00003; energy -182412.426013
Li1 0.00144 -0.00016 -0.00065
Li2 0.00130 -0.00005 0.00142
Li3 -0.00063 -0.00018 0.00081
Li4 -0.00147 0.00326 -0.00647
Li5 -0.00117 -0.00044 -0.00095
Li6 -0.00490 -0.00334 -0.00543
Li7 -0.00139 0.00195 0.00086
Li8 -0.00035 0.00284 0.00389
Li9 -0.00057 0.00011 0.00042
C1 -0.00064 0.00154 0.00034
C2 -0.00144 -0.00168 -0.00061
C3 -0.00140 0.00177 0.00092
C4 0.00024 -0.00020 -0.00091
C5 -0.00219 -0.00026 0.00199
C6 -0.00157 -0.00017 0.00107
C7 -0.00046 -0.00002 -0.00011
C8 -0.00025 -0.00189 -0.00065
C9 0.00765 -0.00090 0.00246
C10 -0.00715 0.00100 0.00152
C11 0.00161 -0.00041 -0.00012
C12 0.00052 0.00104 -0.00092
Na1 0.00045 -0.00020 0.00094
Na2 0.02196 -0.00169 -0.00045
Na3 0.00025 -0.00033 0.00070
Na4 -0.00068 -0.00121 0.00068
Na5 -0.00079 0.00076 -0.00071
Na6 0.00115 -0.00024 -0.00100
Na7 -0.00146 0.00019 -0.00017
Na8 -0.00176 -0.00144 0.00271
Na9 -0.00435 -0.00005 0.00045
Cu1 -0.00035 -0.00026 -0.00007
Cu2 -0.00017 0.00014 -0.00031
Cu3 0.00029 -0.00015 -0.00006
Cu4 -0.00038 0.00010 0.00003
Cu5 0.00093 0.00058 0.00008
Cu6 -0.00031 -0.00074 0.00029
Cu7 0.00107 -0.00054 0.00010
Cu8 -0.00066 0.00052 -0.00045
Cu9 -0.00001 -0.00015 0.00001
Cu10 -0.00021 -0.00002 -0.00055
Cu11 0.00034 -0.00003 0.00010
Cu12 -0.00035 0.00049 0.00075
Ga1 -0.00025 0.00001 -0.00048
Ga2 0.00149 -0.00090 -0.00085
Ga3 0.00017 -0.00095 -0.00016
Ga4 -0.00040 -0.00057 0.00106
Ga5 0.00035 0.00006 -0.00024
Ga6 -0.00012 0.00083 -0.00056
Ga7 0.00032 0.00073 0.00051
Ga8 -0.00059 0.00190 -0.00161
Ga9 -0.00035 0.00015 -0.00024
In1 -0.00054 -0.00055 0.00055
In2 -0.00036 -0.00010 0.00100
In3 -0.00124 -0.00045 0.00070
In4 0.00030 -0.00020 -0.00119
In5 0.00054 0.00018 -0.00002
In6 0.00007 -0.00023 0.00037
In7 -0.00008 0.00004 -0.00006
In8 -0.00074 -0.00002 -0.00103
In9 -0.00068 0.00051 0.00031

Na2 moved by -0.00302 0.01469 0.00002; energy -182412.426030
Li1 -0.00035 0.00228 -0.00055
Li2 0.00128 -0.00008 0.00133
Li3 -0.00068 -0.00020 0.00101
Li4 -0.00396 0.00149 -0.00816
Li5 0.00042 0.00157 -0.00028
Li6 0.00333 -0.00017 0.00306
Li7 -0.00146 0.00190 0.00112
Li8 -0.00358 0.00265 0.00672
Li9 -0.00052 0.00010 0.00091
C1 -0.00200 -0.00292 -0.00019
C2 0.00003 -0.00380 -0.00073
C3 -0.00145 0.00168 0.00088
C4 0.00027 -0.00148 -0.00047
C5 0.00165 0.00368 0.00190
C6 -0.00330 -0.00335 0.00061
C7 0.00061 -0.00064 -0.00067
C8 0.00046 0.00295 -0.00055
C9 0.00340 0.00381 0.00235
C10 -0.00147 0.00251 -0.00050
C11 0.00096 -0.00052 -0.00093
C12 0.00111 0.00002 -0.00096
Na1 0.00062 0.00163 -0.00162
Na2 0.00651 -0.01841 -0.00106
Na3 0.00018 -0.00010 0.00069
Na4 -0.00064 -0.00100 0.00051
Na5 -0.00091 0.00218 -0.00085
Na6 0.00084 0.00262 0.00230
Na7 -0.00091 0.00203 0.00003
Na8 0.00140 0.00010 -0.00350
Na9 -0.00058 -0.00148 0.00021
Cu1 -0.00039 -0.00019 -0.00014
Cu2 -0.00020 0.00015 -0.00035
Cu3 0.00035 -0.00009 -0.00004
Cu4 -0.00038 0.00018 0.00009
Cu5 0.00091 0.00060 0.00007
Cu6 -0.00029 -0.00074 0.00028
Cu7 0.00103 -0.00056 0.00004
Cu8 -0.00047 0.00051 -0.00037
Cu9 0.00000 -0.00015 -0.00003
Cu10 -0.00020 0.00000 -0.00048
Cu11 0.00027 -0.00008 0.00019
Cu12 -0.00034 0.00051 0.00070
Ga1 -0.00026 0.00008 -0.00053
Ga2 0.00151 -0.00090 -0.00088
Ga3 0.00022 -0.00070 -0.00036
Ga4 -0.00041 -0.00057 0.00100
Ga5 0.00036 0.00009 -0.00017
Ga6 -0.00010 0.00086 -0.00057
Ga7 0.00021 0.00042 0.00036
Ga8 -0.00057 0.00191 -0.00147
Ga9 -0.00041 0.00008 -0.00012
In1 -0.00016 -0.00026 0.00006
In2 -0.00035 -0.00006 0.00103
In3 -0.00131 -0.00036 0.00071
In4 0.00034 -0.00034 -0.00114
In5 0.00066 0.00022 0.00001
In6 0.00015 -0.00032 0.00040
In7 0.00019 0.00019 0.00057
In8 -0.00104 0.00001 -0.00172
In9 -0.00058 0.00045 0.00027

Na2 moved by 0.00302 -0.01469 -0.00002; energy -182412.426039
Li1 0.00245 -0.00264 -0.00060
Li2 0.00132 0.00004 0.00164
Li3 -0.00055 -0.00008 0.00071
Li4 0.00581 -0.00254 0.00569
Li5 -0.00228 -0.00208 -0.00146
Li6 -0.00345 0.00080 -0.00365
Li7 -0.00141 0.00196 0.00063
Li8 0.00430 -0.00335 -0.00609
Li9 -0.00055 0.00024 0.00041
C1 0.00174 0.00116 0.00007
C2 -0.00104 0.00273 0.00039
C3 -0.00161 0.00188 0.00074
C4 -0.00010 0.00105 -0.00173
C5 -0.00352 -0.00276 0.00066
C6 0.00251 0.00267 0.00249
C7 0.00094 0.00002 -0.00033
C8 0.00046 -0.00590 -0.00105
C9 -0.00209 -0.00220 -0.00093
C10 0.00308 -0.00254 0.00053
C11 0.00174 -0.00030 0.00042
C12 -0.00009 0.00208 -0.00062
Na1 -0.00009 -0.00121 0.00261
Na2 -0.00592 0.01793 0.00042
Na3 0.00037 -0.00058 0.00078
Na4 -0.00079 -0.00145 0.00093
Na5 0.00134 -0.00239 -0.00036
Na6 0.00031 -0.00231 -0.00364
Na7 0.00028 -0.00217 -0.00047
Na8 -0.00244 0.00078 0.00234
Na9 0.00084 0.00081 -0.00029
Cu1 -0.00028 -0.00022 0.00004
Cu2 -0.00018 0.00009 -0.00018
Cu3 0.00039 -0.00017 -0.00021
Cu4 -0.00042 -0.00003 -0.00002
Cu5 0.00083 0.00055 0.00021
Cu6 -0.00033 -0.00067 0.00030
Cu7 0.00111 -0.00055 0.00017
Cu8 -0.00049 0.00046 -0.00045
Cu9 -0.00011 -0.00011 0.00012
Cu10 -0.00019 0.00000 -0.00053
Cu11 0.00033 -0.00004 0.00026
Cu12 -0.00034 0.00050 0.00073
Ga1 -0.00026 -0.00004 -0.00038
Ga2 0.00153 -0.00091 -0.00089
Ga3 0.00011 -0.00097 0.00018
Ga4 -0.00031 -0.00051 0.00113
Ga5 0.00051 0.00003 -0.00031
Ga6 -0.00011 0.00066 -0.00053
Ga7 0.00006 0.00113 0.00070
Ga8 -0.00063 0.00187 -0.00161
Ga9 -0.00038 0.00020 -0.00022
In1 -0.00026 -0.00032 0.00040
In2 -0.00039 -0.00011 0.00094
In3 -0.00127 -0.00053 0.00080
In4 0.00014 0.00005 -0.00151
In5 0.00054 0.00019 -0.00014
In6 0.00014 -0.00028 -0.00015
In7 -0.00020 -0.00006 0.00001
In8 -0.00045 -0.00044 0.00070
In9 -0.00068 0.00053 0.00020

Na2 moved by -0.00187 -0.00097 0.01485; energy -182412.425835
Li1 0.00123 -0.00037 -0.00020
Li2 0.00134 -0.00002 0.00215
Li3 -0.00079 -0.00038 0.00260
Li4 0.00605 -0.00583 0.00289
Li5 -0.00104 -0.00048 -0.00068
Li6 0.00385 0.00379 0.00108
Li7 -0.00181 0.00240 0.00230
Li8 -0.00335 0.00550 0.00386
Li9 0.00041 0.00110 0.00229
C1 -0.00029 -0.00071 0.00198
C2 -0.00046 -0.00181 0.00135
C3 -0.00173 0.00258 -0.00004
C4 0.00004 0.00007 -0.00196
C5 -0.00252 0.00060 0.00549
C6 0.00072 0.00034 0.00186
C7 0.00246 -0.00088 -0.00299
C8 -0.00193 -0.00147 0.00253
C9 0.00046 0.00240 0.00427
C10 -0.00152 -0.00167 0.00403
C11 0.00084 -0.00148 -0.00117
C12 0.00106 0.00091 -0.00152
Na1 0.00003 -0.00105 0.00055
Na2 0.00302 0.00028 -0.04605
Na3 0.00026 -0.00035 0.00151
Na4 -0.00073 -0.00138 0.00153
Na5 0.00030 -0.00021 -0.00177
Na6 0.00079 0.00199 -0.00074
Na7 -0.00046 -0.00024 -0.00135
Na8 -0.00398 -0.00319 0.00366
Na9 -0.00114 -0.00021 0.00062
Cu1 -0.00038 -0.00016 -0.00007
Cu2 -0.00028 0.00007 -0.00056
Cu3 0.00037 -0.00005 -0.00039
Cu4 -0.00040 0.00006 -0.00010
Cu5 0.00080 0.00060 0.00015
Cu6 -0.00033 -0.00074 0.00019
Cu7 0.00111 -0.00051 0.00011
Cu8 -0.00046 0.00038 -0.00062
Cu9 -0.00014 -0.00018 0.00046
Cu10 -0.00021 -0.00001 -0.00083
Cu11 0.00014 -0.00003 0.00014
Cu12 -0.00028 0.00049 0.00058
Ga1 -0.00032 -0.00001 -0.00061
Ga2 0.00148 -0.00095 -0.00080
Ga3 -0.00019 -0.00061 -0.00072
Ga4 -0.00041 -0.00042 0.00123
Ga5 0.00040 0.00002 -0.00017
Ga6 -0.00006 0.00076 -0.00059
Ga7 0.00030 0.00062 0.00073
Ga8 -0.00062 0.00205 -0.00207
Ga9 -0.00043 0.00007 -0.00007
In1 -0.00006 -0.00017 0.00026
In2 -0.00038 -0.00008 0.00083
In3 -0.00145 -0.00045 0.00022
In4 0.00021 -0.00003 -0.00147
In5 0.00060 0.00024 -0.00031
In6 0.00016 -0.00040 -0.00020
In7 0.00003 0.00008 0.00019
In8 0.00018 -0.00111 0.01656
In9 -0.00049 0.00024 -0.00022

Na2 moved by 0.00187 0.00097 -0.01485; energy -182412.425840
Li1 0.00087 0.00002 -0.00094
Li2 0.00126 -0.00002 0.00082
Li3 -0.00045 0.00009 -0.00089
Li4 -0.00422 0.00485 -0.00528
Li5 -0.00082 -0.00002 -0.00104
Li6 -0.00399 -0.00323 -0.00165
Li7 -0.00105 0.00145 -0.00055
Li8 0.00408 -0.00630 -0.00315
Li9 -0.00149 -0.00077 -0.00098
C1 -0.00002 -0.00098 -0.00206
C2 -0.00050 0.00088 -0.00169
C3 -0.00133 0.00097 0.00166
C4 0.00013 -0.00051 -0.00024
C5 0.00068 -0.00030 -0.00281
C6 -0.00149 -0.00101 0.00125
C7 -0.00090 0.00026 0.00201
C8 0.00273 -0.00153 -0.00484
C9 0.00086 -0.00083 -0.00285
C10 0.00309 0.00164 -0.00400
C11 0.00186 0.00068 0.00065
C12 -0.00004 0.00120 -0.00007
Na1 0.00051 0.00148 0.00040
Na2 -0.00234 -0.00023 0.04482
Na3 0.00029 -0.00033 -0.00004
Na4 -0.00070 -0.00107 -0.00009
Na5 0.00009 0.00001 0.00055
Na6 0.00034 -0.00170 -0.00065
Na7 -0.00014 0.00009 0.00091
Na8 0.00300 0.00418 -0.00488
Na9 0.00136 -0.00046 -0.00068
Cu1 -0.00029 -0.00025 -0.00003
Cu2 -0.00010 0.00016 0.00003
Cu3 0.00037 -0.00020 0.00014
Cu4 -0.00040 0.00009 0.00016
Cu5 0.00094 0.00055 0.00013
Cu6 -0.00029 -0.00067 0.00039
Cu7 0.00103 -0.00059 0.00010
Cu8 -0.00049 0.00059 -0.00020
Cu9 0.00003 -0.00008 -0.00037
Cu10 -0.00018 0.00001 -0.00019
Cu11 0.00046 -0.00008 0.00031
Cu12 -0.00040 0.00052 0.00085
Ga1 -0.00021 0.00005 -0.00030
Ga2 0.00156 -0.00085 -0.00097
Ga3 0.00051 -0.00105 0.00055
Ga4 -0.00031 -0.00067 0.00091
Ga5 0.00047 0.00009 -0.00031
Ga6 -0.00014 0.00076 -0.00050
Ga7 -0.00003 0.00093 0.00032
Ga8 -0.00058 0.00173 -0.00101
Ga9 -0.00036 0.00021 -0.00027
In1 -0.00036 -0.00041 0.00020
In2 -0.00036 -0.00008 0.00115
In3 -0.00113 -0.00044 0.00130
In4 0.00028 -0.00026 -0.00118
In5 0.00059 0.00017 0.00017
In6 0.00013 -0.00019 0.00045
In7 -0.00003 0.00005 0.00039
In8 -0.00162 0.00064 -0.01677
In9 -0.00076 0.00075 0.00070

Na3 moved by 0.01500 0.00000 -0.00003; energy -182412.425913
Li1 0.00253 0.00068 -0.00058
Li2 0.00118 -0.00200 0.00051
Li3 -0.00059 -0.00015 0.00073
Li4 0.00152 -0.00110 -0.00074
Li5 -0.00312 0.00038 -0.00108
Li6 -0.00059 -0.00021 -0.00072
Li7 -0.00020 0.00011 0.00126
Li8 0.00093 -0.00084 0.00007
Li9 -0.00143 0.00148 0.00079
C1 -0.00009 -0.00103 0.00023
C2 -0.00057 -0.00062 0.00001
C3 0.00248 -0.00090 0.00415
C4 0.00229 -0.00277 -0.00097
C5 -0.00123 0.00038 0.00119
C6 -0.00014 -0.00097 0.00180
C7 0.00044 0.00008 -0.00065
C8 0.00050 -0.00110 -0.00077
C9 0.00069 0.00120 0.00032
C10 0.00066 0.00046 0.00040
C11 0.00600 -0.00360 -0.00405
C12 0.00244 -0.00210 -0.00313
Na1 0.00027 0.00023 0.00045
Na2 0.00035 -0.00009 -0.00054
Na3 -0.03448 0.00716 0.00370
Na4 0.01608 -0.00100 0.00058
Na5 0.00022 -0.00008 -0.00101
Na6 0.00055 0.00016 -0.00066
Na7 -0.00034 -0.00007 0.00037
Na8 -0.00123 0.00066 -0.00073
Na9 0.00013 -0.00034 -0.00002
Cu1 -0.00041 -0.00020 0.00017
Cu2 -0.00004 0.00012 -0.00020
Cu3 0.00035 -0.00012 -0.00024
Cu4 -0.00036 0.00007 -0.00010
Cu5 0.00088 0.00058 0.00030
Cu6 -0.00044 -0.00073 0.00019
Cu7 0.00111 -0.00062 0.00013
Cu8 -0.00050 0.00048 -0.00060
Cu9 -0.00005 -0.00020 0.00013
Cu10 -0.00008 -0.00009 -0.00097
Cu11 0.00034 -0.00010 0.00033
Cu12 -0.00063 0.00023 0.00118
Ga1 -0.00031 0.00017 -0.00058
Ga2 0.00287 -0.00153 0.00126
Ga3 0.00007 -0.00097 -0.00015
Ga4 -0.00040 -0.00035 0.00082
Ga5 0.00022 0.00013 -0.00012
Ga6 -0.00003 0.00080 -0.00065
Ga7 0.00019 0.00076 0.00046
Ga8 0.00118 0.00642 0.00153
Ga9 -0.00029 -0.00007 0.00001
In1 -0.00012 -0.00035 0.00008
In2 -0.00005 -0.00064 -0.00108
In3 0.00142 0.00194 -0.00180
In4 0.00030 -0.00017 -0.00134
In5 0.00071 0.00033 0.00001
In6 0.00025 -0.00035 0.00034
In7 -0.00007 0.00021 0.00027
In8 -0.00070 -0.00027 -0.00024
In9 -0.00065 0.00050 -0.00006

Na3 moved by -0.01500 0.00000 0.00003; energy -182412.425921
Li1 -0.00043 -0.00103 -0.00055
Li2 0.00141 0.00196 0.00246
Li3 -0.00065 -0.00013 0.00098
Li4 0.00039 0.00006 -0.00164
Li5 0.00126 -0.00090 -0.00070
Li6 0.00048 0.00078 0.00011
Li7 -0.00267 0.00376 0.00049
Li8 -0.00025 0.00015 0.00066
Li9 0.00034 -0.00116 0.00052
C1 -0.00021 -0.00065 -0.00032
C2 -0.00039 -0.00031 -0.00035
C3 -0.00547 0.00432 -0.00241
C4 -0.00206 0.00223 -0.00115
C5 -0.00060 -0.00011 0.00153
C6 -0.00065 0.00031 0.00130
C7 0.00110 -0.00069 -0.00034
C8 0.00045 -0.00186 -0.00085
C9 0.00064 0.00034 0.00110
C10 0.00087 -0.00046 -0.00036
C11 -0.00334 0.00282 0.00360
C12 -0.00159 0.00440 0.00175
Na1 0.00027 0.00022 0.00051
Na2 0.00030 0.00010 -0.00051
Na3 0.03511 -0.00774 -0.00247
Na4 -0.01750 -0.00157 0.00087
Na5 0.00018 -0.00012 -0.00019
Na6 0.00058 0.00011 -0.00073
Na7 -0.00027 -0.00007 -0.00080
Na8 0.00019 0.00026 -0.00044
Na9 0.00013 -0.00033 -0.00004
Cu1 -0.00026 -0.00020 -0.00027
Cu2 -0.00034 0.00011 -0.00033
Cu3 0.00039 -0.00013 0.00000
Cu4 -0.00044 0.00009 0.00017
Cu5 0.00086 0.00057 -0.00001
Cu6 -0.00018 -0.00068 0.00040
Cu7 0.00103 -0.00048 0.00008
Cu8 -0.00046 0.00048 -0.00023
Cu9 -0.00006 -0.00006 -0.00003
Cu10 -0.00031 0.00009 -0.00004
Cu11 0.00026 -0.00002 0.00012
Cu12 -0.00004 0.00078 0.00024
Ga1 -0.00021 -0.00013 -0.00034
Ga2 0.00015 -0.00028 -0.00309
Ga3 0.00025 -0.00070 -0.00004
Ga4 -0.00032 -0.00074 0.00132
Ga5 0.00065 -0.00001 -0.00036
Ga6 -0.00018 0.00072 -0.00045
Ga7 0.00007 0.00080 0.00059
Ga8 -0.00236 -0.00271 -0.00466
Ga9 -0.00049 0.00035 -0.00035
In1 -0.00030 -0.00023 0.00038
In2 -0.00072 0.00048 0.00306
In3 -0.00397 -0.00274 0.00323
In4 0.00019 -0.00011 -0.00131
In5 0.00049 0.00008 -0.00015
In6 0.00004 -0.00025 -0.00009
In7 0.00006 -0.00007 0.00031
In8 -0.00078 -0.00018 -0.00069
In9 -0.00060 0.00048 0.00054

Na3 moved by -0.00302 0.01469 0.00002; energy -182412.425876
Li1 -0.00011 -0.00181 -0.00070
Li2 0.00029 0.00464 0.00359
Li3 -0.00065 0.00009 0.00080
Li4 0.00043 0.00060 -0.00180
Li5 -0.00001 -0.00288 -0.00030
Li6 0.00042 0.00110 0.00066
Li7 -0.00311 0.00379 0.00051
Li8 -0.00010 0.00041 0.00080
Li9 0.00113 0.00643 0.00138
C1 -0.00024 -0.00054 -0.00048
C2 -0.00035 -0.00018 -0.00063
C3 -0.00620 0.00651 -0.00434
C4 -0.00154 0.00498 -0.00148
C5 -0.00044 -0.00025 0.00201
C6 -0.00085 0.00058 0.00179
C7 0.00093 -0.00099 -0.00043
C8 0.00022 -0.00232 -0.00100
C9 0.00068 0.00011 0.00115
C10 0.00084 -0.00059 -0.00039
C11 -0.00369 0.00518 0.00517
C12 -0.00169 0.00676 0.00276
Na1 0.00026 0.00022 0.00058
Na2 0.00031 0.00027 -0.00052
Na3 0.01453 -0.03732 -0.00988
Na4 -0.00461 -0.00348 0.00115
Na5 0.00021 -0.00022 -0.00012
Na6 0.00055 0.00013 -0.00085
Na7 -0.00026 -0.00015 -0.00102
Na8 0.00017 0.00226 -0.00174
Na9 0.00015 -0.00030 -0.00005
Cu1 -0.00036 -0.00024 0.00004
Cu2 -0.00025 0.00013 -0.00025
Cu3 0.00036 -0.00020 -0.00005
Cu4 -0.00033 0.00011 -0.00011
Cu5 0.00093 0.00062 -0.00005
Cu6 -0.00021 -0.00061 0.00043
Cu7 0.00134 -0.00035 0.00043
Cu8 -0.00056 0.00051 -0.00036
Cu9 -0.00018 -0.00001 0.00020
Cu10 -0.00036 0.00023 -0.00097
Cu11 0.00031 -0.00018 0.00026
Cu12 -0.00070 0.00045 0.00084
Ga1 -0.00037 0.00006 -0.00058
Ga2 0.00093 -0.00116 -0.00168
Ga3 0.00005 -0.00086 -0.00017
Ga4 -0.00033 -0.00061 0.00131
Ga5 0.00022 0.00020 -0.00021
Ga6 -0.00009 0.00080 -0.00063
Ga7 0.00028 0.00071 0.00067
Ga8 0.00334 0.00686 0.00316
Ga9 -0.00039 0.00007 -0.00006
In1 -0.00012 -0.00030 0.00010
In2 -0.00096 -0.00031 0.00266
In3 0.00172 0.00087 -0.00116
In4 0.00030 -0.00009 -0.00115
In5 0.00018 0.00031 -0.00014
In6 0.00017 -0.00034 0.00032
In7 -0.00012 0.00009 0.00019
In8 -0.00077 -0.00033 -0.00036
In9 -0.00129 0.00051 0.00065

Na3 moved by 0.00302 -0.01469 -0.00002; energy -182412.425891
Li1 0.00221 0.00146 -0.00045
Li2 0.00237 -0.00483 -0.00066
Li3 -0.00058 -0.00037 0.00091
Li4 0.00149 -0.00164 -0.00058
Li5 -0.00185 0.00236 -0.00148
Li6 -0.00054 -0.00054 -0.00126
Li7 0.00022 0.00009 0.00125
Li8 0.00077 -0.00112 -0.00008
Li9 -0.00216 -0.00596 -0.00003
C1 -0.00007 -0.00114 0.00038
C2 -0.00062 -0.00075 0.00030
C3 0.00348 -0.00334 0.00634
C4 0.00180 -0.00557 -0.00067
C5 -0.00138 0.00051 0.00071
C6 0.00006 -0.00126 0.00131
C7 0.00061 0.00039 -0.00057
C8 0.00071 -0.00065 -0.00061
C9 0.00064 0.00143 0.00026
C10 0.00068 0.00060 0.00044
C11 0.00610 -0.00566 -0.00529
C12 0.00263 -0.00454 -0.00420
Na1 0.00028 0.00022 0.00037
Na2 0.00034 -0.00025 -0.00054
Na3 -0.01409 0.03679 0.01057
Na4 0.00322 0.00106 0.00029
Na5 0.00019 0.00003 -0.00109
Na6 0.00058 0.00014 -0.00054
Na7 -0.00035 0.00001 0.00059
Na8 -0.00123 -0.00135 0.00059
Na9 0.00011 -0.00037 -0.00001
Cu1 -0.00031 -0.00017 -0.00015
Cu2 -0.00013 0.00010 -0.00028
Cu3 0.00038 -0.00005 -0.00019
Cu4 -0.00047 0.00004 0.00017
Cu5 0.00081 0.00053 0.00034
Cu6 -0.00040 -0.00080 0.00016
Cu7 0.00081 -0.00076 -0.00023
Cu8 -0.00040 0.00046 -0.00047
Cu9 0.00007 -0.00025 -0.00011
Cu10 -0.00002 -0.00023 -0.00005
Cu11 0.00029 0.00006 0.00019
Cu12 0.00003 0.00056 0.00059
Ga1 -0.00015 -0.00002 -0.00034
Ga2 0.00212 -0.00066 -0.00008
Ga3 0.00027 -0.00080 -0.00001
Ga4 -0.00038 -0.00048 0.00082
Ga5 0.00065 -0.00008 -0.00027
Ga6 -0.00012 0.00071 -0.00047
Ga7 -0.00002 0.00084 0.00039
Ga8 -0.00466 -0.00317 -0.00639
Ga9 -0.00040 0.00021 -0.00029
In1 -0.00029 -0.00028 0.00036
In2 0.00021 0.00017 -0.00067
In3 -0.00426 -0.00175 0.00263
In4 0.00019 -0.00020 -0.00150
In5 0.00101 0.00010 0.00001
In6 0.00012 -0.00026 -0.00008
In7 0.00011 0.00005 0.00039
In8 -0.00072 -0.00011 -0.00058
In9 0.00003 0.00046 -0.00016

Na3 moved by -0.00187 -0.00097 0.01485; energy -182412.425884
Li1 0.00123 -0.00010 0.00066
Li2 0.00094 0.00076 0.00014
Li3 -0.00056 -0.00006 0.00016
Li4 0.00128 -0.00138 -0.00059
Li5 -0.00083 0.00099 0.00880
Li6 0.00039 0.00105 0.00036
Li7 -0.00190 0.00255 -0.00119
Li8 -0.00013 0.00051 0.00086
Li9 -0.00015 0.00123 -0.00139
C1 -0.00039 -0.00132 -0.00166
C2 -0.00042 -0.00098 -0.00146
C3 0.00129 -0.00191 0.00609
C4 0.00017 -0.00098 0.00061
C5 -0.00108 0.00078 0.00021
C6 0.00003 -0.00009 -0.00054
C7 0.00160 -0.00090 0.00060
C8 -0.00032 -0.00123 -0.00033
C9 0.00050 0.00109 -0.00030
C10 0.00109 -0.00036 -0.00088
C11 -0.00247 0.00327 0.00610
C12 -0.00210 0.00376 0.00409
Na1 0.00029 0.00020 0.00136
Na2 0.00036 -0.00004 0.00025
Na3 0.00714 -0.00865 -0.03888
Na4 -0.00290 -0.00113 -0.00339
Na5 0.00012 0.00013 0.00075
Na6 0.00057 0.00010 0.00031
Na7 -0.00028 -0.00035 0.00132
Na8 -0.00100 -0.00156 0.00004
Na9 0.00011 -0.00031 0.00077
Cu1 -0.00043 -0.00026 -0.00012
Cu2 0.00000 0.00008 -0.00034
Cu3 0.00038 0.00001 -0.00007
Cu4 -0.00052 0.00003 -0.00022
Cu5 0.00101 0.00047 -0.00016
Cu6 -0.00039 -0.00066 0.00032
Cu7 0.00115 -0.00029 0.00033
Cu8 -0.00046 0.00052 -0.00046
Cu9 -0.00002 -0.00016 -0.00001
Cu10 -0.00007 0.00011 -0.00025
Cu11 0.00028 -0.00014 0.00027
Cu12 0.00001 0.00051 0.00065
Ga1 -0.00031 -0.00002 -0.00052
Ga2 0.00356 -0.00128 0.00183
Ga3 0.00016 -0.00072 -0.00019
Ga4 -0.00034 -0.00051 0.00095
Ga5 0.00053 -0.00002 -0.00043
Ga6 -0.00015 0.00079 -0.00066
Ga7 0.00003 0.00082 0.00037
Ga8 0.00273 0.00805 0.00421
Ga9 -0.00031 0.00030 -0.00037
In1 -0.00019 -0.00023 0.00024
In2 -0.00291 0.00197 0.00806
In3 -0.00584 -0.00414 0.00496
In4 0.00025 -0.00014 -0.00151
In5 0.00033 0.00027 -0.00006
In6 0.00012 -0.00038 -0.00007
In7 0.00006 0.00006 0.00025
In8 -0.00076 -0.00020 -0.00066
In9 -0.00048 0.00008 0.00078

Na3 moved by 0.00187 0.00097 -0.01485; energy -182412.425879
Li1 0.00087 -0.00025 -0.00181
Li2 0.00166 -0.00079 0.00284
Li3 -0.00068 -0.00023 0.00155
Li4 0.00063 0.00034 -0.00180
Li5 -0.00102 -0.00146 -0.01030
Li6 -0.00051 -0.00049 -0.00097
Li7 -0.00095 0.00128 0.00294
Li8 0.00081 -0.00121 -0.00015
Li9 -0.00093 -0.00094 0.00270
C1 0.00008 -0.00036 0.00156
C2 -0.00054 0.00005 0.00113
C3 -0.00427 0.00539 -0.00441
C4 0.00012 0.00039 -0.00266
C5 -0.00075 -0.00051 0.00251
C6 -0.00081 -0.00058 0.00362
C7 -0.00006 0.00030 -0.00159
C8 0.00126 -0.00173 -0.00128
C9 0.00083 0.00046 0.00172
C10 0.00043 0.00037 0.00093
C11 0.00500 -0.00384 -0.00647
C12 0.00294 -0.00145 -0.00551
Na1 0.00025 0.00025 -0.00041
Na2 0.00029 0.00005 -0.00130
Na3 -0.00654 0.00787 0.04021
Na4 0.00147 -0.00130 0.00483
Na5 0.00027 -0.00032 -0.00196
Na6 0.00057 0.00017 -0.00169
Na7 -0.00032 0.00021 -0.00175
Na8 -0.00005 0.00246 -0.00121
Na9 0.00014 -0.00036 -0.00083
Cu1 -0.00024 -0.00014 0.00002
Cu2 -0.00038 0.00015 -0.00018
Cu3 0.00035 -0.00026 -0.00018
Cu4 -0.00028 0.00012 0.00028
Cu5 0.00073 0.00068 0.00045
Cu6 -0.00021 -0.00075 0.00025
Cu7 0.00099 -0.00082 -0.00012
Cu8 -0.00050 0.00045 -0.00037
Cu9 -0.00009 -0.00010 0.00011
Cu10 -0.00032 -0.00011 -0.00079
Cu11 0.00032 0.00003 0.00018
Cu12 -0.00069 0.00051 0.00078
Ga1 -0.00022 0.00006 -0.00039
Ga2 -0.00059 -0.00053 -0.00368
Ga3 0.00016 -0.00094 0.00001
Ga4 -0.00038 -0.00057 0.00118
Ga5 0.00034 0.00014 -0.00005
Ga6 -0.00006 0.00072 -0.00044
Ga7 0.00023 0.00073 0.00068
Ga8 -0.00401 -0.00440 -0.00733
Ga9 -0.00048 -0.00002 0.00004
In1 -0.00022 -0.00035 0.00021
In2 0.00227 -0.00223 -0.00640
In3 0.00340 0.00339 -0.00355
In4 0.00023 -0.00015 -0.00114
In5 0.00087 0.00015 -0.00008
In6 0.00017 -0.00021 0.00032
In7 -0.00006 0.00007 0.00033
In8 -0.00073 -0.00025 -0.00028
In9 -0.00077 0.00090 -0.00030

Na4 moved by 0.01500 0.00000 -0.00003; energy -182412.425839
Li1 -0.00135 -0.00058 -0.00094
Li2 0.00314 0.00274 0.00300
Li3 -0.00061 -0.00016 0.00084
Li4 0.00003 0.00027 -0.00175
Li5 0.00038 -0.00126 -0.00084
Li6 0.00032 0.00074 0.00007
Li7 -0.00197 0.00328 0.00058
Li8 -0.00019 0.00009 0.00069
Li9 -0.00021 0.00058 0.00070
C1 -0.00021 -0.00062 -0.00019
C2 -0.00040 -0.00025 -0.00027
C3 0.00943 0.00725 -0.00774
C4 0.00316 0.00317 -0.00063
C5 -0.00061 -0.00026 0.00130
C6 -0.00067 0.00033 0.00134
C7 0.00098 -0.00053 -0.00053
C8 0.00050 -0.00178 -0.00082
C9 0.00070 0.00030 0.00122
C10 0.00079 -0.00041 -0.00029
C11 -0.00005 -0.00040 0.00011
C12 0.00671 0.00377 0.00059
Na1 0.00027 0.00020 0.00046
Na2 0.00030 0.00008 -0.00054
Na3 0.01706 -0.00083 0.00061
Na4 -0.04510 -0.01315 0.01569
Na5 0.00019 -0.00011 -0.00035
Na6 0.00058 0.00011 -0.00075
Na7 -0.00027 -0.00005 -0.00095
Na8 0.00083 0.00016 -0.00032
Na9 0.00012 -0.00031 -0.00010
Cu1 -0.00027 -0.00017 -0.00026
Cu2 -0.00030 0.00009 -0.00035
Cu3 0.00031 -0.00023 -0.00011
Cu4 -0.00045 0.00008 0.00014
Cu5 0.00075 0.00059 0.00001
Cu6 -0.00017 -0.00068 0.00025
Cu7 0.00113 -0.00042 0.00001
Cu8 -0.00037 0.00045 -0.00027
Cu9 -0.00007 -0.00010 0.00000
Cu10 -0.00020 0.00006 -0.00005
Cu11 0.00032 -0.00003 0.00018
Cu12 -0.00013 0.00075 0.00042
Ga1 -0.00024 -0.00016 -0.00028
Ga2 0.00223 0.00060 -0.00501
Ga3 0.00030 -0.00068 -0.00003
Ga4 -0.00021 -0.00073 0.00136
Ga5 0.00070 0.00004 -0.00045
Ga6 -0.00019 0.00069 -0.00048
Ga7 0.00005 0.00077 0.00049
Ga8 0.00472 -0.00177 -0.00648
Ga9 -0.00036 0.00033 -0.00025
In1 -0.00031 -0.00026 0.00034
In2 -0.00023 -0.00023 0.00103
In3 -0.00042 -0.00156 0.00121
In4 0.00019 -0.00010 -0.00127
In5 0.00061 0.00014 -0.00014
In6 0.00001 -0.00022 -0.00012
In7 0.00013 -0.00003 0.00026
In8 -0.00073 -0.00015 -0.00068
In9 -0.00062 0.00055 0.00033

Na4 moved by -0.01500 0.00000 0.00003; energy -182412.425846
Li1 0.00346 0.00022 -0.00027
Li2 -0.00055 -0.00282 -0.00003
Li3 -0.00062 -0.00012 0.00087
Li4 0.00189 -0.00130 -0.00065
Li5 -0.00224 0.00075 -0.00087
Li6 -0.00043 -0.00017 -0.00067
Li7 -0.00090 0.00056 0.00117
Li8 0.00085 -0.00080 0.00004
Li9 -0.00086 -0.00025 0.00061
C1 -0.00010 -0.00106 0.00010
C2 -0.00056 -0.00068 -0.00006
C3 -0.01297 -0.00410 0.00981
C4 -0.00314 -0.00374 -0.00147
C5 -0.00121 0.00052 0.00142
C6 -0.00011 -0.00100 0.00176
C7 0.00056 -0.00008 -0.00046
C8 0.00045 -0.00119 -0.00079
C9 0.00063 0.00124 0.00020
C10 0.00074 0.00041 0.00033
C11 0.00277 -0.00040 -0.00065
C12 -0.00561 -0.00152 -0.00199
Na1 0.00027 0.00025 0.00050
Na2 0.00035 -0.00006 -0.00051
Na3 -0.01651 0.00025 0.00085
Na4 0.04411 0.01114 -0.01463
Na5 0.00021 -0.00009 -0.00086
Na6 0.00055 0.00017 -0.00063
Na7 -0.00034 -0.00009 0.00052
Na8 -0.00188 0.00075 -0.00084
Na9 0.00013 -0.00035 0.00004
Cu1 -0.00040 -0.00024 0.00016
Cu2 -0.00008 0.00015 -0.00019
Cu3 0.00043 -0.00003 -0.00015
Cu4 -0.00035 0.00008 -0.00008
Cu5 0.00100 0.00055 0.00027
Cu6 -0.00045 -0.00074 0.00034
Cu7 0.00101 -0.00068 0.00019
Cu8 -0.00058 0.00051 -0.00055
Cu9 -0.00004 -0.00016 0.00010
Cu10 -0.00018 -0.00006 -0.00096
Cu11 0.00028 -0.00009 0.00027
Cu12 -0.00055 0.00026 0.00101
Ga1 -0.00029 0.00020 -0.00063
Ga2 0.00079 -0.00241 0.00320
Ga3 0.00002 -0.00098 -0.00015
Ga4 -0.00051 -0.00036 0.00078
Ga5 0.00017 0.00008 -0.00003
Ga6 -0.00002 0.00082 -0.00062
Ga7 0.00022 0.00079 0.00057
Ga8 -0.00580 0.00543 0.00321
Ga9 -0.00043 -0.00006 -0.00009
In1 -0.00011 -0.00032 0.00012
In2 -0.00051 0.00007 0.00093
In3 -0.00216 0.00069 0.00029
In4 0.00029 -0.00019 -0.00138
In5 0.00059 0.00028 0.00001
In6 0.00028 -0.00038 0.00037
In7 -0.00013 0.00017 0.00032
In8 -0.00076 -0.00029 -0.00025
In9 -0.00064 0.00043 0.00015

Na4 moved by -0.00302 0.01469 0.00002; energy -182412.426010
Li1 0.00124 -0.00237 0.00152
Li2 0.00408 0.00180 0.00263
Li3 -0.00116 0.00049 0.00148
Li4 0.00154 0.00055 -0.00261
Li5 -0.00060 -0.00138 -0.00069
Li6 0.00031 0.00087 -0.00003
Li7 -0.00084 0.00576 0.00070
Li8 0.00003 0.00044 0.00068
Li9 -0.00025 0.00062 0.00043
C1 -0.00019 -0.00073 -0.00031
C2 -0.00042 -0.00046 -0.00061
C3 0.00279 0.00491 -0.00332
C4 0.00129 0.00320 -0.00093
C5 -0.00067 0.00018 0.00231
C6 -0.00064 0.00021 0.00179
C7 0.00092 -0.00116 -0.00015
C8 0.00067 -0.00243 -0.00090
C9 0.00056 0.00048 0.00098
C10 0.00086 -0.00042 -0.00016
C11 0.00096 -0.00156 0.00025
C12 0.00229 0.00786 0.00058
Na1 0.00027 0.00023 0.00057
Na2 0.00031 0.00021 -0.00066
Na3 -0.00285 -0.00247 0.00074
Na4 -0.00363 -0.02235 0.00033
Na5 0.00021 -0.00020 -0.00031
Na6 0.00054 0.00015 -0.00084
Na7 -0.00028 -0.00018 -0.00055
Na8 -0.00123 0.00147 -0.00153
Na9 0.00014 -0.00031 -0.00005
Cu1 -0.00043 -0.00025 0.00003
Cu2 -0.00006 0.00020 -0.00008
Cu3 0.00037 -0.00016 -0.00036
Cu4 -0.00029 0.00018 -0.00021
Cu5 0.00089 0.00057 0.00010
Cu6 -0.00023 -0.00068 0.00061
Cu7 0.00104 -0.00071 0.00035
Cu8 -0.00050 0.00055 -0.00044
Cu9 -0.00016 0.00004 0.00027
Cu10 -0.00025 0.00029 -0.00095
Cu11 0.00038 -0.00015 0.00036
Cu12 -0.00044 0.00067 0.00048
Ga1 -0.00034 0.00014 -0.00062
Ga2 0.00311 -0.00098 -0.00327
Ga3 -0.00001 -0.00101 -0.00011
Ga4 -0.00031 -0.00051 0.00133
Ga5 0.00023 0.00027 0.00002
Ga6 0.00000 0.00080 -0.00070
Ga7 0.00032 0.00073 0.00065
Ga8 -0.00512 0.00487 0.00219
Ga9 -0.00037 -0.00005 0.00001
In1 -0.00009 -0.00034 -0.00003
In2 -0.00030 -0.00010 0.00059
In3 -0.00332 0.00201 -0.00062
In4 0.00031 -0.00010 -0.00125
In5 0.00047 0.00036 -0.00010
In6 0.00021 -0.00029 0.00035
In7 -0.00011 0.00023 0.00012
In8 -0.00072 -0.00037 -0.00021
In9 -0.00049 0.00037 0.00018

Na4 moved by 0.00302 -0.01469 -0.00002; energy -182412.426045
Li1 0.00087 0.00199 -0.00272
Li2 -0.00152 -0.00185 0.00034
Li3 -0.00006 -0.00081 0.00021
Li4 0.00036 -0.00158 0.00024
Li5 -0.00126 0.00086 -0.00104
Li6 -0.00043 -0.00030 -0.00057
Li7 -0.00198 -0.00181 0.00105
Li8 0.00065 -0.00115 0.00005
Li9 -0.00083 -0.00028 0.00088
C1 -0.00011 -0.00094 0.00021
C2 -0.00054 -0.00046 0.00028
C3 -0.00597 -0.00137 0.00501
C4 -0.00111 -0.00362 -0.00129
C5 -0.00116 0.00008 0.00041
C6 -0.00015 -0.00088 0.00132
C7 0.00063 0.00056 -0.00086
C8 0.00026 -0.00052 -0.00071
C9 0.00077 0.00106 0.00044
C10 0.00067 0.00043 0.00020
C11 0.00176 0.00076 -0.00078
C12 -0.00114 -0.00559 -0.00198
Na1 0.00027 0.00022 0.00038
Na2 0.00034 -0.00020 -0.00038
Na3 0.00336 0.00174 0.00074
Na4 0.00213 0.01969 0.00119
Na5 0.00018 -0.00001 -0.00089
Na6 0.00059 0.00012 -0.00055
Na7 -0.00033 0.00004 0.00012
Na8 0.00020 -0.00055 0.00038
Na9 0.00012 -0.00036 -0.00001
Cu1 -0.00024 -0.00016 -0.00013
Cu2 -0.00032 0.00004 -0.00046
Cu3 0.00037 -0.00010 0.00011
Cu4 -0.00051 -0.00002 0.00028
Cu5 0.00085 0.00058 0.00018
Cu6 -0.00039 -0.00073 -0.00003
Cu7 0.00111 -0.00040 -0.00015
Cu8 -0.00045 0.00042 -0.00038
Cu9 0.00005 -0.00030 -0.00017
Cu10 -0.00014 -0.00029 -0.00006
Cu11 0.00022 0.00003 0.00009
Cu12 -0.00024 0.00034 0.00095
Ga1 -0.00019 -0.00010 -0.00030
Ga2 -0.00008 -0.00087 0.00152
Ga3 0.00033 -0.00066 -0.00007
Ga4 -0.00041 -0.00058 0.00081
Ga5 0.00064 -0.00015 -0.00049
Ga6 -0.00021 0.00071 -0.00040
Ga7 -0.00006 0.00082 0.00041
Ga8 0.00405 -0.00112 -0.00541
Ga9 -0.00043 0.00033 -0.00035
In1 -0.00033 -0.00024 0.00049
In2 -0.00044 -0.00006 0.00139
In3 0.00066 -0.00277 0.00202
In4 0.00017 -0.00018 -0.00140
In5 0.00073 0.00005 -0.00004
In6 0.00009 -0.00030 -0.00010
In7 0.00010 -0.00010 0.00046
In8 -0.00076 -0.00007 -0.00072
In9 -0.00076 0.00061 0.00030

Na4 moved by -0.00187 -0.00097 0.01485; energy -182412.425854
Li1 0.00096 0.00294 0.01007
Li2 0.00178 0.00027 -0.00031
Li3 -0.00045 -0.00020 0.00007
Li4 0.00078 -0.00264 0.00042
Li5 -0.00124 0.00081 0.00014
Li6 0.00008 0.00057 -0.00016
Li7 -0.00156 0.00192 -0.00092
Li8 0.00019 0.00041 0.00071
Li9 -0.00053 0.00033 -0.00048
C1 -0.00011 -0.00125 -0.00123
C2 -0.00036 -0.00133 -0.00149
C3 -0.01104 -0.00382 0.00944
C4 -0.00107 -0.00178 0.00032
C5 -0.00155 0.00082 -0.00097
C6 -0.00020 -0.00029 -0.00043
C7 0.00138 -0.00049 0.00035
C8 -0.00019 -0.00058 -0.00025
C9 0.00060 0.00133 -0.00043
C10 0.00099 -0.00006 -0.00068
C11 0.00036 -0.00171 0.00100
C12 0.00234 0.00231 0.00363
Na1 0.00029 0.00021 0.00132
Na2 0.00037 -0.00022 0.00029
Na3 -0.00199 0.00027 -0.00334
Na4 0.02062 0.00455 -0.03813
Na5 0.00019 0.00024 0.00057
Na6 0.00056 0.00012 0.00047
Na7 -0.00035 -0.00029 0.00152
Na8 -0.00034 -0.00112 -0.00015
Na9 0.00011 -0.00034 0.00077
Cu1 -0.00036 -0.00026 -0.00004
Cu2 0.00005 0.00028 -0.00027
Cu3 0.00031 -0.00012 -0.00003
Cu4 -0.00056 0.00005 -0.00006
Cu5 0.00088 0.00059 0.00016
Cu6 -0.00028 -0.00077 0.00039
Cu7 0.00092 -0.00052 0.00025
Cu8 -0.00050 0.00042 -0.00047
Cu9 -0.00011 -0.00019 0.00012
Cu10 -0.00044 0.00000 -0.00048
Cu11 0.00036 -0.00013 0.00022
Cu12 -0.00053 0.00018 0.00122
Ga1 -0.00026 0.00001 -0.00061
Ga2 -0.00248 -0.00454 0.00910
Ga3 0.00014 -0.00079 -0.00018
Ga4 -0.00026 -0.00057 0.00061
Ga5 0.00039 0.00012 -0.00022
Ga6 -0.00014 0.00080 -0.00068
Ga7 -0.00001 0.00085 0.00026
Ga8 -0.00681 0.00650 0.00502
Ga9 -0.00048 0.00041 -0.00044
In1 -0.00018 -0.00023 0.00022
In2 0.00022 -0.00020 0.00184
In3 0.00007 -0.00294 0.00316
In4 0.00023 -0.00022 -0.00169
In5 0.00052 0.00039 0.00006
In6 0.00013 -0.00035 0.00002
In7 0.00003 0.00007 0.00034
In8 -0.00077 -0.00027 -0.00072
In9 -0.00071 0.00048 0.00072

Na4 moved by 0.00187 0.00097 -0.01485; energy -182412.425879
Li1 0.00114 -0.00321 -0.01098
Li2 0.00085 -0.00029 0.00329
Li3 -0.00079 -0.00008 0.00164
Li4 0.00112 0.00158 -0.00280
Li5 -0.00063 -0.00132 -0.00188
Li6 -0.00020 -0.00001 -0.00045
Li7 -0.00130 0.00191 0.00267
Li8 0.00048 -0.00111 0.00001
Li9 -0.00054 0.00000 0.00180
C1 -0.00020 -0.00043 0.00114
C2 -0.00060 0.00039 0.00116
C3 0.00765 0.00721 -0.00768
C4 0.00101 0.00119 -0.00233
C5 -0.00029 -0.00055 0.00366
C6 -0.00059 -0.00037 0.00352
C7 0.00016 -0.00012 -0.00134
C8 0.00113 -0.00238 -0.00136
C9 0.00073 0.00022 0.00185
C10 0.00053 0.00007 0.00073
C11 0.00236 0.00092 -0.00154
C12 -0.00122 -0.00006 -0.00506
Na1 0.00025 0.00023 -0.00036
Na2 0.00028 0.00023 -0.00134
Na3 0.00255 -0.00097 0.00482
Na4 -0.02197 -0.00696 0.03958
Na5 0.00020 -0.00044 -0.00178
Na6 0.00057 0.00015 -0.00185
Na7 -0.00026 0.00015 -0.00195
Na8 -0.00071 0.00203 -0.00103
Na9 0.00015 -0.00033 -0.00083
Cu1 -0.00031 -0.00014 -0.00006
Cu2 -0.00044 -0.00004 -0.00027
Cu3 0.00043 -0.00013 -0.00022
Cu4 -0.00024 0.00010 0.00012
Cu5 0.00087 0.00056 0.00011
Cu6 -0.00033 -0.00064 0.00018
Cu7 0.00122 -0.00058 -0.00005
Cu8 -0.00046 0.00055 -0.00036
Cu9 0.00000 -0.00007 -0.00003
Cu10 0.00006 0.00000 -0.00056
Cu11 0.00024 0.00002 0.00022
Cu12 -0.00015 0.00084 0.00020
Ga1 -0.00027 0.00004 -0.00030
Ga2 0.00572 0.00289 -0.01131
Ga3 0.00018 -0.00088 0.00000
Ga4 -0.00046 -0.00051 0.00152
Ga5 0.00048 0.00000 -0.00026
Ga6 -0.00007 0.00071 -0.00042
Ga7 0.00027 0.00071 0.00079
Ga8 0.00581 -0.00285 -0.00824
Ga9 -0.00031 -0.00013 0.00010
In1 -0.00024 -0.00035 0.00023
In2 -0.00098 0.00005 0.00010
In3 -0.00270 0.00212 -0.00169
In4 0.00025 -0.00007 -0.00096
In5 0.00068 0.00001 -0.00021
In6 0.00016 -0.00024 0.00023
In7 -0.00004 0.00006 0.00024
In8 -0.00072 -0.00018 -0.00022
In9 -0.00054 0.00050 -0.00024

Na5 moved by 0.01500 0.00000 -0.00003; energy -182412.425888
Li1 0.00294 0.00257 0.00293
Li2 0.00132 -0.00002 0.00144
Li3 -0.00062 -0.00017 0.00085
Li4 0.00110 -0.00045 -0.00125
Li5 0.00246 -0.00353 -0.00628
Li6 0.00241 0.00274 -0.00365
Li7 -0.00147 0.00196 0.00088
Li8 0.00175 -0.00354 0.00589
Li9 -0.00048 0.00017 0.00059
C1 0.01195 -0.00091 -0.00079
C2 0.00498 -0.00028 -0.00063
C3 -0.00149 0.00177 0.00089
C4 -0.00039 -0.00021 -0.00096
C5 0.00060 0.00023 0.00081
C6 0.00072 0.00020 0.00226
C7 0.00069 -0.00018 -0.00051
C8 0.00023 -0.00158 -0.00079
C9 0.00155 0.00113 0.00143
C10 0.00275 -0.00009 -0.00085
C11 0.00183 -0.00026 0.00073
C12 0.00117 0.00053 -0.00152
Na1 0.00542 0.00006 0.00118
Na2 0.00131 -0.00092 -0.00036
Na3 0.00029 -0.00033 0.00066
Na4 -0.00072 -0.00121 0.00072
Na5 -0.03847 -0.00012 0.00010
Na6 -0.00006 0.00065 -0.00095
Na7 0.00058 -0.00035 -0.00018
Na8 -0.00065 0.00036 -0.00066
Na9 -0.00035 0.00064 0.00063
Cu1 -0.00030 -0.00019 0.00000
Cu2 -0.00018 0.00011 -0.00029
Cu3 0.00041 -0.00015 -0.00014
Cu4 -0.00044 0.00011 0.00001
Cu5 0.00088 0.00060 0.00012
Cu6 -0.00029 -0.00072 0.00034
Cu7 0.00108 -0.00054 0.00014
Cu8 -0.00052 0.00055 -0.00043
Cu9 -0.00001 -0.00011 0.00015
Cu10 -0.00016 0.00000 -0.00054
Cu11 0.00049 -0.00005 0.00034
Cu12 -0.00034 0.00050 0.00073
Ga1 -0.00018 0.00032 -0.00085
Ga2 0.00150 -0.00087 -0.00082
Ga3 0.00026 -0.00094 -0.00034
Ga4 -0.00036 -0.00053 0.00099
Ga5 0.00045 0.00012 -0.00019
Ga6 -0.00010 0.00078 -0.00041
Ga7 -0.00015 0.00090 0.00042
Ga8 -0.00059 0.00191 -0.00161
Ga9 -0.00037 0.00009 -0.00018
In1 -0.00011 -0.00021 0.00055
In2 -0.00036 -0.00006 0.00102
In3 -0.00124 -0.00044 0.00076
In4 0.00006 -0.00051 -0.00270
In5 0.00057 0.00021 -0.00002
In6 0.00022 -0.00037 0.00016
In7 0.00001 0.00015 0.00031
In8 -0.00091 -0.00003 -0.00035
In9 -0.00065 0.00050 0.00022

Na5 moved by -0.01500 0.00000 0.00003; energy -182412.425891
Li1 -0.00083 -0.00294 -0.00412
Li2 0.00128 -0.00002 0.00153
Li3 -0.00061 -0.00012 0.00086
Li4 0.00081 -0.00059 -0.00113
Li5 -0.00434 0.00297 0.00448
Li6 -0.00252 -0.00214 0.00299
Li7 -0.00138 0.00189 0.00087
Li8 -0.00103 0.00285 -0.00520
Li9 -0.00059 0.00017 0.00072
C1 -0.01104 -0.00074 0.00047
C2 -0.00672 -0.00064 -0.00010
C3 -0.00157 0.00179 0.00074
C4 0.00056 -0.00023 -0.00123
C5 -0.00245 0.00005 0.00191
C6 -0.00146 -0.00083 0.00084
C7 0.00085 -0.00043 -0.00049
C8 0.00071 -0.00139 -0.00082
C9 -0.00019 0.00041 -0.00001
C10 -0.00127 0.00003 0.00090
C11 0.00088 -0.00055 -0.00124
C12 -0.00014 0.00158 -0.00007
Na1 -0.00487 0.00038 -0.00014
Na2 -0.00067 0.00097 -0.00070
Na3 0.00025 -0.00035 0.00081
Na4 -0.00070 -0.00124 0.00073
Na5 0.03834 -0.00009 -0.00050
Na6 0.00120 -0.00037 -0.00045
Na7 -0.00119 0.00019 -0.00025
Na8 -0.00041 0.00056 -0.00051
Na9 0.00059 -0.00131 -0.00070
Cu1 -0.00037 -0.00021 -0.00011
Cu2 -0.00020 0.00012 -0.00024
Cu3 0.00033 -0.00011 -0.00011
Cu4 -0.00036 0.00004 0.00005
Cu5 0.00086 0.00056 0.00017
Cu6 -0.00033 -0.00069 0.00024
Cu7 0.00106 -0.00056 0.00007
Cu8 -0.00044 0.00041 -0.00040
Cu9 -0.00010 -0.00015 -0.00005
Cu10 -0.00022 0.00000 -0.00048
Cu11 0.00011 -0.00007 0.00012
Cu12 -0.00034 0.00051 0.00069
Ga1 -0.00035 -0.00028 -0.00007
Ga2 0.00154 -0.00094 -0.00095
Ga3 0.00006 -0.00072 0.00016
Ga4 -0.00036 -0.00056 0.00114
Ga5 0.00043 0.00000 -0.00029
Ga6 -0.00011 0.00074 -0.00069
Ga7 0.00041 0.00066 0.00064
Ga8 -0.00061 0.00187 -0.00147
Ga9 -0.00043 0.00019 -0.00016
In1 -0.00031 -0.00037 -0.00009
In2 -0.00038 -0.00011 0.00095
In3 -0.00135 -0.00045 0.00076
In4 0.00044 0.00022 -0.00002
In5 0.00063 0.00020 -0.00011
In6 0.00007 -0.00023 0.00009
In7 -0.00002 -0.00002 0.00027
In8 -0.00058 -0.00043 -0.00058
In9 -0.00061 0.00048 0.00026

Na5 moved by -0.00302 0.01469 0.00002; energy -182412.425964
Li1 0.00391 -0.00027 0.00279
Li2 0.00132 0.00006 0.00157
Li3 -0.00060 -0.00010 0.00072
Li4 0.00241 0.00114 -0.00135
Li5 -0.00568 0.00056 0.00484
Li6 0.00284 0.00011 -0.00305
Li7 -0.00133 0.00178 0.00076
Li8 -0.00349 0.00039 -0.00664
Li9 -0.00060 0.00001 0.00048
C1 -0.00211 0.00466 0.00003
C2 -0.00184 0.00359 -0.00018
C3 -0.00166 0.00119 0.00075
C4 0.00018 -0.00027 -0.00171
C5 -0.00381 -0.00242 0.00177
C6 0.00242 0.00226 0.00080
C7 0.00110 -0.00032 -0.00001
C8 0.00008 -0.00210 -0.00020
C9 -0.00206 -0.00218 -0.00031
C10 0.00307 0.00740 -0.00050
C11 0.00118 0.00067 0.00040
C12 0.00011 0.00222 -0.00171
Na1 -0.00070 -0.00095 0.00005
Na2 -0.00074 0.00231 -0.00064
Na3 0.00029 -0.00046 0.00097
Na4 -0.00072 -0.00132 0.00105
Na5 0.00792 -0.02812 0.00228
Na6 0.00094 0.00316 -0.00367
Na7 -0.00070 0.00177 -0.00028
Na8 -0.00151 0.00220 -0.00064
Na9 0.00081 0.00256 0.00279
Cu1 -0.00027 -0.00024 -0.00008
Cu2 -0.00021 0.00011 -0.00017
Cu3 0.00034 -0.00007 -0.00009
Cu4 -0.00040 0.00009 0.00004
Cu5 0.00086 0.00055 0.00020
Cu6 -0.00030 -0.00062 0.00022
Cu7 0.00108 -0.00056 0.00015
Cu8 -0.00044 0.00041 -0.00045
Cu9 -0.00002 -0.00011 0.00012
Cu10 -0.00021 0.00005 -0.00052
Cu11 0.00024 0.00011 0.00037
Cu12 -0.00032 0.00052 0.00069
Ga1 -0.00003 0.00003 -0.00079
Ga2 0.00156 -0.00095 -0.00083
Ga3 -0.00003 -0.00072 0.00030
Ga4 -0.00030 -0.00052 0.00112
Ga5 0.00046 -0.00001 -0.00039
Ga6 -0.00013 0.00071 -0.00078
Ga7 0.00036 0.00038 0.00075
Ga8 -0.00065 0.00193 -0.00162
Ga9 -0.00041 0.00019 -0.00018
In1 -0.00001 -0.00024 0.00035
In2 -0.00034 -0.00012 0.00095
In3 -0.00132 -0.00039 0.00077
In4 -0.00015 -0.00009 -0.00093
In5 0.00062 0.00026 -0.00012
In6 0.00010 -0.00011 0.00005
In7 -0.00007 0.00006 0.00030
In8 -0.00040 -0.00064 -0.00083
In9 -0.00062 0.00048 0.00025

Na5 moved by 0.00302 -0.01469 -0.00002; energy -182412.425957
Li1 -0.00183 -0.00005 -0.00395
Li2 0.00128 -0.00010 0.00140
Li3 -0.00063 -0.00018 0.00099
Li4 -0.00050 -0.00218 -0.00104
Li5 0.00385 -0.00104 -0.00663
Li6 -0.00294 0.00042 0.00243
Li7 -0.00153 0.00206 0.00099
Li8 0.00415 -0.00113 0.00730
Li9 -0.00047 0.00032 0.00084
C1 0.00174 -0.00633 -0.00010
C2 0.00092 -0.00450 -0.00017
C3 -0.00140 0.00237 0.00088
C4 0.00000 -0.00018 -0.00049
C5 0.00199 0.00272 0.00095
C6 -0.00314 -0.00353 0.00211
C7 0.00044 -0.00028 -0.00098
C8 0.00086 -0.00086 -0.00141
C9 0.00339 0.00370 0.00174
C10 -0.00159 -0.00661 0.00024
C11 0.00151 -0.00146 -0.00093
C12 0.00093 -0.00012 0.00011
Na1 0.00124 0.00141 0.00089
Na2 0.00137 -0.00228 -0.00042
Na3 0.00026 -0.00022 0.00050
Na4 -0.00070 -0.00112 0.00039
Na5 -0.00756 0.02775 -0.00282
Na6 0.00018 -0.00294 0.00233
Na7 0.00010 -0.00191 -0.00016
Na8 0.00046 -0.00128 -0.00054
Na9 -0.00054 -0.00319 -0.00281
Cu1 -0.00040 -0.00017 -0.00002
Cu2 -0.00017 0.00013 -0.00037
Cu3 0.00040 -0.00019 -0.00015
Cu4 -0.00040 0.00007 0.00002
Cu5 0.00089 0.00060 0.00008
Cu6 -0.00031 -0.00079 0.00036
Cu7 0.00106 -0.00055 0.00006
Cu8 -0.00052 0.00056 -0.00038
Cu9 -0.00009 -0.00014 -0.00002
Cu10 -0.00018 -0.00005 -0.00049
Cu11 0.00036 -0.00023 0.00008
Cu12 -0.00036 0.00049 0.00074
Ga1 -0.00050 0.00001 -0.00012
Ga2 0.00148 -0.00086 -0.00094
Ga3 0.00035 -0.00094 -0.00048
Ga4 -0.00042 -0.00057 0.00102
Ga5 0.00041 0.00013 -0.00009
Ga6 -0.00008 0.00080 -0.00032
Ga7 -0.00010 0.00118 0.00030
Ga8 -0.00055 0.00185 -0.00145
Ga9 -0.00038 0.00009 -0.00016
In1 -0.00041 -0.00034 0.00010
In2 -0.00040 -0.00004 0.00102
In3 -0.00127 -0.00049 0.00075
In4 0.00065 -0.00021 -0.00179
In5 0.00057 0.00015 -0.00001
In6 0.00019 -0.00048 0.00020
In7 0.00007 0.00007 0.00028
In8 -0.00107 0.00019 -0.00011
In9 -0.00063 0.00050 0.00024

Na5 moved by -0.00187 -0.00097 0.01485; energy -182412.425862
Li1 0.00431 0.00349 0.00192
Li2 0.00138 0.00013 0.00205
Li3 -0.00068 -0.00026 0.00156
Li4 0.00081 -0.00070 -0.00081
Li5 -0.00688 0.00499 0.00401
Li6 -0.00416 -0.00342 0.00260
Li7 -0.00094 0.00129 0.00242
Li8 0.00640 -0.00615 0.00759
Li9 -0.00089 -0.00018 0.00193
C1 -0.00491 -0.00103 0.00762
C2 0.00093 -0.00102 0.00163
C3 -0.00159 0.00188 0.00007
C4 0.00009 -0.00105 -0.00203
C5 -0.00207 -0.00021 0.00168
C6 0.00054 -0.00136 0.00526
C7 0.00015 0.00023 -0.00171
C8 0.00102 -0.00106 -0.00188
C9 0.00226 0.00165 0.00127
C10 -0.00141 -0.00065 0.00419
C11 0.00066 -0.00104 -0.00392
C12 0.00168 0.00123 -0.00544
Na1 0.00056 0.00018 0.00083
Na2 0.00037 -0.00024 -0.00170
Na3 -0.00013 0.00007 0.00206
Na4 -0.00046 -0.00088 0.00193
Na5 0.00519 0.00436 -0.04113
Na6 0.00051 -0.00211 -0.00067
Na7 -0.00053 0.00001 -0.00133
Na8 -0.00040 0.00032 0.00020
Na9 0.00046 0.00129 -0.00063
Cu1 -0.00049 -0.00015 0.00014
Cu2 -0.00024 0.00010 -0.00035
Cu3 0.00045 -0.00013 -0.00046
Cu4 -0.00041 -0.00009 0.00002
Cu5 0.00092 0.00056 0.00022
Cu6 -0.00038 -0.00067 0.00013
Cu7 0.00111 -0.00057 0.00000
Cu8 -0.00043 0.00056 -0.00043
Cu9 -0.00017 -0.00022 -0.00002
Cu10 -0.00017 0.00000 -0.00071
Cu11 0.00029 -0.00002 -0.00075
Cu12 -0.00029 0.00047 0.00073
Ga1 -0.00053 -0.00012 -0.00027
Ga2 0.00136 -0.00096 -0.00096
Ga3 0.00011 -0.00094 -0.00034
Ga4 -0.00034 -0.00064 0.00098
Ga5 0.00045 0.00012 -0.00008
Ga6 -0.00001 0.00059 -0.00055
Ga7 0.00015 0.00101 0.00068
Ga8 -0.00062 0.00184 -0.00207
Ga9 -0.00038 0.00019 -0.00022
In1 0.00004 -0.00009 0.00030
In2 -0.00036 0.00005 0.00085
In3 -0.00129 -0.00045 0.00026
In4 -0.00064 -0.00036 0.01382
In5 0.00065 0.00022 -0.00019
In6 0.00008 -0.00019 0.00023
In7 0.00000 0.00003 0.00025
In8 -0.00059 -0.00048 -0.00038
In9 -0.00051 0.00058 -0.00041

Na5 moved by 0.00187 0.00097 -0.01485; energy -182412.425883
Li1 -0.00226 -0.00387 -0.00304
Li2 0.00122 -0.00017 0.00093
Li3 -0.00056 -0.00002 0.00015
Li4 0.00110 -0.00033 -0.00157
Li5 0.00512 -0.00560 -0.00575
Li6 0.00412 0.00406 -0.00322
Li7 -0.00192 0.00257 -0.00068
Li8 -0.00586 0.00556 -0.00692
Li9 -0.00018 0.00052 -0.00061
C1 0.00465 -0.00064 -0.00768
C2 -0.00184 0.00009 -0.00200
C3 -0.00147 0.00168 0.00155
C4 0.00008 0.00062 -0.00018
C5 0.00023 0.00047 0.00104
C6 -0.00131 0.00067 -0.00218
C7 0.00139 -0.00084 0.00071
C8 -0.00009 -0.00190 0.00026
C9 -0.00092 -0.00010 0.00017
C10 0.00292 0.00075 -0.00420
C11 0.00204 0.00025 0.00343
C12 -0.00066 0.00088 0.00388
Na1 -0.00003 0.00026 0.00012
Na2 0.00029 0.00025 0.00065
Na3 0.00068 -0.00076 -0.00059
Na4 -0.00097 -0.00158 -0.00049
Na5 -0.00484 -0.00467 0.03923
Na6 0.00062 0.00235 -0.00072
Na7 -0.00008 -0.00014 0.00090
Na8 -0.00066 0.00059 -0.00136
Na9 -0.00020 -0.00195 0.00056
Cu1 -0.00018 -0.00026 -0.00025
Cu2 -0.00014 0.00014 -0.00019
Cu3 0.00028 -0.00013 0.00022
Cu4 -0.00039 0.00024 0.00004
Cu5 0.00083 0.00059 0.00007
Cu6 -0.00023 -0.00074 0.00046
Cu7 0.00103 -0.00053 0.00021
Cu8 -0.00053 0.00041 -0.00039
Cu9 0.00006 -0.00004 0.00012
Cu10 -0.00022 0.00000 -0.00030
Cu11 0.00031 -0.00010 0.00120
Cu12 -0.00039 0.00055 0.00070
Ga1 0.00000 0.00017 -0.00065
Ga2 0.00168 -0.00085 -0.00082
Ga3 0.00022 -0.00073 0.00017
Ga4 -0.00038 -0.00045 0.00116
Ga5 0.00043 0.00000 -0.00040
Ga6 -0.00020 0.00093 -0.00054
Ga7 0.00011 0.00055 0.00038
Ga8 -0.00057 0.00194 -0.00101
Ga9 -0.00042 0.00009 -0.00012
In1 -0.00046 -0.00049 0.00016
In2 -0.00039 -0.00021 0.00113
In3 -0.00129 -0.00044 0.00125
In4 0.00109 0.00008 -0.01577
In5 0.00055 0.00019 0.00005
In6 0.00021 -0.00041 0.00003
In7 -0.00001 0.00010 0.00033
In8 -0.00089 0.00003 -0.00055
In9 -0.00075 0.00040 0.00089

Na6 moved by 0.01500 0.00000 -0.00003; energy -182412.426093
Li1 0.00098 -0.00011 -0.00033
Li2 0.00127 -0.00002 0.00151
Li3 -0.00061 -0.00011 0.00085
Li4 0.00101 -0.00050 -0.00105
Li5 -0.00082 -0.00019 -0.00102
Li6 0.00004 0.00022 -0.00029
Li7 -0.00143 0.00194 0.00089
Li8 0.00028 -0.00040 0.00038
Li9 -0.00054 0.00017 0.00067
C1 -0.00024 -0.00094 -0.00006
C2 -0.00066 -0.00015 -0.00041
C3 -0.00151 0.00176 0.00083
C4 0.00012 -0.00023 -0.00108
C5 0.00054 -0.00001 0.00049
C6 0.00066 -0.00063 0.00192
C7 0.00077 -0.00031 -0.00048
C8 0.00046 -0.00150 -0.00084
C9 0.00037 0.00096 0.00079
C10 0.00067 0.00002 0.00005
C11 0.00134 -0.00041 -0.00023
C12 0.00053 0.00106 -0.00078
Na1 0.00103 -0.00025 0.00038
Na2 -0.00026 0.00016 -0.00036
Na3 0.00026 -0.00036 0.00073
Na4 -0.00070 -0.00125 0.00072
Na5 -0.00044 0.00015 -0.00072
Na6 -0.01099 0.00120 -0.00071
Na7 0.00480 0.00015 -0.00003
Na8 -0.00054 0.00047 -0.00072
Na9 0.00097 -0.00091 0.00006
Cu1 -0.00043 -0.00013 0.00004
Cu2 -0.00029 0.00014 -0.00024
Cu3 0.00042 -0.00022 -0.00013
Cu4 -0.00084 0.00004 -0.00005
Cu5 0.00085 0.00052 0.00024
Cu6 -0.00043 -0.00068 0.00027
Cu7 0.00108 -0.00055 0.00010
Cu8 -0.00052 0.00063 -0.00051
Cu9 -0.00014 -0.00010 0.00020
Cu10 -0.00029 -0.00003 -0.00039
Cu11 0.00033 -0.00007 0.00038
Cu12 -0.00038 0.00050 0.00072
Ga1 -0.00032 -0.00085 -0.00254
Ga2 0.00154 -0.00094 -0.00087
Ga3 0.00030 -0.00081 -0.00008
Ga4 -0.00041 -0.00059 0.00101
Ga5 0.00057 0.00004 -0.00024
Ga6 -0.00052 0.00095 -0.00006
Ga7 0.00544 0.00171 -0.00019
Ga8 -0.00067 0.00188 -0.00134
Ga9 -0.00044 0.00011 -0.00015
In1 -0.00017 -0.00013 0.00029
In2 -0.00043 -0.00007 0.00099
In3 -0.00133 -0.00049 0.00067
In4 0.00010 -0.00009 -0.00120
In5 0.00060 0.00021 -0.00016
In6 0.00008 -0.00018 -0.00035
In7 0.00030 -0.00144 0.00315
In8 -0.00077 0.00021 -0.00091
In9 -0.00061 0.00044 0.00020

Na6 moved by -0.01500 0.00000 0.00003; energy -182412.426088
Li1 0.00113 -0.00024 -0.00081
Li2 0.00133 -0.00002 0.00147
Li3 -0.00063 -0.00018 0.00086
Li4 0.00091 -0.00053 -0.00133
Li5 -0.00105 -0.00033 -0.00071
Li6 -0.00015 0.00034 -0.00031
Li7 -0.00143 0.00191 0.00086
Li8 0.00039 -0.00030 0.00034
Li9 -0.00053 0.00016 0.00065
C1 -0.00007 -0.00074 -0.00002
C2 -0.00030 -0.00078 0.00008
C3 -0.00155 0.00179 0.00079
C4 0.00005 -0.00021 -0.00112
C5 -0.00238 0.00028 0.00225
C6 -0.00143 -0.00005 0.00120
C7 0.00077 -0.00030 -0.00051
C8 0.00048 -0.00147 -0.00078
C9 0.00095 0.00058 0.00064
C10 0.00086 -0.00001 0.00000
C11 0.00136 -0.00039 -0.00028
C12 0.00049 0.00105 -0.00081
Na1 -0.00049 0.00071 0.00058
Na2 0.00091 -0.00013 -0.00068
Na3 0.00029 -0.00032 0.00074
Na4 -0.00073 -0.00120 0.00073
Na5 0.00082 -0.00037 -0.00048
Na6 0.01219 -0.00094 -0.00084
Na7 -0.00542 -0.00028 -0.00049
Na8 -0.00052 0.00045 -0.00045
Na9 -0.00071 0.00022 -0.00012
Cu1 -0.00024 -0.00028 -0.00015
Cu2 -0.00010 0.00010 -0.00029
Cu3 0.00032 -0.00003 -0.00012
Cu4 0.00003 0.00012 0.00012
Cu5 0.00089 0.00064 0.00004
Cu6 -0.00019 -0.00074 0.00031
Cu7 0.00106 -0.00055 0.00011
Cu8 -0.00044 0.00034 -0.00032
Cu9 0.00003 -0.00016 -0.00010
Cu10 -0.00009 0.00003 -0.00063
Cu11 0.00028 -0.00005 0.00007
Cu12 -0.00030 0.00051 0.00071
Ga1 -0.00020 0.00090 0.00164
Ga2 0.00150 -0.00087 -0.00090
Ga3 0.00002 -0.00085 -0.00009
Ga4 -0.00031 -0.00049 0.00111
Ga5 0.00030 0.00008 -0.00025
Ga6 0.00030 0.00056 -0.00105
Ga7 -0.00523 -0.00014 0.00143
Ga8 -0.00053 0.00190 -0.00173
Ga9 -0.00035 0.00017 -0.00019
In1 -0.00025 -0.00045 0.00016
In2 -0.00031 -0.00009 0.00099
In3 -0.00126 -0.00040 0.00085
In4 0.00037 -0.00022 -0.00146
In5 0.00060 0.00020 0.00002
In6 0.00022 -0.00041 0.00059
In7 -0.00032 0.00157 -0.00255
In8 -0.00070 -0.00062 -0.00003
In9 -0.00064 0.00054 0.00028

Na6 moved by -0.00302 0.01469 0.00002; energy -182412.426038
Li1 0.00109 -0.00024 -0.00099
Li2 0.00134 -0.00001 0.00150
Li3 -0.00062 -0.00016 0.00088
Li4 0.00089 -0.00061 -0.00100
Li5 -0.00092 -0.00027 -0.00112
Li6 -0.00019 0.00054 -0.00033
Li7 -0.00146 0.00193 0.00084
Li8 0.00042 -0.00016 0.00030
Li9 -0.00051 0.00018 0.00060
C1 -0.00017 -0.00117 -0.00005
C2 -0.00025 -0.00101 0.00026
C3 -0.00152 0.00183 0.00085
C4 0.00001 -0.00013 -0.00105
C5 -0.00124 0.00162 0.00079
C6 -0.00092 0.00109 0.00203
C7 0.00076 -0.00033 -0.00053
C8 0.00047 -0.00150 -0.00085
C9 0.00067 0.00051 0.00036
C10 0.00095 -0.00031 -0.00001
C11 0.00144 -0.00045 -0.00027
C12 0.00043 0.00106 -0.00075
Na1 -0.00039 0.00124 0.00083
Na2 0.00080 0.00250 0.00145
Na3 0.00031 -0.00034 0.00070
Na4 -0.00075 -0.00121 0.00071
Na5 0.00083 0.00303 -0.00254
Na6 0.00396 -0.01834 0.00052
Na7 -0.00161 -0.00139 -0.00021
Na8 -0.00047 0.00034 -0.00042
Na9 -0.00049 0.00069 -0.00029
Cu1 -0.00033 -0.00032 -0.00004
Cu2 -0.00014 0.00008 -0.00014
Cu3 0.00041 -0.00020 -0.00025
Cu4 -0.00036 -0.00008 0.00000
Cu5 0.00094 0.00056 0.00016
Cu6 -0.00035 -0.00069 0.00033
Cu7 0.00110 -0.00058 0.00005
Cu8 -0.00050 0.00049 -0.00017
Cu9 -0.00015 -0.00018 -0.00013
Cu10 -0.00014 0.00002 -0.00045
Cu11 0.00045 -0.00014 0.00011
Cu12 -0.00034 0.00045 0.00079
Ga1 -0.00113 0.00034 0.00167
Ga2 0.00145 -0.00081 -0.00098
Ga3 0.00043 -0.00125 -0.00022
Ga4 -0.00026 -0.00071 0.00106
Ga5 0.00048 0.00019 -0.00004
Ga6 -0.00005 0.00063 -0.00060
Ga7 -0.00092 0.00100 0.00068
Ga8 -0.00057 0.00180 -0.00160
Ga9 -0.00033 0.00020 -0.00032
In1 -0.00063 -0.00026 0.00031
In2 -0.00039 0.00002 0.00091
In3 -0.00120 -0.00059 0.00084
In4 0.00117 0.00469 0.00114
In5 0.00053 0.00014 0.00002
In6 0.00031 -0.00031 0.00007
In7 -0.00129 0.00072 -0.00265
In8 -0.00032 0.00522 -0.00293
In9 -0.00074 0.00063 0.00016

Na6 moved by 0.00302 -0.01469 -0.00002; energy -182412.426035
Li1 0.00102 -0.00012 -0.00016
Li2 0.00126 -0.00003 0.00148
Li3 -0.00061 -0.00013 0.00083
Li4 0.00103 -0.00042 -0.00138
Li5 -0.00095 -0.00025 -0.00061
Li6 0.00007 0.00003 -0.00028
Li7 -0.00140 0.00192 0.00090
Li8 0.00025 -0.00054 0.00042
Li9 -0.00056 0.00016 0.00072
C1 -0.00013 -0.00051 -0.00004
C2 -0.00070 0.00008 -0.00058
C3 -0.00155 0.00173 0.00078
C4 0.00016 -0.00031 -0.00115
C5 -0.00058 -0.00137 0.00196
C6 0.00014 -0.00175 0.00110
C7 0.00077 -0.00028 -0.00047
C8 0.00047 -0.00147 -0.00076
C9 0.00065 0.00103 0.00106
C10 0.00057 0.00031 0.00005
C11 0.00126 -0.00035 -0.00024
C12 0.00059 0.00105 -0.00084
Na1 0.00092 -0.00077 0.00014
Na2 -0.00017 -0.00252 -0.00255
Na3 0.00024 -0.00034 0.00077
Na4 -0.00068 -0.00124 0.00074
Na5 -0.00042 -0.00318 0.00129
Na6 -0.00283 0.01868 -0.00220
Na7 0.00101 0.00125 -0.00021
Na8 -0.00059 0.00058 -0.00075
Na9 0.00076 -0.00137 0.00023
Cu1 -0.00035 -0.00009 -0.00006
Cu2 -0.00024 0.00015 -0.00039
Cu3 0.00033 -0.00006 0.00000
Cu4 -0.00044 0.00023 0.00007
Cu5 0.00080 0.00059 0.00012
Cu6 -0.00027 -0.00072 0.00025
Cu7 0.00104 -0.00053 0.00016
Cu8 -0.00046 0.00048 -0.00066
Cu9 0.00004 -0.00008 0.00023
Cu10 -0.00024 -0.00001 -0.00057
Cu11 0.00015 0.00002 0.00035
Cu12 -0.00034 0.00057 0.00063
Ga1 0.00058 -0.00030 -0.00255
Ga2 0.00159 -0.00100 -0.00080
Ga3 -0.00011 -0.00042 0.00004
Ga4 -0.00046 -0.00037 0.00107
Ga5 0.00039 -0.00007 -0.00044
Ga6 -0.00016 0.00088 -0.00050
Ga7 0.00118 0.00055 0.00037
Ga8 -0.00063 0.00197 -0.00148
Ga9 -0.00046 0.00008 -0.00002
In1 0.00021 -0.00031 0.00014
In2 -0.00035 -0.00018 0.00106
In3 -0.00139 -0.00030 0.00067
In4 -0.00068 -0.00476 -0.00368
In5 0.00067 0.00027 -0.00016
In6 -0.00001 -0.00028 0.00018
In7 0.00130 -0.00059 0.00327
In8 -0.00118 -0.00595 0.00211
In9 -0.00051 0.00035 0.00033

Na6 moved by -0.00187 -0.00097 0.01485; energy -182412.425989
Li1 0.00202 -0.00158 0.00102
Li2 0.00140 0.00011 0.00217
Li3 -0.00067 -0.00024 0.00146
Li4 0.00205 0.00061 0.00003
Li5 -0.00192 -0.00155 0.00031
Li6 -0.00008 0.00029 0.00015
Li7 -0.00132 0.00183 0.00169
Li8 0.00036 -0.00047 0.00081
Li9 -0.00049 0.00025 0.00142
C1 -0.00003 0.00003 0.00082
C2 -0.00067 0.00055 -0.00042
C3 -0.00168 0.00178 -0.00001
C4 -0.00005 0.00012 -0.00291
C5 -0.00332 -0.00222 0.00780
C6 0.00146 0.00156 0.00838
C7 0.00058 -0.00027 -0.00132
C8 0.00047 -0.00235 -0.00188
C9 0.00050 -0.00030 0.00090
C10 0.00088 -0.00037 0.00031
C11 0.00129 -0.00036 -0.00104
C12 0.00050 0.00192 -0.00226
Na1 0.00018 0.00002 -0.00070
Na2 0.00067 0.00287 -0.00048
Na3 0.00031 -0.00049 0.00173
Na4 -0.00077 -0.00139 0.00186
Na5 0.00000 -0.00341 -0.00066
Na6 0.00196 0.00261 -0.02762
Na7 -0.00074 0.00001 0.00030
Na8 -0.00111 0.00145 0.00103
Na9 -0.00001 -0.00005 -0.00123
Cu1 -0.00002 -0.00034 -0.00039
Cu2 -0.00017 0.00019 -0.00031
Cu3 0.00040 -0.00019 -0.00005
Cu4 -0.00033 0.00015 0.00007
Cu5 0.00083 0.00059 -0.00003
Cu6 -0.00044 -0.00074 0.00019
Cu7 0.00106 -0.00050 0.00011
Cu8 -0.00063 0.00065 -0.00065
Cu9 -0.00002 -0.00014 -0.00004
Cu10 -0.00015 -0.00001 -0.00087
Cu11 0.00029 0.00031 0.00051
Cu12 -0.00025 0.00049 0.00060
Ga1 -0.00188 0.00177 0.00246
Ga2 0.00140 -0.00094 -0.00076
Ga3 0.00025 -0.00102 0.00021
Ga4 -0.00012 -0.00060 0.00114
Ga5 0.00041 0.00001 -0.00024
Ga6 0.00027 0.00108 -0.00038
Ga7 -0.00105 0.00075 0.00200
Ga8 -0.00064 0.00193 -0.00222
Ga9 -0.00044 0.00022 -0.00022
In1 -0.00040 -0.00051 0.00042
In2 -0.00037 0.00003 0.00085
In3 -0.00116 -0.00051 0.00040
In4 0.00046 0.00277 -0.00014
In5 0.00059 0.00018 -0.00016
In6 -0.00054 -0.00078 0.00107
In7 0.00248 -0.00258 0.00426
In8 -0.00095 -0.00378 0.00068
In9 -0.00064 0.00052 -0.00004

Na6 moved by 0.00187 0.00097 -0.01485; energy -182412.425949
Li1 0.00008 0.00123 -0.00218
Li2 0.00120 -0.00015 0.00080
Li3 -0.00056 -0.00005 0.00025
Li4 -0.00014 -0.00165 -0.00242
Li5 0.00006 0.00105 -0.00205
Li6 -0.00004 0.00027 -0.00076
Li7 -0.00154 0.00202 0.00005
Li8 0.00031 -0.00023 -0.00009
Li9 -0.00058 0.00008 -0.00011
C1 -0.00028 -0.00171 -0.00092
C2 -0.00029 -0.00148 0.00009
C3 -0.00138 0.00178 0.00164
C4 0.00023 -0.00057 0.00073
C5 0.00155 0.00254 -0.00560
C6 -0.00228 -0.00225 -0.00589
C7 0.00095 -0.00034 0.00033
C8 0.00048 -0.00061 0.00028
C9 0.00082 0.00185 0.00051
C10 0.00064 0.00037 -0.00027
C11 0.00141 -0.00044 0.00053
C12 0.00052 0.00018 0.00069
Na1 0.00036 0.00042 0.00166
Na2 -0.00003 -0.00288 -0.00056
Na3 0.00024 -0.00019 -0.00027
Na4 -0.00065 -0.00107 -0.00042
Na5 0.00040 0.00324 -0.00054
Na6 -0.00083 -0.00236 0.02768
Na7 0.00015 -0.00015 -0.00072
Na8 0.00005 -0.00053 -0.00221
Na9 0.00026 -0.00061 0.00118
Cu1 -0.00064 -0.00007 0.00029
Cu2 -0.00021 0.00004 -0.00022
Cu3 0.00034 -0.00007 -0.00019
Cu4 -0.00047 0.00000 -0.00001
Cu5 0.00091 0.00056 0.00031
Cu6 -0.00018 -0.00067 0.00040
Cu7 0.00108 -0.00060 0.00010
Cu8 -0.00032 0.00032 -0.00018
Cu9 -0.00008 -0.00012 0.00013
Cu10 -0.00023 0.00001 -0.00015
Cu11 0.00031 -0.00043 -0.00005
Cu12 -0.00043 0.00052 0.00083
Ga1 0.00128 -0.00165 -0.00327
Ga2 0.00164 -0.00087 -0.00102
Ga3 0.00007 -0.00065 -0.00038
Ga4 -0.00060 -0.00048 0.00099
Ga5 0.00046 0.00010 -0.00024
Ga6 -0.00048 0.00044 -0.00071
Ga7 0.00127 0.00081 -0.00096
Ga8 -0.00055 0.00184 -0.00086
Ga9 -0.00035 0.00006 -0.00013
In1 -0.00002 -0.00007 0.00005
In2 -0.00038 -0.00019 0.00113
In3 -0.00142 -0.00038 0.00112
In4 0.00002 -0.00305 -0.00252
In5 0.00061 0.00023 0.00002
In6 0.00082 0.00018 -0.00080
In7 -0.00241 0.00263 -0.00358
In8 -0.00052 0.00330 -0.00163
In9 -0.00062 0.00047 0.00052

Na7 moved by 0.01500 0.00000 -0.00003; energy -182412.426042
Li1 0.00383 0.00225 -0.00436
Li2 0.00128 -0.00003 0.00147
Li3 -0.00062 -0.00017 0.00085
Li4 0.00215 -0.00422 -0.00625
Li5 -0.00019 -0.00428 0.00344
Li6 -0.00043 0.00030 -0.00026
Li7 -0.00141 0.00191 0.00088
Li8 0.00051 -0.00015 0.00042
Li9 -0.00056 0.00014 0.00065
C1 0.00052 0.00046 0.00003
C2 0.00033 -0.00241 0.00017
C3 -0.00191 0.00203 0.00083
C4 0.00304 -0.00064 -0.00105
C5 -0.00351 0.00136 0.00323
C6 0.00090 0.00005 0.00070
C7 0.00065 -0.00033 -0.00049
C8 0.00043 -0.00121 -0.00077
C9 0.00304 0.00148 0.00121
C10 0.00130 0.00028 -0.00022
C11 0.00132 -0.00044 -0.00041
C12 0.00034 0.00109 -0.00079
Na1 -0.00039 0.00051 0.00073
Na2 0.00148 -0.00038 -0.00057
Na3 0.00024 -0.00030 0.00075
Na4 -0.00068 -0.00119 0.00067
Na5 0.00108 -0.00031 -0.00073
Na6 0.00568 -0.00015 -0.00047
Na7 -0.01836 0.00170 0.00008
Na8 0.00076 0.00181 0.00204
Na9 -0.00070 0.00012 -0.00042
Cu1 -0.00033 -0.00017 -0.00004
Cu2 -0.00014 0.00011 -0.00027
Cu3 0.00036 -0.00008 -0.00012
Cu4 -0.00022 0.00007 0.00005
Cu5 0.00088 0.00061 0.00003
Cu6 -0.00027 -0.00072 0.00030
Cu7 0.00108 -0.00056 0.00012
Cu8 -0.00051 0.00046 -0.00042
Cu9 -0.00002 -0.00012 0.00002
Cu10 -0.00015 0.00001 -0.00055
Cu11 0.00024 -0.00006 0.00020
Cu12 -0.00034 0.00051 0.00072
Ga1 -0.00007 0.00004 -0.00006
Ga2 0.00151 -0.00088 -0.00090
Ga3 0.00015 -0.00091 -0.00010
Ga4 -0.00029 -0.00054 0.00118
Ga5 0.00033 0.00005 -0.00022
Ga6 -0.00005 0.00088 -0.00072
Ga7 0.00117 0.00038 0.00052
Ga8 -0.00056 0.00189 -0.00163
Ga9 -0.00039 0.00015 -0.00018
In1 -0.00020 -0.00028 0.00021
In2 -0.00034 -0.00008 0.00098
In3 -0.00127 -0.00042 0.00083
In4 0.00011 -0.00010 -0.00128
In5 0.00059 0.00021 -0.00005
In6 0.00016 -0.00017 0.00024
In7 0.00010 0.00010 -0.00002
In8 -0.00103 -0.00017 -0.00045
In9 -0.00063 0.00052 0.00024

Na7 moved by -0.01500 0.00000 0.00003; energy -182412.426041
Li1 -0.00174 -0.00254 0.00316
Li2 0.00133 -0.00001 0.00151
Li3 -0.00062 -0.00012 0.00086
Li4 -0.00029 0.00315 0.00383
Li5 -0.00162 0.00379 -0.00518
Li6 0.00031 0.00027 -0.00034
Li7 -0.00145 0.00194 0.00087
Li8 0.00016 -0.00055 0.00030
Li9 -0.00051 0.00019 0.00066
C1 -0.00083 -0.00213 -0.00013
C2 -0.00128 0.00147 -0.00049
C3 -0.00115 0.00152 0.00079
C4 -0.00286 0.00021 -0.00114
C5 0.00211 -0.00117 -0.00061
C6 -0.00229 -0.00058 0.00226
C7 0.00089 -0.00027 -0.00051
C8 0.00052 -0.00175 -0.00085
C9 -0.00166 0.00012 0.00021
C10 0.00019 -0.00028 0.00027
C11 0.00137 -0.00036 -0.00011
C12 0.00069 0.00101 -0.00079
Na1 0.00093 -0.00008 0.00021
Na2 -0.00083 0.00036 -0.00049
Na3 0.00031 -0.00038 0.00072
Na4 -0.00075 -0.00126 0.00077
Na5 -0.00069 0.00014 -0.00047
Na6 -0.00454 0.00042 -0.00082
Na7 0.01788 -0.00200 -0.00017
Na8 -0.00180 -0.00091 -0.00324
Na9 0.00096 -0.00077 0.00034
Cu1 -0.00034 -0.00023 -0.00005
Cu2 -0.00024 0.00012 -0.00026
Cu3 0.00038 -0.00017 -0.00013
Cu4 -0.00058 0.00008 0.00001
Cu5 0.00086 0.00055 0.00025
Cu6 -0.00035 -0.00070 0.00028
Cu7 0.00106 -0.00054 0.00008
Cu8 -0.00045 0.00050 -0.00040
Cu9 -0.00009 -0.00014 0.00008
Cu10 -0.00023 -0.00001 -0.00047
Cu11 0.00036 -0.00005 0.00025
Cu12 -0.00034 0.00050 0.00071
Ga1 -0.00046 0.00000 -0.00085
Ga2 0.00153 -0.00093 -0.00087
Ga3 0.00017 -0.00075 -0.00008
Ga4 -0.00043 -0.00054 0.00095
Ga5 0.00054 0.00007 -0.00025
Ga6 -0.00016 0.00063 -0.00038
Ga7 -0.00091 0.00117 0.00049
Ga8 -0.00064 0.00189 -0.00145
Ga9 -0.00040 0.00013 -0.00016
In1 -0.00022 -0.00029 0.00024
In2 -0.00040 -0.00008 0.00100
In3 -0.00132 -0.00046 0.00068
In4 0.00038 -0.00019 -0.00138
In5 0.00060 0.00021 -0.00009
In6 0.00013 -0.00042 0.00001
In7 -0.00011 0.00003 0.00060
In8 -0.00046 -0.00027 -0.00048
In9 -0.00063 0.00046 0.00025

Na7 moved by -0.00302 0.01469 0.00002; energy -182412.425979
Li1 0.00398 -0.00031 -0.00369
Li2 0.00129 -0.00004 0.00157
Li3 -0.00061 -0.00013 0.00095
Li4 -0.00349 0.00205 0.00645
Li5 -0.00599 0.00420 -0.00900
Li6 -0.00158 0.00264 -0.00040
Li7 -0.00151 0.00213 0.00080
Li8 0.00165 0.00124 0.00006
Li9 -0.00047 0.00046 0.00063
C1 0.00021 -0.00619 0.00079
C2 -0.00149 -0.00313 0.00033
C3 -0.00120 0.00340 0.00116
C4 -0.00092 0.00178 -0.00059
C5 0.00083 0.00347 -0.00050
C6 -0.00009 0.00230 0.00279
C7 0.00054 -0.00052 -0.00083
C8 0.00098 -0.00258 -0.00122
C9 0.00348 0.00964 0.00142
C10 -0.00228 -0.00335 0.00072
C11 0.00183 -0.00127 -0.00007
C12 0.00024 0.00097 -0.00010
Na1 0.00054 0.00291 0.00387
Na2 -0.00014 0.00213 -0.00058
Na3 0.00028 -0.00043 0.00045
Na4 -0.00071 -0.00134 0.00051
Na5 -0.00025 0.00173 -0.00042
Na6 -0.00025 -0.00108 -0.00072
Na7 0.00522 -0.02559 -0.00166
Na8 0.00104 0.00001 0.00168
Na9 0.00046 0.00303 -0.00341
Cu1 -0.00032 -0.00010 0.00007
Cu2 -0.00017 0.00012 -0.00020
Cu3 0.00041 -0.00016 -0.00016
Cu4 -0.00044 0.00006 -0.00001
Cu5 0.00089 0.00052 0.00008
Cu6 -0.00031 -0.00067 0.00028
Cu7 0.00108 -0.00056 0.00010
Cu8 -0.00050 0.00057 -0.00045
Cu9 -0.00005 -0.00014 0.00008
Cu10 -0.00017 0.00000 -0.00048
Cu11 0.00036 -0.00005 0.00014
Cu12 -0.00032 0.00052 0.00080
Ga1 -0.00034 0.00014 -0.00015
Ga2 0.00154 -0.00091 -0.00095
Ga3 0.00017 -0.00088 -0.00007
Ga4 -0.00038 -0.00048 0.00106
Ga5 0.00053 0.00012 -0.00015
Ga6 -0.00001 0.00072 -0.00028
Ga7 -0.00051 0.00228 0.00067
Ga8 -0.00057 0.00185 -0.00139
Ga9 -0.00040 0.00018 -0.00023
In1 -0.00027 -0.00033 0.00028
In2 -0.00038 -0.00003 0.00094
In3 -0.00124 -0.00056 0.00070
In4 0.00034 -0.00037 -0.00150
In5 0.00057 0.00017 -0.00008
In6 0.00017 -0.00032 -0.00009
In7 0.00011 0.00020 -0.00001
In8 -0.00065 -0.00054 -0.00020
In9 -0.00070 0.00054 0.00022

Na7 moved by 0.00302 -0.01469 -0.00002; energy -182412.425978
Li1 -0.00187 -0.00009 0.00254
Li2 0.00132 0.00000 0.00140
Li3 -0.00063 -0.00016 0.00076
Li4 0.00545 -0.00309 -0.00893
Li5 0.00405 -0.00470 0.00714
Li6 0.00147 -0.00207 -0.00021
Li7 -0.00135 0.00172 0.00094
Li8 -0.00099 -0.00193 0.00065
Li9 -0.00060 -0.00012 0.00069
C1 -0.00049 0.00453 -0.00089
C2 0.00049 0.00224 -0.00066
C3 -0.00186 0.00014 0.00046
C4 0.00109 -0.00218 -0.00161
C5 -0.00262 -0.00327 0.00321
C6 -0.00077 -0.00290 0.00029
C7 0.00100 -0.00009 -0.00016
C8 -0.00004 -0.00039 -0.00039
C9 -0.00215 -0.00906 -0.00027
C10 0.00378 0.00336 -0.00067
C11 0.00087 0.00047 -0.00043
C12 0.00078 0.00115 -0.00149
Na1 0.00001 -0.00242 -0.00286
Na2 0.00081 -0.00212 -0.00048
Na3 0.00027 -0.00025 0.00102
Na4 -0.00072 -0.00111 0.00093
Na5 0.00063 -0.00193 -0.00079
Na6 0.00138 0.00136 -0.00069
Na7 -0.00571 0.02632 0.00171
Na8 -0.00210 0.00094 -0.00285
Na9 -0.00022 -0.00375 0.00341
Cu1 -0.00035 -0.00030 -0.00017
Cu2 -0.00021 0.00012 -0.00033
Cu3 0.00033 -0.00009 -0.00008
Cu4 -0.00037 0.00010 0.00008
Cu5 0.00086 0.00063 0.00020
Cu6 -0.00030 -0.00074 0.00030
Cu7 0.00107 -0.00054 0.00010
Cu8 -0.00046 0.00039 -0.00038
Cu9 -0.00006 -0.00012 0.00002
Cu10 -0.00021 0.00001 -0.00054
Cu11 0.00024 -0.00007 0.00031
Cu12 -0.00036 0.00050 0.00063
Ga1 -0.00019 -0.00010 -0.00076
Ga2 0.00150 -0.00090 -0.00083
Ga3 0.00015 -0.00078 -0.00011
Ga4 -0.00034 -0.00060 0.00107
Ga5 0.00034 0.00000 -0.00033
Ga6 -0.00020 0.00079 -0.00081
Ga7 0.00078 -0.00073 0.00033
Ga8 -0.00063 0.00193 -0.00169
Ga9 -0.00039 0.00009 -0.00011
In1 -0.00015 -0.00025 0.00018
In2 -0.00036 -0.00013 0.00104
In3 -0.00135 -0.00033 0.00081
In4 0.00015 0.00008 -0.00115
In5 0.00062 0.00025 -0.00005
In6 0.00013 -0.00027 0.00035
In7 -0.00012 -0.00007 0.00059
In8 -0.00084 0.00010 -0.00074
In9 -0.00056 0.00044 0.00026

Na7 moved by -0.00187 -0.00097 0.01485; energy -182412.425910
Li1 -0.00349 -0.00374 0.00242
Li2 0.00147 0.00045 0.00287
Li3 -0.00071 -0.00017 0.00151
Li4 -0.00405 0.00621 0.00394
Li5 0.00399 -0.00675 0.00293
Li6 0.00002 0.00033 0.00006
Li7 -0.00141 0.00184 0.00174
Li8 0.00027 -0.00045 0.00062
Li9 -0.00046 0.00025 0.00149
C1 -0.00009 -0.00014 0.00203
C2 -0.00034 0.00129 0.00082
C3 -0.00176 -0.00038 -0.00127
C4 0.00028 0.00281 -0.00090
C5 0.00007 -0.00273 0.00436
C6 -0.00058 0.00172 0.00571
C7 0.00052 -0.00032 -0.00135
C8 0.00086 -0.00244 -0.00156
C9 0.00123 0.00085 0.00611
C10 -0.00018 -0.00041 -0.00014
C11 0.00084 -0.00011 -0.00101
C12 0.00102 0.00202 -0.00187
Na1 0.00041 0.00233 0.00075
Na2 0.00015 0.00016 -0.00164
Na3 0.00086 -0.00103 0.00232
Na4 -0.00144 -0.00171 0.00235
Na5 0.00014 -0.00025 -0.00172
Na6 0.00013 0.00030 -0.00017
Na7 0.00182 -0.00030 -0.03622
Na8 0.00202 0.00293 0.00178
Na9 0.00006 -0.00346 0.00052
Cu1 -0.00035 -0.00033 -0.00022
Cu2 -0.00027 0.00011 -0.00053
Cu3 0.00038 -0.00018 -0.00032
Cu4 -0.00048 0.00008 -0.00027
Cu5 0.00086 0.00063 0.00009
Cu6 -0.00033 -0.00084 0.00006
Cu7 0.00105 -0.00055 0.00014
Cu8 -0.00048 0.00057 -0.00060
Cu9 -0.00003 -0.00021 0.00012
Cu10 -0.00025 0.00001 -0.00079
Cu11 0.00029 -0.00013 0.00004
Cu12 -0.00027 0.00049 0.00055
Ga1 -0.00022 0.00015 -0.00073
Ga2 0.00148 -0.00100 -0.00097
Ga3 0.00018 -0.00075 -0.00007
Ga4 -0.00030 -0.00068 0.00087
Ga5 0.00050 0.00003 -0.00011
Ga6 -0.00010 0.00087 -0.00108
Ga7 0.00001 0.00130 0.01053
Ga8 -0.00065 0.00189 -0.00217
Ga9 -0.00045 0.00019 -0.00004
In1 -0.00019 -0.00033 0.00015
In2 -0.00045 -0.00008 0.00067
In3 -0.00140 -0.00030 0.00042
In4 0.00032 -0.00021 -0.00129
In5 0.00072 0.00016 -0.00031
In6 0.00021 -0.00041 -0.00015
In7 -0.00005 0.00002 0.00019
In8 -0.00082 -0.00004 -0.00042
In9 -0.00055 0.00042 -0.00017

Na7 moved by 0.00187 0.00097 -0.01485; energy -182412.425906
Li1 0.00567 0.00344 -0.00358
Li2 0.00114 -0.00049 0.00009
Li3 -0.00052 -0.00012 0.00021
Li4 0.00606 -0.00737 -0.00636
Li5 -0.00592 0.00631 -0.00466
Li6 -0.00014 0.00023 -0.00066
Li7 -0.00145 0.00201 0.00001
Li8 0.00040 -0.00025 0.00011
Li9 -0.00062 0.00009 -0.00017
C1 -0.00022 -0.00152 -0.00212
C2 -0.00062 -0.00222 -0.00117
C3 -0.00131 0.00393 0.00291
C4 -0.00006 -0.00315 -0.00187
C5 -0.00187 0.00298 -0.00169
C6 -0.00019 -0.00237 -0.00260
C7 0.00102 -0.00029 0.00035
C8 0.00008 -0.00052 -0.00006
C9 0.00012 0.00072 -0.00470
C10 0.00169 0.00040 0.00020
C11 0.00186 -0.00069 0.00049
C12 0.00000 0.00008 0.00028
Na1 0.00013 -0.00187 0.00020
Na2 0.00050 -0.00014 0.00058
Na3 -0.00032 0.00036 -0.00085
Na4 0.00002 -0.00074 -0.00091
Na5 0.00026 0.00004 0.00050
Na6 0.00098 -0.00003 -0.00121
Na7 -0.00258 0.00007 0.03597
Na8 -0.00311 -0.00204 -0.00295
Na9 0.00020 0.00275 -0.00058
Cu1 -0.00032 -0.00007 0.00011
Cu2 -0.00011 0.00012 0.00000
Cu3 0.00035 -0.00007 0.00007
Cu4 -0.00033 0.00007 0.00034
Cu5 0.00088 0.00052 0.00019
Cu6 -0.00029 -0.00058 0.00053
Cu7 0.00109 -0.00055 0.00007
Cu8 -0.00048 0.00039 -0.00023
Cu9 -0.00008 -0.00005 -0.00002
Cu10 -0.00014 -0.00001 -0.00023
Cu11 0.00031 0.00002 0.00041
Cu12 -0.00041 0.00053 0.00088
Ga1 -0.00031 -0.00012 -0.00018
Ga2 0.00156 -0.00081 -0.00080
Ga3 0.00014 -0.00091 -0.00011
Ga4 -0.00042 -0.00041 0.00127
Ga5 0.00037 0.00009 -0.00037
Ga6 -0.00010 0.00064 -0.00002
Ga7 0.00027 0.00027 -0.00895
Ga8 -0.00054 0.00190 -0.00090
Ga9 -0.00034 0.00009 -0.00030
In1 -0.00023 -0.00024 0.00031
In2 -0.00029 -0.00008 0.00131
In3 -0.00118 -0.00058 0.00109
In4 0.00017 -0.00008 -0.00136
In5 0.00047 0.00026 0.00017
In6 0.00008 -0.00018 0.00040
In7 0.00004 0.00011 0.00039
In8 -0.00067 -0.00041 -0.00051
In9 -0.00071 0.00056 0.00065

Na8 moved by 0.01500 0.00000 -0.00003; energy -182412.425845
Li1 0.00277 -0.00066 0.00004
Li2 0.00153 -0.00015 -0.00055
Li3 -0.00060 0.00002 0.00209
Li4 0.01472 -0.00023 -0.00125
Li5 -0.00217 0.00046 -0.00025
Li6 0.00173 -0.00033 -0.00079
Li7 -0.00204 0.00210 0.00114
Li8 -0.00110 0.00003 -0.00040
Li9 0.00040 0.00033 0.00086
C1 -0.00029 -0.00065 -0.00010
C2 -0.00060 -0.00054 -0.00011
C3 0.00659 0.00769 -0.00159
C4 0.00230 -0.00046 -0.00412
C5 -0.00049 -0.00132 0.00034
C6 0.00338 -0.00100 0.00009
C7 0.00524 0.00261 0.00065
C8 0.00183 0.00062 0.00068
C9 0.00183 -0.00124 0.00189
C10 0.00464 -0.00053 0.00178
C11 0.00130 -0.00034 -0.00001
C12 0.00036 0.00119 -0.00096
Na1 0.00030 0.00017 0.00050
Na2 0.00156 0.00222 -0.00375
Na3 -0.00044 0.00023 0.00021
Na4 0.00064 -0.00167 0.00104
Na5 0.00008 -0.00113 -0.00056
Na6 0.00056 0.00019 -0.00128
Na7 0.00097 0.00180 0.00266
Na8 -0.04405 -0.00981 0.00270
Na9 0.00016 -0.00031 0.00072
Cu1 -0.00034 -0.00022 -0.00003
Cu2 -0.00023 0.00012 -0.00028
Cu3 0.00037 -0.00013 -0.00011
Cu4 -0.00039 0.00010 -0.00004
Cu5 0.00088 0.00055 0.00018
Cu6 -0.00032 -0.00073 0.00032
Cu7 0.00105 -0.00054 0.00008
Cu8 -0.00047 0.00050 -0.00043
Cu9 -0.00006 -0.00013 0.00005
Cu10 -0.00014 0.00003 -0.00053
Cu11 0.00028 -0.00005 0.00023
Cu12 -0.00035 0.00047 0.00074
Ga1 -0.00024 0.00005 -0.00056
Ga2 0.00154 -0.00086 -0.00086
Ga3 0.00014 -0.00087 -0.00009
Ga4 -0.00040 -0.00052 0.00105
Ga5 0.00039 0.00007 -0.00021
Ga6 -0.00011 0.00075 -0.00057
Ga7 0.00016 0.00070 0.00057
Ga8 -0.00028 0.00201 -0.00203
Ga9 -0.00036 0.00009 -0.00015
In1 -0.00019 -0.00031 0.00022
In2 -0.00030 -0.00003 0.00098
In3 -0.00136 -0.00059 0.00075
In4 0.00022 -0.00005 -0.00132
In5 0.00064 0.00028 0.00000
In6 0.00017 -0.00028 0.00016
In7 -0.00002 0.00007 0.00027
In8 -0.00070 -0.00030 -0.00046
In9 -0.00066 0.00052 0.00040

Na8 moved by -0.01500 0.00000 0.00003; energy -182412.425859
Li1 -0.00066 0.00032 -0.00117
Li2 0.00107 0.00011 0.00352
Li3 -0.00062 -0.00031 -0.00038
Li4 -0.01278 -0.00082 -0.00105
Li5 0.00029 -0.00099 -0.00147
Li6 -0.00184 0.00088 0.00019
Li7 -0.00082 0.00175 0.00060
Li8 0.00178 -0.00071 0.00113
Li9 -0.00147 -0.00001 0.00045
C1 -0.00002 -0.00103 0.00000
C2 -0.00036 -0.00039 -0.00022
C3 -0.00921 -0.00379 0.00296
C4 -0.00193 0.00013 0.00182
C5 -0.00147 0.00172 0.00252
C6 -0.00420 0.00034 0.00305
C7 -0.00380 -0.00333 -0.00165
C8 -0.00110 -0.00382 -0.00240
C9 -0.00037 0.00265 -0.00032
C10 -0.00308 0.00053 -0.00169
C11 0.00140 -0.00046 -0.00050
C12 0.00067 0.00091 -0.00063
Na1 0.00024 0.00027 0.00045
Na2 -0.00089 -0.00222 0.00273
Na3 0.00098 -0.00091 0.00127
Na4 -0.00207 -0.00077 0.00039
Na5 0.00032 0.00093 -0.00065
Na6 0.00058 0.00008 -0.00011
Na7 -0.00159 -0.00192 -0.00307
Na8 0.04264 0.01062 -0.00391
Na9 0.00009 -0.00036 -0.00078
Cu1 -0.00033 -0.00018 -0.00007
Cu2 -0.00015 0.00012 -0.00025
Cu3 0.00037 -0.00012 -0.00014
Cu4 -0.00041 0.00006 0.00011
Cu5 0.00086 0.00060 0.00011
Cu6 -0.00030 -0.00069 0.00026
Cu7 0.00109 -0.00056 0.00013
Cu8 -0.00049 0.00047 -0.00040
Cu9 -0.00005 -0.00013 0.00005
Cu10 -0.00024 -0.00002 -0.00049
Cu11 0.00032 -0.00006 0.00022
Cu12 -0.00033 0.00055 0.00069
Ga1 -0.00029 -0.00001 -0.00036
Ga2 0.00150 -0.00095 -0.00091
Ga3 0.00018 -0.00080 -0.00009
Ga4 -0.00032 -0.00057 0.00108
Ga5 0.00048 0.00005 -0.00027
Ga6 -0.00010 0.00076 -0.00053
Ga7 0.00011 0.00085 0.00048
Ga8 -0.00092 0.00176 -0.00105
Ga9 -0.00043 0.00019 -0.00019
In1 -0.00023 -0.00027 0.00023
In2 -0.00044 -0.00013 0.00100
In3 -0.00122 -0.00029 0.00076
In4 0.00026 -0.00024 -0.00132
In5 0.00056 0.00014 -0.00014
In6 0.00013 -0.00032 0.00009
In7 0.00002 0.00006 0.00031
In8 -0.00079 -0.00015 -0.00047
In9 -0.00060 0.00046 0.00008

Na8 moved by -0.00302 0.01469 0.00002; energy -182412.425948
Li1 0.00030 0.00200 -0.00027
Li2 0.00089 -0.00091 0.00178
Li3 -0.00044 -0.00039 0.00211
Li4 -0.00257 -0.00495 -0.00083
Li5 0.00031 0.00428 0.00018
Li6 -0.00075 0.00250 -0.00066
Li7 -0.00184 0.00314 0.00176
Li8 0.00125 0.00511 -0.00025
Li9 -0.00019 0.00118 0.00154
C1 -0.00029 -0.00254 -0.00006
C2 -0.00054 -0.00225 -0.00009
C3 0.00235 0.00624 -0.00124
C4 0.00040 0.00084 -0.00122
C5 -0.00244 0.00593 0.00345
C6 -0.00221 0.00016 0.00167
C7 0.00301 0.00327 -0.00073
C8 0.00239 0.00254 0.00054
C9 -0.00118 0.00663 -0.00161
C10 -0.00084 0.00061 -0.00041
C11 0.00128 -0.00243 -0.00076
C12 0.00127 -0.00147 -0.00045
Na1 0.00024 0.00035 0.00048
Na2 0.00194 -0.00038 -0.00328
Na3 0.00062 0.00139 -0.00101
Na4 -0.00129 -0.00018 -0.00089
Na5 0.00012 0.00183 -0.00064
Na6 0.00058 0.00000 0.00040
Na7 0.00077 -0.00064 0.00182
Na8 -0.00170 -0.03178 0.00083
Na9 0.00008 -0.00044 -0.00113
Cu1 -0.00035 -0.00017 -0.00006
Cu2 -0.00020 0.00004 -0.00044
Cu3 0.00035 -0.00015 -0.00019
Cu4 -0.00045 0.00004 0.00005
Cu5 0.00088 0.00056 0.00009
Cu6 -0.00030 -0.00079 0.00029
Cu7 0.00109 -0.00054 0.00010
Cu8 -0.00045 0.00050 -0.00036
Cu9 -0.00003 -0.00019 0.00002
Cu10 -0.00016 -0.00003 -0.00034
Cu11 0.00032 -0.00007 0.00016
Cu12 -0.00033 0.00051 0.00072
Ga1 -0.00028 -0.00001 -0.00032
Ga2 0.00153 -0.00077 -0.00102
Ga3 0.00021 -0.00078 -0.00006
Ga4 -0.00034 -0.00052 0.00099
Ga5 0.00050 0.00001 -0.00025
Ga6 -0.00008 0.00077 -0.00049
Ga7 0.00005 0.00090 0.00041
Ga8 -0.00066 0.00211 -0.00044
Ga9 -0.00044 0.00015 -0.00011
In1 -0.00025 -0.00027 0.00025
In2 -0.00039 -0.00006 0.00103
In3 -0.00141 -0.00064 0.00067
In4 0.00028 -0.00029 -0.00138
In5 0.00058 0.00012 0.00001
In6 0.00014 -0.00032 0.00004
In7 0.00002 0.00003 0.00030
In8 -0.00079 -0.00008 -0.00044
In9 -0.00051 0.00031 -0.00023

Na8 moved by 0.00302 -0.01469 -0.00002; energy -182412.425936
Li1 0.00178 -0.00235 -0.00087
Li2 0.00170 0.00087 0.00121
Li3 -0.00079 0.00011 -0.00039
Li4 0.00448 0.00392 -0.00156
Li5 -0.00213 -0.00471 -0.00188
Li6 0.00066 -0.00194 0.00007
Li7 -0.00103 0.00070 -0.00003
Li8 -0.00062 -0.00591 0.00100
Li9 -0.00087 -0.00084 -0.00023
C1 -0.00001 0.00085 -0.00003
C2 -0.00042 0.00133 -0.00025
C3 -0.00537 -0.00270 0.00287
C4 -0.00015 -0.00121 -0.00100
C5 0.00053 -0.00554 -0.00056
C6 0.00129 -0.00069 0.00159
C7 -0.00163 -0.00405 -0.00035
C8 -0.00155 -0.00560 -0.00221
C9 0.00259 -0.00520 0.00318
C10 0.00250 -0.00075 0.00064
C11 0.00141 0.00165 0.00025
C12 -0.00023 0.00354 -0.00113
Na1 0.00030 0.00010 0.00048
Na2 -0.00129 0.00042 0.00222
Na3 -0.00005 -0.00206 0.00246
Na4 -0.00015 -0.00227 0.00232
Na5 0.00028 -0.00203 -0.00056
Na6 0.00055 0.00027 -0.00179
Na7 -0.00139 0.00049 -0.00226
Na8 0.00080 0.03293 -0.00253
Na9 0.00018 -0.00023 0.00107
Cu1 -0.00032 -0.00023 -0.00004
Cu2 -0.00018 0.00019 -0.00009
Cu3 0.00038 -0.00011 -0.00006
Cu4 -0.00035 0.00011 0.00001
Cu5 0.00086 0.00060 0.00019
Cu6 -0.00031 -0.00063 0.00029
Cu7 0.00105 -0.00056 0.00011
Cu8 -0.00051 0.00046 -0.00047
Cu9 -0.00008 -0.00007 0.00007
Cu10 -0.00023 0.00003 -0.00068
Cu11 0.00028 -0.00004 0.00029
Cu12 -0.00035 0.00051 0.00071
Ga1 -0.00024 0.00005 -0.00060
Ga2 0.00151 -0.00104 -0.00076
Ga3 0.00011 -0.00088 -0.00012
Ga4 -0.00038 -0.00056 0.00115
Ga5 0.00038 0.00011 -0.00023
Ga6 -0.00013 0.00074 -0.00060
Ga7 0.00021 0.00065 0.00065
Ga8 -0.00054 0.00167 -0.00264
Ga9 -0.00035 0.00013 -0.00023
In1 -0.00017 -0.00031 0.00021
In2 -0.00035 -0.00010 0.00095
In3 -0.00117 -0.00024 0.00084
In4 0.00021 0.00000 -0.00127
In5 0.00062 0.00030 -0.00014
In6 0.00015 -0.00027 0.00021
In7 -0.00003 0.00010 0.00028
In8 -0.00069 -0.00037 -0.00049
In9 -0.00074 0.00067 0.00072

Na8 moved by -0.00187 -0.00097 0.01485; energy -182412.425937
Li1 0.00008 0.00008 -0.00238
Li2 -0.00030 -0.00049 0.00450
Li3 -0.00003 0.00046 0.00197
Li4 -0.00030 0.00000 -0.00476
Li5 -0.00022 -0.00002 -0.00257
Li6 0.00080 -0.00052 -0.00186
Li7 -0.00161 0.00249 0.00085
Li8 -0.00028 -0.00152 -0.00129
Li9 -0.00055 0.00038 0.00061
C1 -0.00027 -0.00054 -0.00048
C2 -0.00044 -0.00047 0.00049
C3 -0.00693 -0.00179 0.00338
C4 -0.00137 -0.00086 0.00370
C5 -0.00161 0.00239 0.00595
C6 -0.00299 -0.00085 0.00412
C7 0.00166 0.00048 0.00126
C8 0.00121 -0.00040 0.00245
C9 0.00201 -0.00248 0.00509
C10 0.00270 0.00047 0.00288
C11 0.00104 -0.00034 0.00046
C12 0.00068 0.00151 0.00031
Na1 0.00030 0.00025 0.00110
Na2 -0.00327 -0.00394 0.00375
Na3 0.00021 -0.00173 0.00145
Na4 -0.00061 -0.00214 0.00120
Na5 0.00015 -0.00015 0.00016
Na6 0.00043 0.00028 0.00093
Na7 0.00208 0.00255 0.00213
Na8 0.00861 0.00634 -0.03022
Na9 0.00024 -0.00048 0.00163
Cu1 -0.00042 -0.00022 -0.00004
Cu2 -0.00022 0.00013 -0.00040
Cu3 0.00042 -0.00014 -0.00034
Cu4 -0.00038 0.00009 -0.00021
Cu5 0.00088 0.00064 0.00010
Cu6 -0.00030 -0.00072 0.00020
Cu7 0.00111 -0.00048 0.00023
Cu8 -0.00048 0.00051 -0.00062
Cu9 -0.00011 -0.00013 0.00023
Cu10 -0.00025 0.00013 -0.00088
Cu11 0.00028 -0.00012 0.00008
Cu12 -0.00034 0.00045 0.00061
Ga1 -0.00031 0.00010 -0.00071
Ga2 0.00149 -0.00093 -0.00090
Ga3 0.00003 -0.00083 -0.00033
Ga4 -0.00039 -0.00052 0.00101
Ga5 0.00031 0.00011 -0.00007
Ga6 -0.00008 0.00085 -0.00073
Ga7 0.00019 0.00069 0.00031
Ga8 -0.00060 0.00218 -0.00338
Ga9 -0.00038 0.00010 -0.00008
In1 -0.00004 -0.00022 0.00009
In2 -0.00037 -0.00005 0.00074
In3 -0.00136 -0.00052 0.00077
In4 0.00036 -0.00020 -0.00165
In5 0.00065 0.00027 -0.00027
In6 0.00023 -0.00038 0.00011
In7 -0.00004 0.00012 0.00018
In8 -0.00074 -0.00012 -0.00078
In9 -0.00055 0.00027 -0.00009

Na8 moved by 0.00187 0.00097 -0.01485; energy -182412.425958
Li1 0.00202 -0.00044 0.00123
Li2 0.00295 0.00047 -0.00159
Li3 -0.00122 -0.00077 -0.00027
Li4 0.00220 -0.00104 0.00234
Li5 -0.00164 -0.00051 0.00083
Li6 -0.00092 0.00109 0.00125
Li7 -0.00126 0.00136 0.00091
Li8 0.00095 0.00084 0.00199
Li9 -0.00052 -0.00004 0.00071
C1 -0.00004 -0.00114 0.00040
C2 -0.00052 -0.00045 -0.00081
C3 0.00416 0.00555 -0.00186
C4 0.00157 0.00041 -0.00591
C5 -0.00038 -0.00194 -0.00303
C6 0.00210 0.00027 -0.00091
C7 -0.00016 -0.00112 -0.00227
C8 -0.00023 -0.00256 -0.00405
C9 -0.00053 0.00386 -0.00351
C10 -0.00107 -0.00057 -0.00271
C11 0.00165 -0.00046 -0.00098
C12 0.00035 0.00060 -0.00190
Na1 0.00024 0.00019 -0.00015
Na2 0.00384 0.00388 -0.00475
Na3 0.00035 0.00106 0.00002
Na4 -0.00082 -0.00031 0.00025
Na5 0.00025 -0.00005 -0.00137
Na6 0.00070 0.00000 -0.00231
Na7 -0.00265 -0.00266 -0.00256
Na8 -0.00997 -0.00555 0.02860
Na9 0.00002 -0.00019 -0.00170
Cu1 -0.00025 -0.00019 -0.00006
Cu2 -0.00016 0.00010 -0.00013
Cu3 0.00032 -0.00011 0.00009
Cu4 -0.00042 0.00007 0.00027
Cu5 0.00086 0.00051 0.00018
Cu6 -0.00032 -0.00069 0.00039
Cu7 0.00104 -0.00062 -0.00002
Cu8 -0.00047 0.00046 -0.00021
Cu9 0.00000 -0.00013 -0.00013
Cu10 -0.00013 -0.00013 -0.00013
Cu11 0.00032 0.00000 0.00037
Cu12 -0.00034 0.00056 0.00082
Ga1 -0.00022 -0.00006 -0.00020
Ga2 0.00155 -0.00088 -0.00088
Ga3 0.00029 -0.00083 0.00015
Ga4 -0.00033 -0.00056 0.00113
Ga5 0.00056 0.00001 -0.00041
Ga6 -0.00012 0.00066 -0.00037
Ga7 0.00007 0.00086 0.00075
Ga8 -0.00059 0.00160 0.00032
Ga9 -0.00041 0.00017 -0.00026
In1 -0.00038 -0.00036 0.00037
In2 -0.00038 -0.00012 0.00123
In3 -0.00123 -0.00037 0.00074
In4 0.00012 -0.00009 -0.00100
In5 0.00055 0.00014 0.00013
In6 0.00006 -0.00021 0.00014
In7 0.00004 0.00001 0.00040
In8 -0.00074 -0.00032 -0.00015
In9 -0.00070 0.00071 0.00057

Na9 moved by 0.01500 0.00000 -0.00003; energy -182412.426050
Li1 0.00116 -0.00025 -0.00063
Li2 0.00131 -0.00005 0.00142
Li3 -0.00061 -0.00016 0.00082
Li4 0.00091 -0.00061 -0.00136
Li5 -0.00102 -0.00034 -0.00097
Li6 -0.00024 0.00039 -0.00072
Li7 -0.00140 0.00193 0.00085
Li8 0.00049 -0.00025 0.00042
Li9 -0.00057 0.00017 0.00065
C1 -0.00026 -0.00011 0.00058
C2 -0.00065 -0.00058 -0.00022
C3 -0.00154 0.00182 0.00082
C4 0.00010 -0.00018 -0.00105
C5 -0.00112 0.00021 0.00146
C6 -0.00054 -0.00023 0.00143
C7 0.00073 -0.00032 -0.00053
C8 0.00059 -0.00150 -0.00073
C9 0.00174 0.00031 0.00166
C10 0.00167 0.00010 -0.00013
C11 0.00143 -0.00046 -0.00025
C12 0.00046 0.00103 -0.00078
Na1 0.00079 -0.00069 0.00077
Na2 0.00481 0.00020 -0.00125
Na3 0.00027 -0.00032 0.00072
Na4 -0.00072 -0.00122 0.00070
Na5 -0.00027 0.00050 -0.00029
Na6 0.00141 -0.00032 -0.00075
Na7 -0.00114 0.00011 -0.00037
Na8 -0.00049 0.00042 -0.00047
Na9 -0.01765 0.00028 0.00025
Cu1 -0.00043 -0.00021 -0.00020
Cu2 -0.00014 0.00014 -0.00037
Cu3 0.00026 -0.00013 -0.00003
Cu4 -0.00046 0.00018 0.00017
Cu5 0.00091 0.00059 0.00004
Cu6 -0.00028 -0.00081 0.00031
Cu7 0.00107 -0.00053 0.00010
Cu8 -0.00079 0.00048 -0.00044
Cu9 0.00006 -0.00021 -0.00008
Cu10 -0.00022 -0.00004 -0.00061
Cu11 0.00038 -0.00003 0.00003
Cu12 -0.00038 0.00050 0.00074
Ga1 -0.00029 0.00001 -0.00029
Ga2 0.00145 -0.00087 -0.00089
Ga3 0.00002 -0.00087 -0.00067
Ga4 -0.00040 -0.00045 0.00113
Ga5 0.00033 0.00000 -0.00021
Ga6 0.00001 0.00083 -0.00060
Ga7 0.00035 0.00114 0.00097
Ga8 -0.00059 0.00187 -0.00171
Ga9 -0.00034 0.00014 -0.00023
In1 -0.00054 -0.00187 0.00245
In2 -0.00037 -0.00010 0.00102
In3 -0.00122 -0.00044 0.00070
In4 0.00031 0.00109 -0.00186
In5 0.00049 0.00012 0.00000
In6 0.00001 0.00008 0.00077
In7 0.00030 -0.00114 -0.00221
In8 0.01152 0.00016 -0.00047
In9 -0.00065 0.00049 0.00032

Na9 moved by -0.01500 0.00000 0.00003; energy -182412.426038
Li1 0.00094 -0.00010 -0.00051
Li2 0.00129 0.00001 0.00155
Li3 -0.00062 -0.00013 0.00089
Li4 0.00099 -0.00044 -0.00102
Li5 -0.00084 -0.00017 -0.00076
Li6 0.00011 0.00018 0.00011
Li7 -0.00145 0.00193 0.00090
Li8 0.00018 -0.00045 0.00030
Li9 -0.00050 0.00016 0.00066
C1 -0.00004 -0.00157 -0.00067
C2 -0.00031 -0.00035 -0.00011
C3 -0.00152 0.00174 0.00081
C4 0.00008 -0.00026 -0.00115
C5 -0.00070 0.00005 0.00126
C6 -0.00024 -0.00044 0.00167
C7 0.00080 -0.00028 -0.00047
C8 0.00036 -0.00147 -0.00088
C9 -0.00040 0.00122 -0.00017
C10 -0.00016 -0.00010 0.00018
C11 0.00126 -0.00034 -0.00026
C12 0.00056 0.00108 -0.00081
Na1 -0.00025 0.00112 0.00019
Na2 -0.00415 -0.00020 0.00012
Na3 0.00028 -0.00036 0.00075
Na4 -0.00071 -0.00124 0.00074
Na5 0.00067 -0.00068 -0.00091
Na6 -0.00028 0.00061 -0.00063
Na7 0.00053 -0.00027 -0.00005
Na8 -0.00056 0.00050 -0.00070
Na9 0.01793 -0.00086 -0.00063
Cu1 -0.00024 -0.00019 0.00009
Cu2 -0.00024 0.00009 -0.00017
Cu3 0.00048 -0.00012 -0.00022
Cu4 -0.00034 -0.00003 -0.00011
Cu5 0.00084 0.00056 0.00024
Cu6 -0.00033 -0.00061 0.00028
Cu7 0.00107 -0.00057 0.00010
Cu8 -0.00016 0.00049 -0.00038
Cu9 -0.00017 -0.00005 0.00018
Cu10 -0.00016 0.00004 -0.00040
Cu11 0.00022 -0.00009 0.00042
Cu12 -0.00030 0.00051 0.00069
Ga1 -0.00024 0.00003 -0.00062
Ga2 0.00159 -0.00094 -0.00089
Ga3 0.00031 -0.00079 0.00047
Ga4 -0.00032 -0.00064 0.00101
Ga5 0.00054 0.00012 -0.00028
Ga6 -0.00021 0.00069 -0.00050
Ga7 -0.00009 0.00039 0.00007
Ga8 -0.00061 0.00191 -0.00137
Ga9 -0.00045 0.00014 -0.00011
In1 0.00011 0.00129 -0.00199
In2 -0.00038 -0.00007 0.00096
In3 -0.00136 -0.00045 0.00081
In4 0.00019 -0.00138 -0.00079
In5 0.00070 0.00030 -0.00013
In6 0.00027 -0.00067 -0.00052
In7 -0.00029 0.00128 0.00280
In8 -0.01305 -0.00066 -0.00020
In9 -0.00060 0.00049 0.00016

Na9 moved by -0.00302 0.01469 0.00002; energy -182412.426051
Li1 0.00089 0.00014 -0.00053
Li2 0.00127 -0.00004 0.00150
Li3 -0.00064 -0.00015 0.00088
Li4 0.00094 -0.00061 -0.00148
Li5 -0.00082 0.00006 -0.00071
Li6 0.00000 0.00011 0.00032
Li7 -0.00146 0.00192 0.00095
Li8 0.00026 -0.00043 0.00065
Li9 -0.00051 0.00014 0.00072
C1 0.00015 -0.00219 -0.00108
C2 -0.00014 -0.00050 -0.00015
C3 -0.00151 0.00181 0.00078
C4 0.00010 -0.00042 -0.00103
C5 -0.00108 -0.00007 0.00170
C6 -0.00013 -0.00081 0.00167
C7 0.00077 -0.00027 -0.00053
C8 0.00042 -0.00131 -0.00087
C9 -0.00010 0.00190 0.00074
C10 0.00085 0.00166 -0.00085
C11 0.00123 -0.00036 -0.00034
C12 0.00060 0.00097 -0.00087
Na1 -0.00082 0.00178 0.00001
Na2 -0.00085 -0.00123 -0.00037
Na3 0.00027 -0.00031 0.00076
Na4 -0.00069 -0.00120 0.00072
Na5 0.00124 0.00283 0.00124
Na6 -0.00017 0.00115 -0.00041
Na7 0.00030 0.00340 -0.00301
Na8 -0.00051 0.00036 -0.00076
Na9 0.00427 -0.01593 0.00161
Cu1 -0.00022 -0.00047 -0.00016
Cu2 -0.00026 0.00012 -0.00048
Cu3 0.00032 -0.00015 -0.00014
Cu4 -0.00036 0.00002 -0.00028
Cu5 0.00082 0.00063 0.00002
Cu6 -0.00030 -0.00078 0.00029
Cu7 0.00101 -0.00056 0.00019
Cu8 -0.00040 0.00051 -0.00035
Cu9 0.00003 -0.00010 0.00007
Cu10 -0.00022 -0.00008 -0.00049
Cu11 0.00020 -0.00024 0.00041
Cu12 -0.00033 0.00052 0.00062
Ga1 -0.00049 -0.00003 -0.00052
Ga2 0.00156 -0.00100 -0.00095
Ga3 0.00029 -0.00071 -0.00017
Ga4 -0.00044 -0.00066 0.00091
Ga5 0.00042 -0.00003 -0.00022
Ga6 -0.00017 0.00082 -0.00091
Ga7 0.00079 0.00477 0.00351
Ga8 -0.00060 0.00194 -0.00144
Ga9 -0.00045 0.00016 -0.00003
In1 -0.00152 0.00077 -0.00283
In2 -0.00042 -0.00015 0.00096
In3 -0.00144 -0.00033 0.00082
In4 0.00146 0.00257 -0.00264
In5 0.00070 0.00018 -0.00008
In6 0.00042 -0.00066 0.00022
In7 -0.00107 0.00073 0.00296
In8 -0.00290 -0.00068 -0.00080
In9 -0.00056 0.00048 0.00024

Na9 moved by 0.00302 -0.01469 -0.00002; energy -182412.426063
Li1 0.00122 -0.00049 -0.00062
Li2 0.00133 0.00000 0.00148
Li3 -0.00060 -0.00014 0.00083
Li4 0.00096 -0.00044 -0.00091
Li5 -0.00104 -0.00058 -0.00102
Li6 -0.00012 0.00046 -0.00093
Li7 -0.00140 0.00193 0.00080
Li8 0.00041 -0.00026 0.00007
Li9 -0.00056 0.00020 0.00060
C1 -0.00047 0.00053 0.00101
C2 -0.00083 -0.00044 -0.00018
C3 -0.00155 0.00176 0.00085
C4 0.00007 -0.00002 -0.00116
C5 -0.00075 0.00034 0.00103
C6 -0.00065 0.00014 0.00144
C7 0.00076 -0.00034 -0.00047
C8 0.00052 -0.00166 -0.00075
C9 0.00143 -0.00035 0.00074
C10 0.00068 -0.00167 0.00091
C11 0.00147 -0.00045 -0.00018
C12 0.00043 0.00113 -0.00071
Na1 0.00138 -0.00137 0.00096
Na2 0.00150 0.00125 -0.00067
Na3 0.00028 -0.00037 0.00071
Na4 -0.00073 -0.00125 0.00072
Na5 -0.00087 -0.00307 -0.00249
Na6 0.00128 -0.00087 -0.00096
Na7 -0.00089 -0.00348 0.00251
Na8 -0.00054 0.00055 -0.00041
Na9 -0.00403 0.01514 -0.00197
Cu1 -0.00045 0.00007 0.00006
Cu2 -0.00012 0.00012 -0.00006
Cu3 0.00042 -0.00011 -0.00011
Cu4 -0.00044 0.00013 0.00034
Cu5 0.00092 0.00052 0.00026
Cu6 -0.00032 -0.00063 0.00029
Cu7 0.00114 -0.00054 0.00001
Cu8 -0.00055 0.00046 -0.00047
Cu9 -0.00014 -0.00016 0.00003
Cu10 -0.00017 0.00009 -0.00052
Cu11 0.00041 0.00013 0.00004
Cu12 -0.00035 0.00049 0.00081
Ga1 -0.00004 0.00008 -0.00040
Ga2 0.00148 -0.00081 -0.00083
Ga3 0.00004 -0.00095 -0.00001
Ga4 -0.00028 -0.00043 0.00121
Ga5 0.00045 0.00015 -0.00026
Ga6 -0.00003 0.00070 -0.00018
Ga7 -0.00050 -0.00300 -0.00233
Ga8 -0.00060 0.00184 -0.00164
Ga9 -0.00034 0.00012 -0.00032
In1 0.00112 -0.00136 0.00335
In2 -0.00032 -0.00001 0.00101
In3 -0.00115 -0.00056 0.00070
In4 -0.00101 -0.00297 0.00006
In5 0.00050 0.00023 -0.00005
In6 -0.00013 0.00006 0.00002
In7 0.00105 -0.00060 -0.00235
In8 0.00144 0.00025 -0.00014
In9 -0.00069 0.00050 0.00024

Na9 moved by -0.00187 -0.00097 0.01485; energy -182412.425949
Li1 0.00097 -0.00012 -0.00008
Li2 0.00137 0.00006 0.00215
Li3 -0.00067 -0.00025 0.00161
Li4 -0.00030 -0.00165 0.00049
Li5 -0.00087 -0.00020 -0.00036
Li6 -0.00124 0.00179 0.00155
Li7 -0.00142 0.00195 0.00181
Li8 0.00127 0.00081 0.00169
Li9 -0.00045 0.00040 0.00164
C1 0.00018 -0.00254 0.00041
C2 -0.00027 -0.00100 -0.00017
C3 -0.00152 0.00246 -0.00005
C4 0.00008 0.00005 -0.00239
C5 -0.00057 0.00110 0.00125
C6 -0.00063 0.00012 0.00193
C7 0.00027 -0.00035 -0.00184
C8 0.00111 -0.00173 -0.00252
C9 0.00293 0.00245 0.01413
C10 -0.00160 -0.00304 0.00466
C11 0.00124 -0.00118 -0.00156
C12 0.00075 0.00101 -0.00171
Na1 0.00009 0.00045 -0.00070
Na2 -0.00063 0.00023 0.00016
Na3 0.00029 -0.00036 0.00154
Na4 -0.00078 -0.00127 0.00151
Na5 0.00084 0.00258 -0.00108
Na6 0.00058 -0.00012 -0.00191
Na7 -0.00060 -0.00383 0.00026
Na8 0.00022 -0.00049 0.00110
Na9 0.00275 0.00249 -0.03350
Cu1 -0.00058 0.00004 -0.00041
Cu2 -0.00014 0.00015 -0.00036
Cu3 0.00059 -0.00017 -0.00015
Cu4 -0.00022 -0.00006 -0.00017
Cu5 0.00091 0.00051 0.00006
Cu6 -0.00036 -0.00074 0.00037
Cu7 0.00112 -0.00062 0.00004
Cu8 -0.00046 0.00043 -0.00026
Cu9 -0.00012 -0.00019 0.00005
Cu10 -0.00025 -0.00001 -0.00082
Cu11 0.00018 -0.00001 0.00013
Cu12 -0.00029 0.00060 0.00066
Ga1 -0.00023 0.00009 -0.00030
Ga2 0.00140 -0.00099 -0.00086
Ga3 0.00012 -0.00114 0.00078
Ga4 -0.00032 -0.00039 0.00114
Ga5 0.00048 0.00006 -0.00025
Ga6 -0.00011 0.00080 -0.00043
Ga7 0.00043 0.00320 0.00160
Ga8 -0.00066 0.00196 -0.00196
Ga9 -0.00043 0.00016 -0.00018
In1 0.00203 -0.00292 0.00413
In2 -0.00038 -0.00003 0.00085
In3 -0.00115 -0.00052 0.00050
In4 -0.00051 -0.00265 -0.00024
In5 0.00068 0.00013 -0.00010
In6 0.00069 -0.00003 0.00085
In7 -0.00207 0.00267 0.00418
In8 -0.00317 -0.00068 0.00106
In9 -0.00059 0.00048 -0.00010

Na9 moved by 0.00187 0.00097 -0.01485; energy -182412.425893
Li1 0.00113 -0.00023 -0.00107
Li2 0.00124 -0.00010 0.00082
Li3 -0.00056 -0.00004 0.00010
Li4 0.00222 0.00062 -0.00289
Li5 -0.00099 -0.00031 -0.00137
Li6 0.00113 -0.00123 -0.00217
Li7 -0.00144 0.00190 -0.00006
Li8 -0.00060 -0.00151 -0.00098
Li9 -0.00063 -0.00007 -0.00033
C1 -0.00049 0.00088 -0.00051
C2 -0.00070 0.00007 -0.00017
C3 -0.00154 0.00109 0.00168
C4 0.00009 -0.00049 0.00020
C5 -0.00126 -0.00084 0.00147
C6 -0.00016 -0.00080 0.00116
C7 0.00127 -0.00026 0.00085
C8 -0.00017 -0.00123 0.00092
C9 -0.00170 -0.00089 -0.01390
C10 0.00314 0.00310 -0.00503
C11 0.00146 0.00038 0.00105
C12 0.00027 0.00109 0.00013
Na1 0.00044 0.00000 0.00165
Na2 0.00131 -0.00022 -0.00122
Na3 0.00026 -0.00032 -0.00007
Na4 -0.00065 -0.00119 -0.00007
Na5 -0.00045 -0.00278 -0.00011
Na6 0.00055 0.00038 0.00053
Na7 -0.00001 0.00372 -0.00069
Na8 -0.00127 0.00140 -0.00228
Na9 -0.00237 -0.00324 0.03454
Cu1 -0.00009 -0.00044 0.00031
Cu2 -0.00024 0.00008 -0.00017
Cu3 0.00015 -0.00009 -0.00010
Cu4 -0.00058 0.00021 0.00023
Cu5 0.00083 0.00064 0.00022
Cu6 -0.00025 -0.00068 0.00022
Cu7 0.00102 -0.00049 0.00016
Cu8 -0.00050 0.00053 -0.00057
Cu9 0.00001 -0.00007 0.00005
Cu10 -0.00014 0.00002 -0.00020
Cu11 0.00041 -0.00011 0.00033
Cu12 -0.00039 0.00041 0.00077
Ga1 -0.00030 -0.00005 -0.00061
Ga2 0.00164 -0.00081 -0.00092
Ga3 0.00020 -0.00054 -0.00096
Ga4 -0.00040 -0.00070 0.00099
Ga5 0.00039 0.00006 -0.00023
Ga6 -0.00010 0.00072 -0.00066
Ga7 -0.00017 -0.00164 -0.00056
Ga8 -0.00054 0.00182 -0.00111
Ga9 -0.00036 0.00012 -0.00017
In1 -0.00237 0.00224 -0.00355
In2 -0.00036 -0.00014 0.00113
In3 -0.00143 -0.00037 0.00102
In4 0.00099 0.00231 -0.00241
In5 0.00052 0.00028 -0.00003
In6 -0.00039 -0.00055 -0.00057
In7 0.00199 -0.00244 -0.00348
In8 0.00161 0.00024 -0.00203
In9 -0.00066 0.00051 0.00058

Cu1 moved by 0.01500 0.00000 -0.00003; energy -182412.425724
Li1 0.00104 -0.00018 -0.00061
Li2 0.00109 -0.00013 0.00143
Li3 -0.00060 -0.00001 0.00083
Li4 0.00095 -0.00053 -0.00125
Li5 -0.00093 -0.00026 -0.00090
Li6 -0.00005 0.00030 -0.00034
Li7 -0.00123 0.00205 0.00075
Li8 0.00033 -0.00032 0.00033
Li9 -0.00059 0.00033 0.00061
C1 -0.00015 -0.00088 -0.00006
C2 -0.00045 -0.00048 -0.00007
C3 -0.00164 0.00187 0.00080
C4 0.00012 -0.00015 -0.00104
C5 -0.00091 0.00012 0.00147
C6 -0.00041 -0.00029 0.00166
C7 0.00069 -0.00038 -0.00036
C8 0.00053 -0.00152 -0.00076
C9 0.00067 0.00078 0.00076
C10 0.00079 0.00000 0.00003
C11 0.00136 -0.00047 -0.00017
C12 0.00049 0.00110 -0.00075
Na1 0.00027 0.00025 0.00056
Na2 0.00034 -0.00004 -0.00057
Na3 0.00020 -0.00039 0.00063
Na4 -0.00065 -0.00132 0.00069
Na5 0.00023 -0.00003 -0.00075
Na6 0.00047 0.00013 -0.00039
Na7 -0.00030 -0.00005 -0.00023
Na8 -0.00053 0.00045 -0.00067
Na9 0.00003 -0.00023 -0.00028
Cu1 -0.05676 0.00707 -0.00785
Cu2 0.00029 0.00056 -0.00105
Cu3 0.00583 0.00612 0.00720
Cu4 0.00097 -0.00109 0.00051
Cu5 0.00149 0.00158 -0.00013
Cu6 0.00635 0.00503 -0.00586
Cu7 0.00043 -0.00013 0.00010
Cu8 0.00036 -0.00041 -0.00097
Cu9 -0.00188 -0.00924 -0.00204
Cu10 0.00015 -0.00005 -0.00072
Cu11 0.01674 -0.00265 -0.00117
Cu12 -0.00216 0.00115 -0.00018
Ga1 0.00214 -0.00596 -0.00719
Ga2 0.00162 -0.00084 -0.00042
Ga3 0.00923 0.01379 -0.00807
Ga4 -0.00252 -0.01697 0.00812
Ga5 0.00119 0.00055 -0.00010
Ga6 0.00687 0.01079 0.00732
Ga7 -0.00003 0.00087 0.00060
Ga8 -0.00032 0.00153 -0.00147
Ga9 0.00282 -0.00021 -0.00140
In1 0.00767 -0.01003 0.01307
In2 -0.00073 -0.00049 0.00112
In3 -0.00127 -0.00014 0.00017
In4 0.00147 -0.00082 -0.00184
In5 0.00024 0.00036 0.00009
In6 0.00046 0.00001 0.00045
In7 -0.00057 -0.00096 0.00033
In8 -0.00104 -0.00017 -0.00060
In9 -0.00020 0.00107 0.00066

Cu1 moved by -0.01500 0.00000 0.00003; energy -182412.425794
Li1 0.00106 -0.00017 -0.00053
Li2 0.00151 0.00010 0.00154
Li3 -0.00063 -0.00028 0.00088
Li4 0.00096 -0.00051 -0.00114
Li5 -0.00093 -0.00025 -0.00083
Li6 -0.00006 0.00027 -0.00026
Li7 -0.00163 0.00180 0.00099
Li8 0.00033 -0.00038 0.00040
Li9 -0.00048 0.00000 0.00071
C1 -0.00015 -0.00080 -0.00003
C2 -0.00051 -0.00044 -0.00026
C3 -0.00143 0.00169 0.00083
C4 0.00005 -0.00029 -0.00116
C5 -0.00091 0.00015 0.00125
C6 -0.00038 -0.00038 0.00145
C7 0.00084 -0.00022 -0.00063
C8 0.00042 -0.00145 -0.00085
C9 0.00065 0.00076 0.00066
C10 0.00074 0.00000 0.00002
C11 0.00134 -0.00033 -0.00034
C12 0.00053 0.00101 -0.00083
Na1 0.00027 0.00019 0.00039
Na2 0.00031 0.00006 -0.00048
Na3 0.00035 -0.00030 0.00084
Na4 -0.00078 -0.00114 0.00075
Na5 0.00016 -0.00017 -0.00046
Na6 0.00066 0.00014 -0.00099
Na7 -0.00031 -0.00009 -0.00020
Na8 -0.00052 0.00047 -0.00050
Na9 0.00023 -0.00043 0.00022
Cu1 0.05522 -0.00755 0.00852
Cu2 -0.00068 -0.00032 0.00052
Cu3 -0.00482 -0.00600 -0.00709
Cu4 -0.00180 0.00122 -0.00045
Cu5 0.00025 -0.00041 0.00042
Cu6 -0.00724 -0.00686 0.00683
Cu7 0.00171 -0.00098 0.00010
Cu8 -0.00128 0.00141 0.00014
Cu9 0.00190 0.00889 0.00211
Cu10 -0.00054 0.00005 -0.00029
Cu11 -0.01480 0.00234 0.00152
Cu12 0.00149 -0.00015 0.00146
Ga1 -0.00267 0.00580 0.00614
Ga2 0.00142 -0.00096 -0.00136
Ga3 -0.00856 -0.01480 0.00753
Ga4 0.00155 0.01592 -0.00599
Ga5 -0.00032 -0.00045 -0.00037
Ga6 -0.00738 -0.00987 -0.00882
Ga7 0.00030 0.00068 0.00043
Ga8 -0.00087 0.00226 -0.00161
Ga9 -0.00379 0.00060 0.00122
In1 -0.00828 0.00988 -0.01305
In2 -0.00003 0.00034 0.00086
In3 -0.00132 -0.00074 0.00134
In4 -0.00101 0.00055 -0.00087
In5 0.00095 0.00004 -0.00023
In6 -0.00016 -0.00059 -0.00020
In7 0.00055 0.00108 0.00026
In8 -0.00045 -0.00030 -0.00033
In9 -0.00105 -0.00009 -0.00018

Cu1 moved by -0.00302 0.01469 0.00002; energy -182412.425149
Li1 0.00106 -0.00018 -0.00056
Li2 0.00138 0.00013 0.00130
Li3 -0.00064 -0.00010 0.00071
Li4 0.00098 -0.00049 -0.00120
Li5 -0.00093 -0.00026 -0.00085
Li6 -0.00004 0.00026 -0.00028
Li7 -0.00158 0.00188 0.00081
Li8 0.00032 -0.00037 0.00038
Li9 -0.00046 0.00014 0.00075
C1 -0.00015 -0.00083 -0.00011
C2 -0.00049 -0.00046 -0.00022
C3 -0.00151 0.00173 0.00086
C4 0.00007 -0.00021 -0.00109
C5 -0.00094 0.00020 0.00129
C6 -0.00035 -0.00038 0.00151
C7 0.00076 -0.00033 -0.00053
C8 0.00046 -0.00150 -0.00084
C9 0.00064 0.00081 0.00083
C10 0.00084 0.00002 -0.00001
C11 0.00133 -0.00035 -0.00029
C12 0.00054 0.00108 -0.00079
Na1 0.00019 0.00020 0.00055
Na2 0.00038 0.00004 -0.00047
Na3 0.00029 -0.00037 0.00070
Na4 -0.00069 -0.00124 0.00067
Na5 0.00020 -0.00015 -0.00052
Na6 0.00066 0.00004 -0.00088
Na7 -0.00028 0.00003 -0.00033
Na8 -0.00055 0.00049 -0.00058
Na9 0.00014 -0.00063 0.00023
Cu1 0.01805 -0.13776 0.01649
Cu2 -0.00041 0.00005 -0.00022
Cu3 0.00579 0.00284 0.00433
Cu4 -0.00145 0.00189 0.00015
Cu5 0.00121 0.00260 -0.00070
Cu6 0.00518 0.00188 -0.00391
Cu7 0.00153 -0.00080 0.00062
Cu8 -0.00175 0.00192 -0.00026
Cu9 -0.00957 0.04519 0.01256
Cu10 -0.00002 -0.00275 -0.00018
Cu11 -0.00457 -0.00080 0.00088
Cu12 0.00072 -0.00169 0.00118
Ga1 -0.00528 0.00784 0.00989
Ga2 0.00157 -0.00044 -0.00164
Ga3 0.01211 0.00873 -0.00836
Ga4 -0.01415 0.05161 -0.02358
Ga5 0.00073 0.00251 0.00050
Ga6 0.00902 0.00633 0.00572
Ga7 0.00013 0.00155 0.00135
Ga8 -0.00050 0.00232 -0.00149
Ga9 -0.00279 0.00039 0.00068
In1 -0.01231 0.00856 -0.01440
In2 -0.00076 -0.00015 0.00149
In3 -0.00118 -0.00049 0.00063
In4 -0.00014 -0.00028 -0.00112
In5 0.00030 0.00010 -0.00039
In6 -0.00031 -0.00046 -0.00058
In7 -0.00140 -0.00087 0.00034
In8 -0.00068 0.00041 -0.00102
In9 -0.00069 0.00055 0.00000

Cu1 moved by 0.00302 -0.01469 -0.00002; energy -182412.425129
Li1 0.00104 -0.00017 -0.00058
Li2 0.00123 -0.00017 0.00167
Li3 -0.00060 -0.00019 0.00100
Li4 0.00094 -0.00055 -0.00118
Li5 -0.00093 -0.00025 -0.00088
Li6 -0.00008 0.00031 -0.00033
Li7 -0.00128 0.00197 0.00094
Li8 0.00035 -0.00033 0.00034
Li9 -0.00061 0.00019 0.00057
C1 -0.00016 -0.00084 0.00001
C2 -0.00048 -0.00046 -0.00012
C3 -0.00155 0.00182 0.00077
C4 0.00011 -0.00023 -0.00110
C5 -0.00088 0.00007 0.00143
C6 -0.00044 -0.00029 0.00159
C7 0.00077 -0.00028 -0.00047
C8 0.00048 -0.00147 -0.00077
C9 0.00068 0.00073 0.00058
C10 0.00069 -0.00002 0.00005
C11 0.00137 -0.00045 -0.00022
C12 0.00048 0.00103 -0.00080
Na1 0.00034 0.00024 0.00040
Na2 0.00027 -0.00003 -0.00059
Na3 0.00026 -0.00032 0.00077
Na4 -0.00074 -0.00121 0.00077
Na5 0.00019 -0.00005 -0.00069
Na6 0.00047 0.00024 -0.00050
Na7 -0.00033 -0.00017 -0.00010
Na8 -0.00051 0.00043 -0.00058
Na9 0.00011 -0.00004 -0.00030
Cu1 -0.01902 0.13751 -0.01763
Cu2 0.00005 0.00019 -0.00031
Cu3 -0.00489 -0.00306 -0.00447
Cu4 0.00069 -0.00176 -0.00008
Cu5 0.00053 -0.00148 0.00100
Cu6 -0.00593 -0.00333 0.00459
Cu7 0.00062 -0.00031 -0.00042
Cu8 0.00080 -0.00094 -0.00057
Cu9 0.00881 -0.04240 -0.01155
Cu10 -0.00036 0.00279 -0.00082
Cu11 0.00528 0.00074 -0.00044
Cu12 -0.00140 0.00268 0.00012
Ga1 0.00509 -0.00828 -0.01138
Ga2 0.00148 -0.00137 -0.00013
Ga3 -0.01128 -0.01010 0.00788
Ga4 0.01433 -0.05593 0.02741
Ga5 0.00014 -0.00238 -0.00094
Ga6 -0.00954 -0.00499 -0.00700
Ga7 0.00014 0.00000 -0.00033
Ga8 -0.00068 0.00145 -0.00159
Ga9 0.00187 -0.00012 -0.00094
In1 0.01135 -0.00879 0.01422
In2 0.00002 -0.00001 0.00050
In3 -0.00141 -0.00039 0.00088
In4 0.00063 -0.00001 -0.00154
In5 0.00089 0.00032 0.00026
In6 0.00060 -0.00011 0.00080
In7 0.00139 0.00099 0.00022
In8 -0.00079 -0.00085 0.00007
In9 -0.00057 0.00044 0.00048

Cu1 moved by -0.00187 -0.00097 0.01485; energy -182412.425655
Li1 0.00103 -0.00016 -0.00059
Li2 0.00161 0.00002 0.00136
Li3 -0.00072 -0.00034 0.00071
Li4 0.00094 -0.00052 -0.00122
Li5 -0.00091 -0.00025 -0.00087
Li6 -0.00006 0.00027 -0.00031
Li7 -0.00164 0.00179 0.00085
Li8 0.00032 -0.00037 0.00038
Li9 -0.00032 -0.00003 0.00076
C1 -0.00011 -0.00083 -0.00002
C2 -0.00046 -0.00049 -0.00015
C3 -0.00164 0.00174 0.00089
C4 0.00011 -0.00038 -0.00106
C5 -0.00086 0.00008 0.00146
C6 -0.00041 -0.00049 0.00136
C7 0.00105 -0.00028 -0.00067
C8 0.00050 -0.00149 -0.00081
C9 0.00060 0.00086 0.00090
C10 0.00082 0.00012 -0.00016
C11 0.00121 -0.00011 -0.00036
C12 0.00049 0.00099 -0.00094
Na1 0.00006 0.00021 0.00017
Na2 0.00034 -0.00008 -0.00055
Na3 0.00050 -0.00019 0.00072
Na4 -0.00093 -0.00118 0.00071
Na5 0.00024 -0.00012 -0.00039
Na6 0.00066 0.00017 -0.00104
Na7 -0.00030 0.00005 -0.00036
Na8 -0.00050 0.00045 -0.00056
Na9 -0.00001 -0.00047 -0.00040
Cu1 -0.00197 0.02372 -0.06896
Cu2 -0.00051 0.00053 -0.00003
Cu3 0.00515 0.00356 0.00172
Cu4 -0.00032 -0.00042 -0.00023
Cu5 0.00053 0.00005 0.00025
Cu6 -0.00724 -0.00575 0.00424
Cu7 0.00094 0.00023 0.00112
Cu8 -0.00046 0.00080 -0.00029
Cu9 -0.00133 0.00955 -0.00166
Cu10 -0.00044 0.00123 -0.00083
Cu11 -0.00303 0.00063 -0.00097
Cu12 -0.00012 0.00094 0.02662
Ga1 -0.00399 0.00720 0.00799
Ga2 0.00197 -0.00261 0.00052
Ga3 -0.01010 -0.01212 0.00520
Ga4 0.00671 -0.02570 0.00606
Ga5 0.00050 0.00028 0.00004
Ga6 0.00506 0.00497 0.00271
Ga7 0.00075 0.00202 0.00123
Ga8 -0.00049 0.00177 -0.00168
Ga9 -0.00201 0.00060 0.00044
In1 0.01081 -0.00888 0.01101
In2 0.00028 0.00076 0.00082
In3 -0.00238 -0.00062 0.00207
In4 -0.00001 -0.00024 -0.00054
In5 0.00058 0.00004 -0.00016
In6 0.00024 -0.00016 0.00044
In7 -0.00013 -0.00014 0.00095
In8 -0.00048 -0.00180 0.00083
In9 -0.00012 0.00057 0.00126

Cu1 moved by 0.00187 0.00097 -0.01485; energy -182412.425666
Li1 0.00107 -0.00020 -0.00056
Li2 0.00099 -0.00005 0.00160
Li3 -0.00051 0.00006 0.00100
Li4 0.00098 -0.00052 -0.00117
Li5 -0.00095 -0.00026 -0.00086
Li6 -0.00005 0.00029 -0.00030
Li7 -0.00122 0.00206 0.00089
Li8 0.00034 -0.00033 0.00034
Li9 -0.00075 0.00036 0.00056
C1 -0.00020 -0.00085 -0.00006
C2 -0.00051 -0.00044 -0.00019
C3 -0.00142 0.00182 0.00074
C4 0.00007 -0.00006 -0.00113
C5 -0.00096 0.00019 0.00125
C6 -0.00038 -0.00018 0.00174
C7 0.00049 -0.00032 -0.00032
C8 0.00044 -0.00147 -0.00080
C9 0.00072 0.00068 0.00052
C10 0.00071 -0.00011 0.00021
C11 0.00149 -0.00069 -0.00015
C12 0.00053 0.00112 -0.00065
Na1 0.00048 0.00023 0.00081
Na2 0.00031 0.00009 -0.00051
Na3 0.00005 -0.00049 0.00075
Na4 -0.00050 -0.00128 0.00073
Na5 0.00015 -0.00008 -0.00082
Na6 0.00047 0.00011 -0.00033
Na7 -0.00031 -0.00018 -0.00007
Na8 -0.00055 0.00047 -0.00061
Na9 0.00026 -0.00020 0.00034
Cu1 0.00148 -0.02368 0.06749
Cu2 0.00013 -0.00030 -0.00050
Cu3 -0.00428 -0.00368 -0.00193
Cu4 -0.00049 0.00058 0.00029
Cu5 0.00122 0.00110 0.00002
Cu6 0.00625 0.00400 -0.00348
Cu7 0.00120 -0.00132 -0.00092
Cu8 -0.00049 0.00015 -0.00056
Cu9 0.00125 -0.00986 0.00161
Cu10 0.00005 -0.00121 -0.00016
Cu11 0.00358 -0.00074 0.00146
Cu12 -0.00056 0.00014 -0.02327
Ga1 0.00373 -0.00766 -0.00923
Ga2 0.00109 0.00077 -0.00225
Ga3 0.01083 0.01091 -0.00542
Ga4 -0.00724 0.02411 -0.00410
Ga5 0.00038 -0.00017 -0.00053
Ga6 -0.00538 -0.00356 -0.00377
Ga7 -0.00049 -0.00050 -0.00020
Ga8 -0.00070 0.00201 -0.00137
Ga9 0.00104 -0.00024 -0.00073
In1 -0.01170 0.00868 -0.01080
In2 -0.00102 -0.00091 0.00117
In3 -0.00024 -0.00028 -0.00054
In4 0.00046 -0.00005 -0.00213
In5 0.00061 0.00036 0.00002
In6 0.00004 -0.00043 -0.00021
In7 0.00013 0.00027 -0.00038
In8 -0.00100 0.00136 -0.00177
In9 -0.00112 0.00042 -0.00077

Cu2 moved by 0.01500 0.00000 -0.00003; energy -182412.425332
Li1 0.00105 -0.00015 -0.00064
Li2 0.00147 0.00032 0.00154
Li3 -0.00068 0.00008 0.00107
Li4 0.00099 -0.00054 -0.00124
Li5 -0.00094 -0.00023 -0.00092
Li6 -0.00003 0.00027 -0.00038
Li7 -0.00186 0.00150 0.00035
Li8 0.00031 -0.00036 0.00028
Li9 -0.00034 0.00009 0.00087
C1 -0.00015 -0.00084 0.00001
C2 -0.00048 -0.00046 -0.00009
C3 -0.00156 0.00174 0.00085
C4 0.00004 -0.00032 -0.00105
C5 -0.00090 0.00013 0.00140
C6 -0.00036 -0.00037 0.00165
C7 0.00116 0.00000 -0.00052
C8 0.00035 -0.00151 -0.00068
C9 0.00066 0.00080 0.00080
C10 0.00075 0.00000 0.00013
C11 0.00129 -0.00039 -0.00017
C12 0.00061 0.00096 -0.00065
Na1 0.00027 0.00024 0.00052
Na2 0.00031 -0.00001 -0.00062
Na3 0.00043 -0.00037 0.00095
Na4 -0.00082 -0.00112 0.00096
Na5 0.00021 -0.00011 -0.00066
Na6 0.00047 0.00017 -0.00069
Na7 -0.00025 -0.00004 -0.00029
Na8 -0.00057 0.00044 -0.00062
Na9 0.00017 -0.00039 0.00003
Cu1 0.00017 -0.00033 -0.00033
Cu2 -0.10233 0.00965 0.00006
Cu3 -0.00052 -0.00703 0.00243
Cu4 -0.00079 0.00056 0.00005
Cu5 0.00044 -0.00130 -0.00071
Cu6 0.03235 -0.00922 -0.01347
Cu7 0.00043 -0.00181 -0.00022
Cu8 0.00005 0.00057 -0.00065
Cu9 -0.00043 -0.00139 0.00115
Cu10 0.00013 0.00123 -0.00037
Cu11 -0.00180 0.00043 -0.00456
Cu12 0.02918 -0.01116 -0.00327
Ga1 0.00032 0.00042 -0.00065
Ga2 0.00695 0.00302 -0.00643
Ga3 0.00036 -0.00082 0.00008
Ga4 0.01721 0.01620 0.01787
Ga5 0.00014 -0.00062 -0.00053
Ga6 -0.00021 0.00087 -0.00168
Ga7 0.00034 0.00071 0.00058
Ga8 0.00051 0.00154 -0.00140
Ga9 0.00902 0.01103 -0.00400
In1 -0.00049 -0.00067 -0.00002
In2 0.00032 -0.00896 0.00422
In3 0.00858 0.00037 0.01349
In4 0.00017 -0.00021 -0.00125
In5 0.00080 0.00088 0.00039
In6 0.00022 -0.00067 -0.00015
In7 -0.00016 0.00029 0.00054
In8 -0.00092 -0.00045 -0.00034
In9 -0.00163 -0.00267 -0.00304

Cu2 moved by -0.01500 0.00000 0.00003; energy -182412.425489
Li1 0.00105 -0.00020 -0.00051
Li2 0.00113 -0.00036 0.00143
Li3 -0.00055 -0.00036 0.00064
Li4 0.00093 -0.00050 -0.00115
Li5 -0.00092 -0.00028 -0.00081
Li6 -0.00009 0.00030 -0.00022
Li7 -0.00100 0.00235 0.00140
Li8 0.00036 -0.00034 0.00044
Li9 -0.00073 0.00024 0.00044
C1 -0.00015 -0.00084 -0.00010
C2 -0.00049 -0.00047 -0.00024
C3 -0.00150 0.00182 0.00077
C4 0.00014 -0.00012 -0.00115
C5 -0.00092 0.00013 0.00131
C6 -0.00043 -0.00030 0.00145
C7 0.00037 -0.00061 -0.00047
C8 0.00059 -0.00146 -0.00093
C9 0.00066 0.00074 0.00061
C10 0.00077 0.00001 -0.00008
C11 0.00141 -0.00041 -0.00034
C12 0.00042 0.00115 -0.00093
Na1 0.00027 0.00020 0.00044
Na2 0.00034 0.00002 -0.00043
Na3 0.00012 -0.00031 0.00053
Na4 -0.00060 -0.00133 0.00048
Na5 0.00018 -0.00008 -0.00055
Na6 0.00066 0.00010 -0.00070
Na7 -0.00035 -0.00010 -0.00014
Na8 -0.00049 0.00048 -0.00055
Na9 0.00008 -0.00028 -0.00009
Cu1 -0.00081 -0.00006 0.00021
Cu2 0.10212 -0.00892 0.00002
Cu3 0.00137 0.00674 -0.00266
Cu4 -0.00002 -0.00041 -0.00001
Cu5 0.00127 0.00244 0.00096
Cu6 -0.03101 0.00721 0.01309
Cu7 0.00170 0.00071 0.00042
Cu8 -0.00099 0.00038 -0.00016
Cu9 0.00033 0.00113 -0.00105
Cu10 -0.00052 -0.00123 -0.00065
Cu11 0.00234 -0.00057 0.00513
Cu12 -0.03177 0.01309 0.00503
Ga1 -0.00084 -0.00037 -0.00026
Ga2 -0.00426 -0.00521 0.00499
Ga3 -0.00003 -0.00084 -0.00026
Ga4 -0.01860 -0.01814 -0.01660
Ga5 0.00073 0.00074 0.00004
Ga6 0.00001 0.00064 0.00059
Ga7 -0.00007 0.00084 0.00047
Ga8 -0.00170 0.00224 -0.00166
Ga9 -0.00947 -0.01011 0.00343
In1 0.00007 0.00007 0.00048
In2 -0.00107 0.00859 -0.00218
In3 -0.01080 -0.00122 -0.01136
In4 0.00031 -0.00007 -0.00141
In5 0.00038 -0.00047 -0.00053
In6 0.00007 0.00009 0.00040
In7 0.00015 -0.00016 0.00005
In8 -0.00056 0.00000 -0.00060
In9 0.00041 0.00368 0.00353

Cu2 moved by -0.00302 0.01469 0.00002; energy -182412.425573
Li1 0.00107 -0.00017 -0.00054
Li2 0.00125 -0.00120 0.00134
Li3 -0.00023 -0.00028 0.00081
Li4 0.00097 -0.00058 -0.00119
Li5 -0.00095 -0.00024 -0.00085
Li6 -0.00005 0.00031 -0.00034
Li7 -0.00138 0.00246 0.00091
Li8 0.00033 -0.00030 0.00033
Li9 -0.00063 0.00049 0.00080
C1 -0.00015 -0.00084 -0.00001
C2 -0.00050 -0.00049 -0.00015
C3 -0.00149 0.00198 0.00073
C4 0.00011 -0.00019 -0.00117
C5 -0.00093 0.00017 0.00134
C6 -0.00039 -0.00032 0.00153
C7 0.00076 -0.00012 -0.00014
C8 0.00040 -0.00151 -0.00069
C9 0.00063 0.00080 0.00074
C10 0.00077 -0.00001 0.00009
C11 0.00135 -0.00051 -0.00014
C12 0.00044 0.00107 -0.00085
Na1 0.00025 0.00019 0.00055
Na2 0.00031 0.00003 -0.00055
Na3 0.00025 -0.00032 0.00066
Na4 -0.00072 -0.00117 0.00083
Na5 0.00019 -0.00011 -0.00061
Na6 0.00061 0.00010 -0.00062
Na7 -0.00032 -0.00007 -0.00021
Na8 -0.00052 0.00039 -0.00057
Na9 0.00014 -0.00032 0.00000
Cu1 -0.00001 -0.00016 0.00047
Cu2 0.02977 -0.08170 -0.00256
Cu3 -0.00731 0.02808 -0.01162
Cu4 -0.00055 0.00100 0.00063
Cu5 -0.00057 0.00135 0.00041
Cu6 -0.01476 -0.00017 0.00639
Cu7 0.00011 0.00023 0.00054
Cu8 0.00011 0.00195 -0.00043
Cu9 -0.00138 0.00048 0.00001
Cu10 0.00053 0.00249 -0.00066
Cu11 0.00063 -0.00189 -0.00492
Cu12 -0.01712 0.00472 0.00313
Ga1 -0.00018 -0.00014 -0.00024
Ga2 0.00346 0.00155 -0.00422
Ga3 0.00018 -0.00042 -0.00129
Ga4 0.01178 0.00428 0.00995
Ga5 0.00036 0.00051 0.00058
Ga6 -0.00034 0.00046 0.00008
Ga7 -0.00025 0.00074 0.00080
Ga8 -0.00009 0.00346 -0.00213
Ga9 0.00706 0.00655 -0.00104
In1 -0.00039 -0.00036 0.00014
In2 -0.00705 0.01899 -0.00611
In3 -0.00340 -0.00192 -0.00181
In4 0.00018 -0.00026 -0.00075
In5 0.00121 0.00034 -0.00055
In6 -0.00010 -0.00053 0.00024
In7 0.00037 -0.00048 -0.00023
In8 -0.00078 -0.00027 -0.00058
In9 -0.00305 0.01186 0.01375

Cu2 moved by 0.00302 -0.01469 -0.00002; energy -182412.425501
Li1 0.00103 -0.00018 -0.00060
Li2 0.00136 0.00116 0.00164
Li3 -0.00101 -0.00002 0.00090
Li4 0.00094 -0.00046 -0.00119
Li5 -0.00092 -0.00027 -0.00087
Li6 -0.00007 0.00025 -0.00027
Li7 -0.00147 0.00139 0.00084
Li8 0.00034 -0.00040 0.00040
Li9 -0.00044 -0.00016 0.00051
C1 -0.00015 -0.00083 -0.00008
C2 -0.00046 -0.00044 -0.00019
C3 -0.00157 0.00159 0.00089
C4 0.00006 -0.00025 -0.00103
C5 -0.00089 0.00010 0.00138
C6 -0.00040 -0.00035 0.00157
C7 0.00077 -0.00049 -0.00086
C8 0.00054 -0.00146 -0.00092
C9 0.00069 0.00075 0.00068
C10 0.00075 0.00002 -0.00004
C11 0.00134 -0.00029 -0.00038
C12 0.00058 0.00104 -0.00074
Na1 0.00029 0.00026 0.00041
Na2 0.00034 -0.00002 -0.00050
Na3 0.00030 -0.00036 0.00081
Na4 -0.00070 -0.00128 0.00061
Na5 0.00020 -0.00009 -0.00059
Na6 0.00053 0.00017 -0.00077
Na7 -0.00029 -0.00006 -0.00022
Na8 -0.00053 0.00053 -0.00060
Na9 0.00011 -0.00035 -0.00006
Cu1 -0.00067 -0.00025 -0.00057
Cu2 -0.02968 0.08048 0.00206
Cu3 0.00753 -0.02636 0.01052
Cu4 -0.00021 -0.00101 -0.00073
Cu5 0.00229 -0.00021 -0.00014
Cu6 0.01442 -0.00111 -0.00594
Cu7 0.00201 -0.00132 -0.00033
Cu8 -0.00106 -0.00097 -0.00042
Cu9 0.00127 -0.00072 0.00008
Cu10 -0.00091 -0.00247 -0.00036
Cu11 -0.00002 0.00167 0.00547
Cu12 0.01582 -0.00367 -0.00161
Ga1 -0.00034 0.00019 -0.00066
Ga2 -0.00057 -0.00339 0.00253
Ga3 0.00015 -0.00126 0.00111
Ga4 -0.01273 -0.00530 -0.00800
Ga5 0.00053 -0.00039 -0.00110
Ga6 0.00012 0.00107 -0.00117
Ga7 0.00051 0.00082 0.00026
Ga8 -0.00111 0.00029 -0.00091
Ga9 -0.00755 -0.00610 0.00058
In1 -0.00003 -0.00022 0.00032
In2 0.00693 -0.02042 0.00857
In3 0.00079 0.00106 0.00328
In4 0.00030 -0.00002 -0.00191
In5 -0.00004 0.00013 0.00045
In6 0.00040 -0.00006 0.00000
In7 -0.00038 0.00062 0.00081
In8 -0.00070 -0.00018 -0.00035
In9 0.00167 -0.01038 -0.01260

Cu2 moved by -0.00187 -0.00097 0.01485; energy -182412.425648
Li1 0.00099 -0.00013 -0.00065
Li2 0.00129 -0.00081 0.00132
Li3 -0.00033 -0.00075 0.00140
Li4 0.00099 -0.00063 -0.00135
Li5 -0.00087 -0.00024 -0.00092
Li6 0.00005 0.00036 -0.00042
Li7 -0.00261 0.00230 0.00100
Li8 0.00022 -0.00022 0.00019
Li9 -0.00016 0.00094 0.00149
C1 -0.00020 -0.00088 0.00002
C2 -0.00046 -0.00051 -0.00012
C3 -0.00144 0.00192 0.00088
C4 0.00003 -0.00023 -0.00093
C5 -0.00092 0.00016 0.00161
C6 -0.00037 -0.00038 0.00168
C7 0.00104 0.00018 0.00006
C8 0.00020 -0.00157 -0.00033
C9 0.00067 0.00088 0.00103
C10 0.00080 0.00005 0.00008
C11 0.00154 -0.00045 -0.00083
C12 0.00069 0.00084 -0.00083
Na1 0.00031 0.00027 0.00035
Na2 0.00037 -0.00007 -0.00081
Na3 0.00031 -0.00031 0.00064
Na4 -0.00077 -0.00107 0.00068
Na5 0.00017 0.00000 -0.00067
Na6 0.00060 0.00027 -0.00073
Na7 -0.00032 0.00000 -0.00047
Na8 -0.00054 0.00028 -0.00073
Na9 0.00002 -0.00057 -0.00016
Cu1 -0.00119 -0.00031 0.00007
Cu2 0.01153 0.00159 -0.06719
Cu3 0.00402 -0.01049 0.00214
Cu4 -0.00087 0.00058 0.00058
Cu5 -0.00002 0.00073 0.00019
Cu6 -0.01542 0.00404 0.00490
Cu7 0.00048 -0.00097 -0.00009
Cu8 -0.00069 0.00005 -0.00005
Cu9 0.00084 0.00006 -0.00041
Cu10 -0.00007 0.00029 -0.00078
Cu11 -0.00310 -0.00616 0.02823
Cu12 -0.00760 0.00376 -0.00105
Ga1 0.00081 0.00073 0.00174
Ga2 -0.00130 -0.00492 0.00287
Ga3 0.00019 -0.00226 0.00064
Ga4 0.01315 0.00907 0.00652
Ga5 0.00017 0.00038 -0.00014
Ga6 -0.00182 0.00123 0.00095
Ga7 0.00034 0.00123 0.00112
Ga8 -0.00169 0.00190 -0.00143
Ga9 -0.00505 -0.00545 -0.00032
In1 -0.00025 -0.00020 0.00010
In2 0.00199 -0.00601 0.00126
In3 0.00702 0.00074 0.00936
In4 -0.00019 0.00030 -0.00237
In5 0.00083 0.00032 -0.00008
In6 0.00003 -0.00058 0.00011
In7 0.00003 -0.00034 0.00005
In8 -0.00026 -0.00044 -0.00022
In9 -0.00325 0.01151 0.01084

Cu2 moved by 0.00187 0.00097 -0.01485; energy -182412.425676
Li1 0.00111 -0.00021 -0.00049
Li2 0.00131 0.00077 0.00166
Li3 -0.00091 0.00046 0.00031
Li4 0.00093 -0.00041 -0.00103
Li5 -0.00099 -0.00027 -0.00080
Li6 -0.00017 0.00020 -0.00018
Li7 -0.00025 0.00154 0.00075
Li8 0.00045 -0.00048 0.00054
Li9 -0.00092 -0.00060 -0.00017
C1 -0.00011 -0.00079 -0.00013
C2 -0.00050 -0.00042 -0.00022
C3 -0.00162 0.00164 0.00074
C4 0.00014 -0.00020 -0.00127
C5 -0.00090 0.00011 0.00111
C6 -0.00041 -0.00030 0.00142
C7 0.00048 -0.00080 -0.00106
C8 0.00074 -0.00139 -0.00128
C9 0.00065 0.00066 0.00039
C10 0.00072 -0.00004 -0.00004
C11 0.00117 -0.00035 0.00030
C12 0.00034 0.00126 -0.00076
Na1 0.00023 0.00018 0.00060
Na2 0.00028 0.00008 -0.00025
Na3 0.00023 -0.00037 0.00082
Na4 -0.00065 -0.00139 0.00077
Na5 0.00022 -0.00020 -0.00053
Na6 0.00053 0.00001 -0.00065
Na7 -0.00029 -0.00013 0.00004
Na8 -0.00051 0.00063 -0.00044
Na9 0.00023 -0.00011 0.00010
Cu1 0.00055 -0.00010 -0.00019
Cu2 -0.01258 -0.00198 0.06838
Cu3 -0.00334 0.01042 -0.00229
Cu4 0.00011 -0.00056 -0.00064
Cu5 0.00175 0.00042 0.00009
Cu6 0.01525 -0.00557 -0.00427
Cu7 0.00166 -0.00014 0.00030
Cu8 -0.00026 0.00093 -0.00078
Cu9 -0.00096 -0.00031 0.00051
Cu10 -0.00031 -0.00027 -0.00023
Cu11 0.00405 0.00656 -0.02996
Cu12 0.00696 -0.00277 0.00237
Ga1 -0.00132 -0.00067 -0.00267
Ga2 0.00404 0.00290 -0.00448
Ga3 0.00015 0.00059 -0.00082
Ga4 -0.01419 -0.01040 -0.00438
Ga5 0.00070 -0.00025 -0.00035
Ga6 0.00162 0.00030 -0.00204
Ga7 -0.00008 0.00031 -0.00005
Ga8 0.00047 0.00187 -0.00165
Ga9 0.00437 0.00586 -0.00005
In1 -0.00018 -0.00038 0.00036
In2 -0.00268 0.00577 0.00064
In3 -0.00917 -0.00162 -0.00764
In4 0.00067 -0.00059 -0.00034
In5 0.00036 0.00009 -0.00005
In6 0.00028 -0.00002 0.00014
In7 -0.00005 0.00048 0.00054
In8 -0.00123 0.00000 -0.00072
In9 0.00185 -0.00996 -0.01001

Cu3 moved by 0.01500 0.00000 -0.00003; energy -182412.425432
Li1 0.00104 -0.00016 -0.00052
Li2 0.00141 0.00000 0.00145
Li3 -0.00047 -0.00010 0.00078
Li4 0.00096 -0.00054 -0.00117
Li5 -0.00092 -0.00024 -0.00081
Li6 -0.00004 0.00028 -0.00026
Li7 -0.00130 0.00186 0.00077
Li8 0.00031 -0.00034 0.00041
Li9 -0.00046 0.00033 0.00055
C1 -0.00015 -0.00082 -0.00018
C2 -0.00044 -0.00046 -0.00020
C3 -0.00163 0.00183 0.00084
C4 0.00010 -0.00022 -0.00113
C5 -0.00092 0.00014 0.00133
C6 -0.00039 -0.00035 0.00148
C7 0.00093 -0.00027 -0.00043
C8 0.00059 -0.00153 -0.00087
C9 0.00072 0.00078 0.00075
C10 0.00080 0.00001 -0.00005
C11 0.00131 -0.00046 -0.00030
C12 0.00057 0.00103 -0.00086
Na1 0.00023 0.00017 0.00035
Na2 0.00041 0.00001 -0.00051
Na3 0.00025 -0.00035 0.00075
Na4 -0.00077 -0.00124 0.00065
Na5 0.00023 -0.00012 -0.00052
Na6 0.00062 0.00019 -0.00066
Na7 -0.00032 -0.00003 -0.00020
Na8 -0.00053 0.00045 -0.00054
Na9 0.00002 -0.00041 0.00017
Cu1 0.00486 0.00617 0.00565
Cu2 -0.00118 -0.00761 0.00281
Cu3 -0.10289 0.01337 0.00255
Cu4 0.00008 -0.00013 0.00004
Cu5 0.00124 0.00125 -0.00009
Cu6 0.00116 -0.00113 0.00018
Cu7 0.00809 -0.00534 -0.00567
Cu8 0.00848 0.01112 -0.00898
Cu9 0.02617 -0.01082 0.00957
Cu10 0.00006 -0.00081 -0.00082
Cu11 0.00100 -0.00605 -0.00531
Cu12 0.01170 0.01457 -0.01021
Ga1 -0.00032 -0.00002 -0.00004
Ga2 0.00214 -0.00059 -0.00114
Ga3 -0.00289 -0.00132 0.00289
Ga4 -0.00009 -0.00016 0.00098
Ga5 -0.00173 -0.00678 0.00030
Ga6 -0.00020 0.00034 -0.00079
Ga7 0.00012 0.00159 0.00081
Ga8 -0.00070 0.00078 -0.00175
Ga9 0.04409 -0.01029 0.00388
In1 0.00163 0.00012 0.00028
In2 -0.00021 -0.00002 0.00060
In3 -0.00069 -0.00082 0.00116
In4 0.00102 -0.00007 -0.00160
In5 0.00030 0.00420 0.00290
In6 -0.00011 -0.00131 0.00027
In7 -0.00003 0.00025 -0.00007
In8 -0.00017 0.00026 -0.00039
In9 -0.00310 -0.00016 0.00095

Cu3 moved by -0.01500 0.00000 0.00003; energy -182412.425379
Li1 0.00106 -0.00019 -0.00062
Li2 0.00119 -0.00004 0.00152
Li3 -0.00077 -0.00018 0.00095
Li4 0.00096 -0.00050 -0.00121
Li5 -0.00094 -0.00027 -0.00092
Li6 -0.00007 0.00028 -0.00034
Li7 -0.00156 0.00198 0.00099
Li8 0.00035 -0.00036 0.00031
Li9 -0.00061 0.00000 0.00077
C1 -0.00016 -0.00086 0.00009
C2 -0.00052 -0.00047 -0.00013
C3 -0.00142 0.00173 0.00078
C4 0.00007 -0.00022 -0.00106
C5 -0.00090 0.00013 0.00138
C6 -0.00040 -0.00032 0.00162
C7 0.00062 -0.00034 -0.00057
C8 0.00035 -0.00144 -0.00074
C9 0.00060 0.00076 0.00066
C10 0.00073 -0.00001 0.00010
C11 0.00139 -0.00034 -0.00022
C12 0.00045 0.00108 -0.00072
Na1 0.00031 0.00028 0.00060
Na2 0.00024 0.00001 -0.00054
Na3 0.00029 -0.00033 0.00072
Na4 -0.00065 -0.00121 0.00079
Na5 0.00016 -0.00008 -0.00069
Na6 0.00051 0.00008 -0.00073
Na7 -0.00029 -0.00011 -0.00023
Na8 -0.00053 0.00047 -0.00063
Na9 0.00024 -0.00026 -0.00023
Cu1 -0.00579 -0.00690 -0.00607
Cu2 0.00070 0.00786 -0.00335
Cu3 0.10302 -0.01338 -0.00264
Cu4 -0.00089 0.00028 0.00002
Cu5 0.00052 -0.00010 0.00037
Cu6 -0.00178 -0.00030 0.00041
Cu7 -0.00632 0.00455 0.00629
Cu8 -0.00907 -0.00959 0.00770
Cu9 -0.02778 0.01137 -0.01022
Cu10 -0.00042 0.00081 -0.00019
Cu11 -0.00044 0.00584 0.00565
Cu12 -0.01296 -0.01430 0.01223
Ga1 -0.00020 0.00006 -0.00087
Ga2 0.00089 -0.00122 -0.00062
Ga3 0.00326 -0.00036 -0.00289
Ga4 -0.00061 -0.00092 0.00115
Ga5 0.00272 0.00679 -0.00079
Ga6 -0.00002 0.00116 -0.00033
Ga7 0.00016 -0.00003 0.00023
Ga8 -0.00053 0.00301 -0.00132
Ga9 -0.04200 0.00985 -0.00385
In1 -0.00206 -0.00070 0.00016
In2 -0.00053 -0.00015 0.00138
In3 -0.00192 -0.00010 0.00037
In4 -0.00055 -0.00022 -0.00105
In5 0.00096 -0.00368 -0.00296
In6 0.00039 0.00073 -0.00004
In7 0.00001 -0.00011 0.00066
In8 -0.00130 -0.00069 -0.00056
In9 0.00185 0.00114 -0.00059

Cu3 moved by -0.00302 0.01469 0.00002; energy -182412.425377
Li1 0.00103 -0.00020 -0.00058
Li2 0.00160 0.00000 0.00184
Li3 -0.00087 -0.00015 0.00110
Li4 0.00096 -0.00054 -0.00121
Li5 -0.00091 -0.00029 -0.00086
Li6 -0.00004 0.00034 -0.00029
Li7 -0.00174 0.00200 0.00085
Li8 0.00031 -0.00030 0.00035
Li9 -0.00035 0.00037 0.00083
C1 -0.00013 -0.00087 -0.00001
C2 -0.00051 -0.00048 -0.00018
C3 -0.00176 0.00197 0.00079
C4 0.00013 -0.00020 -0.00107
C5 -0.00090 0.00020 0.00132
C6 -0.00038 -0.00029 0.00162
C7 0.00085 -0.00032 -0.00051
C8 0.00040 -0.00151 -0.00073
C9 0.00063 0.00076 0.00069
C10 0.00081 -0.00002 0.00000
C11 0.00131 -0.00040 -0.00047
C12 0.00060 0.00110 -0.00084
Na1 0.00032 0.00029 0.00046
Na2 0.00033 0.00005 -0.00045
Na3 0.00029 -0.00041 0.00086
Na4 -0.00080 -0.00128 0.00073
Na5 0.00017 -0.00004 -0.00062
Na6 0.00046 0.00004 -0.00078
Na7 -0.00026 -0.00010 -0.00027
Na8 -0.00053 0.00044 -0.00061
Na9 0.00014 -0.00034 -0.00011
Cu1 0.00447 0.00265 0.00331
Cu2 -0.00652 0.02653 -0.00999
Cu3 0.03436 -0.10546 0.02159
Cu4 -0.00061 -0.00104 0.00111
Cu5 0.00137 0.00226 -0.00016
Cu6 -0.00068 0.00111 0.00020
Cu7 -0.00514 0.00301 0.00522
Cu8 0.00816 0.00401 -0.00528
Cu9 -0.01679 0.00384 -0.00648
Cu10 -0.00097 0.00156 -0.00024
Cu11 -0.00468 0.00986 0.01019
Cu12 0.01055 0.00645 -0.00438
Ga1 -0.00023 0.00052 -0.00006
Ga2 0.00195 0.00181 -0.00209
Ga3 -0.00022 -0.00358 -0.00697
Ga4 -0.00085 0.00099 0.00192
Ga5 -0.00576 0.04142 -0.00456
Ga6 0.00002 0.00077 -0.00059
Ga7 0.00063 0.00066 0.00013
Ga8 -0.00157 0.00226 -0.00111
Ga9 -0.01816 0.00104 -0.00205
In1 -0.00013 -0.00093 0.00010
In2 0.00065 -0.00041 0.00082
In3 -0.00221 -0.00035 0.00064
In4 0.00052 0.00022 -0.00150
In5 0.00229 0.00134 0.00255
In6 -0.00071 -0.00001 0.00033
In7 0.00034 0.00060 -0.00021
In8 -0.00049 0.00013 -0.00053
In9 -0.00077 -0.00108 -0.00377

Cu3 moved by 0.00302 -0.01469 -0.00002; energy -182412.425332
Li1 0.00107 -0.00015 -0.00057
Li2 0.00100 -0.00004 0.00113
Li3 -0.00037 -0.00014 0.00061
Li4 0.00095 -0.00050 -0.00117
Li5 -0.00096 -0.00022 -0.00087
Li6 -0.00008 0.00022 -0.00031
Li7 -0.00111 0.00185 0.00090
Li8 0.00036 -0.00040 0.00037
Li9 -0.00072 -0.00003 0.00049
C1 -0.00017 -0.00081 -0.00008
C2 -0.00045 -0.00045 -0.00015
C3 -0.00130 0.00159 0.00084
C4 0.00005 -0.00024 -0.00113
C5 -0.00093 0.00007 0.00139
C6 -0.00041 -0.00038 0.00148
C7 0.00069 -0.00029 -0.00049
C8 0.00054 -0.00145 -0.00088
C9 0.00069 0.00078 0.00072
C10 0.00072 0.00002 0.00004
C11 0.00139 -0.00041 -0.00004
C12 0.00041 0.00101 -0.00075
Na1 0.00022 0.00015 0.00050
Na2 0.00032 -0.00004 -0.00060
Na3 0.00026 -0.00027 0.00061
Na4 -0.00063 -0.00118 0.00072
Na5 0.00023 -0.00016 -0.00059
Na6 0.00067 0.00023 -0.00061
Na7 -0.00035 -0.00004 -0.00016
Na8 -0.00052 0.00048 -0.00056
Na9 0.00011 -0.00033 0.00005
Cu1 -0.00527 -0.00307 -0.00353
Cu2 0.00665 -0.02826 0.01029
Cu3 -0.03349 0.10459 -0.02151
Cu4 -0.00018 0.00115 -0.00104
Cu5 0.00038 -0.00109 0.00043
Cu6 0.00006 -0.00252 0.00037
Cu7 0.00697 -0.00404 -0.00477
Cu8 -0.00889 -0.00299 0.00430
Cu9 0.01614 -0.00409 0.00636
Cu10 0.00057 -0.00152 -0.00077
Cu11 0.00563 -0.01054 -0.01042
Cu12 -0.01148 -0.00548 0.00597
Ga1 -0.00030 -0.00049 -0.00086
Ga2 0.00107 -0.00363 0.00033
Ga3 0.00056 0.00184 0.00694
Ga4 0.00013 -0.00207 0.00019
Ga5 0.00617 -0.03851 0.00350
Ga6 -0.00023 0.00073 -0.00054
Ga7 -0.00036 0.00089 0.00092
Ga8 0.00035 0.00153 -0.00196
Ga9 0.01777 -0.00060 0.00175
In1 -0.00029 0.00035 0.00038
In2 -0.00139 0.00025 0.00117
In3 -0.00039 -0.00053 0.00087
In4 -0.00005 -0.00050 -0.00114
In5 -0.00098 -0.00086 -0.00261
In6 0.00101 -0.00056 -0.00010
In7 -0.00035 -0.00045 0.00078
In8 -0.00099 -0.00057 -0.00042
In9 -0.00050 0.00212 0.00420

Cu3 moved by -0.00187 -0.00097 0.01485; energy -182412.425434
Li1 0.00109 -0.00020 -0.00076
Li2 0.00157 -0.00031 0.00236
Li3 -0.00075 -0.00015 0.00163
Li4 0.00098 -0.00056 -0.00137
Li5 -0.00100 -0.00026 -0.00108
Li6 -0.00005 0.00031 -0.00059
Li7 -0.00051 0.00243 0.00088
Li8 0.00036 -0.00031 0.00011
Li9 -0.00156 0.00072 -0.00010
C1 -0.00014 -0.00083 0.00036
C2 -0.00052 -0.00049 0.00013
C3 -0.00169 0.00221 0.00090
C4 0.00012 -0.00020 -0.00090
C5 -0.00093 0.00020 0.00150
C6 -0.00040 -0.00027 0.00182
C7 0.00028 -0.00067 -0.00006
C8 0.00075 -0.00140 -0.00059
C9 0.00059 0.00079 0.00087
C10 0.00073 -0.00007 0.00038
C11 0.00147 -0.00095 0.00050
C12 0.00045 0.00114 -0.00066
Na1 0.00028 0.00031 0.00061
Na2 0.00024 0.00007 -0.00080
Na3 0.00015 -0.00029 0.00077
Na4 -0.00068 -0.00146 0.00081
Na5 0.00018 -0.00007 -0.00096
Na6 0.00056 0.00000 -0.00064
Na7 -0.00030 -0.00011 -0.00041
Na8 -0.00051 0.00040 -0.00081
Na9 0.00024 -0.00032 -0.00007
Cu1 0.00560 0.00453 0.00200
Cu2 0.00293 -0.01137 0.00176
Cu3 0.01508 0.02759 -0.09628
Cu4 -0.00057 0.00086 0.00010
Cu5 0.00094 0.00006 0.00022
Cu6 -0.00036 -0.00048 -0.00023
Cu7 -0.00609 0.00475 0.00456
Cu8 -0.01069 -0.00767 0.00374
Cu9 0.00785 -0.00274 0.00100
Cu10 -0.00035 0.00010 -0.00079
Cu11 -0.00436 0.01028 0.00698
Cu12 -0.01437 -0.01083 0.00772
Ga1 0.00054 0.00043 -0.00019
Ga2 0.00134 -0.00135 -0.00032
Ga3 0.00204 -0.00457 0.03686
Ga4 -0.00055 -0.00074 0.00121
Ga5 0.00223 -0.00935 -0.00202
Ga6 -0.00056 0.00066 -0.00068
Ga7 -0.00006 0.00090 0.00046
Ga8 -0.00121 0.00117 -0.00120
Ga9 -0.00082 -0.00012 -0.00299
In1 -0.00054 -0.00033 0.00198
In2 -0.00056 0.00064 0.00114
In3 -0.00034 -0.00123 0.00071
In4 -0.00015 -0.00048 -0.00064
In5 0.00223 0.00231 0.00096
In6 0.00103 0.00013 0.00024
In7 -0.00070 -0.00111 0.00120
In8 -0.00146 0.00047 -0.00172
In9 0.00092 -0.00217 0.03034

Cu3 moved by 0.00187 0.00097 -0.01485; energy -182412.425433
Li1 0.00101 -0.00015 -0.00038
Li2 0.00104 0.00027 0.00063
Li3 -0.00049 -0.00015 0.00010
Li4 0.00093 -0.00048 -0.00101
Li5 -0.00086 -0.00025 -0.00065
Li6 -0.00006 0.00026 -0.00002
Li7 -0.00233 0.00143 0.00088
Li8 0.00031 -0.00039 0.00061
Li9 0.00047 -0.00038 0.00142
C1 -0.00017 -0.00085 -0.00046
C2 -0.00044 -0.00044 -0.00046
C3 -0.00137 0.00135 0.00072
C4 0.00005 -0.00024 -0.00130
C5 -0.00090 0.00008 0.00121
C6 -0.00039 -0.00040 0.00128
C7 0.00126 0.00006 -0.00093
C8 0.00020 -0.00157 -0.00102
C9 0.00073 0.00075 0.00055
C10 0.00080 0.00007 -0.00033
C11 0.00124 0.00014 -0.00100
C12 0.00056 0.00097 -0.00093
Na1 0.00026 0.00014 0.00034
Na2 0.00040 -0.00006 -0.00025
Na3 0.00039 -0.00039 0.00071
Na4 -0.00075 -0.00100 0.00063
Na5 0.00022 -0.00013 -0.00026
Na6 0.00058 0.00026 -0.00076
Na7 -0.00031 -0.00003 -0.00002
Na8 -0.00054 0.00052 -0.00036
Na9 0.00002 -0.00034 0.00000
Cu1 -0.00644 -0.00508 -0.00214
Cu2 -0.00325 0.01143 -0.00240
Cu3 -0.01366 -0.02733 0.09694
Cu4 -0.00022 -0.00069 -0.00004
Cu5 0.00081 0.00108 0.00006
Cu6 -0.00026 -0.00093 0.00080
Cu7 0.00782 -0.00559 -0.00414
Cu8 0.01014 0.00900 -0.00466
Cu9 -0.00798 0.00248 -0.00080
Cu10 -0.00003 -0.00010 -0.00023
Cu11 0.00522 -0.01091 -0.00681
Cu12 0.01315 0.01140 -0.00613
Ga1 -0.00108 -0.00041 -0.00074
Ga2 0.00169 -0.00046 -0.00144
Ga3 -0.00199 0.00325 -0.03968
Ga4 -0.00018 -0.00035 0.00092
Ga5 -0.00137 0.00939 0.00164
Ga6 0.00037 0.00084 -0.00043
Ga7 0.00033 0.00066 0.00059
Ga8 -0.00001 0.00262 -0.00187
Ga9 -0.00017 0.00043 0.00261
In1 0.00014 -0.00026 -0.00154
In2 -0.00017 -0.00080 0.00083
In3 -0.00227 0.00034 0.00080
In4 0.00062 0.00019 -0.00204
In5 -0.00095 -0.00182 -0.00111
In6 -0.00073 -0.00070 0.00000
In7 0.00068 0.00127 -0.00064
In8 -0.00001 -0.00091 0.00075
In9 -0.00205 0.00289 -0.02806

Cu4 moved by 0.01500 0.00000 -0.00003; energy -182412.425381
Li1 0.00105 -0.00016 -0.00056
Li2 0.00148 -0.00001 0.00143
Li3 -0.00056 -0.00035 0.00074
Li4 0.00096 -0.00054 -0.00120
Li5 -0.00094 -0.00023 -0.00088
Li6 -0.00005 0.00028 -0.00034
Li7 -0.00142 0.00199 0.00077
Li8 0.00033 -0.00034 0.00033
Li9 -0.00054 0.00021 0.00063
C1 -0.00015 -0.00085 0.00001
C2 -0.00052 -0.00044 -0.00018
C3 -0.00151 0.00177 0.00077
C4 0.00010 -0.00018 -0.00108
C5 -0.00086 0.00014 0.00127
C6 -0.00031 -0.00036 0.00165
C7 0.00084 -0.00023 -0.00044
C8 0.00041 -0.00145 -0.00073
C9 0.00063 0.00078 0.00073
C10 0.00077 0.00000 0.00007
C11 0.00135 -0.00042 -0.00016
C12 0.00051 0.00098 -0.00080
Na1 0.00025 0.00027 0.00047
Na2 0.00031 0.00003 -0.00052
Na3 0.00031 -0.00026 0.00063
Na4 -0.00077 -0.00113 0.00056
Na5 0.00016 -0.00011 -0.00062
Na6 0.00013 0.00009 -0.00068
Na7 -0.00013 -0.00007 -0.00027
Na8 -0.00051 0.00041 -0.00056
Na9 0.00007 -0.00030 0.00014
Cu1 0.00106 -0.00099 0.00016
Cu2 -0.00057 -0.00013 -0.00081
Cu3 0.00085 -0.00024 -0.00025
Cu4 -0.09897 0.01286 0.00007
Cu5 0.02746 -0.00943 0.00767
Cu6 0.01175 0.01328 0.01251
Cu7 0.00129 -0.00057 0.00019
Cu8 -0.00019 -0.00054 -0.00055
Cu9 0.00033 0.00065 -0.00042
Cu10 0.00057 0.00244 -0.00309
Cu11 -0.00288 -0.00268 0.00115
Cu12 -0.00072 0.00007 0.00038
Ga1 0.00165 -0.00264 0.00392
Ga2 0.00261 -0.00112 -0.00168
Ga3 0.00083 -0.00065 -0.00004
Ga4 0.04014 -0.01394 -0.01297
Ga5 -0.00021 -0.00362 0.00055
Ga6 0.00833 0.00741 -0.00855
Ga7 0.00131 0.00043 0.00061
Ga8 -0.00011 0.00203 -0.00213
Ga9 0.00025 0.00052 0.00014
In1 -0.00052 -0.00090 0.00022
In2 -0.00059 -0.00006 0.00386
In3 -0.00098 -0.00033 0.00097
In4 -0.00022 0.00012 -0.00092
In5 0.00013 -0.00050 0.00014
In6 0.00485 0.00552 0.00536
In7 0.00296 -0.00680 -0.00762
In8 -0.00101 -0.00038 -0.00041
In9 -0.00080 0.00063 0.00037

Cu4 moved by -0.01500 0.00000 0.00003; energy -182412.425491
Li1 0.00105 -0.00019 -0.00058
Li2 0.00112 -0.00003 0.00155
Li3 -0.00068 0.00007 0.00097
Li4 0.00095 -0.00050 -0.00119
Li5 -0.00092 -0.00028 -0.00084
Li6 -0.00007 0.00028 -0.00026
Li7 -0.00144 0.00186 0.00098
Li8 0.00034 -0.00036 0.00039
Li9 -0.00054 0.00012 0.00068
C1 -0.00016 -0.00082 -0.00010
C2 -0.00044 -0.00049 -0.00016
C3 -0.00155 0.00179 0.00086
C4 0.00008 -0.00027 -0.00112
C5 -0.00096 0.00013 0.00144
C6 -0.00047 -0.00031 0.00145
C7 0.00070 -0.00038 -0.00055
C8 0.00053 -0.00152 -0.00089
C9 0.00069 0.00076 0.00068
C10 0.00075 0.00000 -0.00002
C11 0.00135 -0.00038 -0.00036
C12 0.00052 0.00112 -0.00078
Na1 0.00029 0.00018 0.00049
Na2 0.00034 -0.00001 -0.00053
Na3 0.00024 -0.00042 0.00084
Na4 -0.00066 -0.00133 0.00088
Na5 0.00024 -0.00009 -0.00059
Na6 0.00100 0.00018 -0.00071
Na7 -0.00048 -0.00007 -0.00016
Na8 -0.00054 0.00051 -0.00061
Na9 0.00019 -0.00037 -0.00020
Cu1 -0.00171 0.00062 -0.00026
Cu2 0.00020 0.00038 0.00031
Cu3 -0.00011 0.00000 0.00000
Cu4 0.09864 -0.01349 -0.00125
Cu5 -0.02419 0.00981 -0.00680
Cu6 -0.01180 -0.01400 -0.01136
Cu7 0.00086 -0.00054 0.00002
Cu8 -0.00078 0.00149 -0.00028
Cu9 -0.00045 -0.00089 0.00052
Cu10 -0.00103 -0.00262 0.00224
Cu11 0.00352 0.00242 -0.00067
Cu12 0.00005 0.00095 0.00104
Ga1 -0.00235 0.00285 -0.00505
Ga2 0.00044 -0.00068 -0.00008
Ga3 -0.00052 -0.00101 -0.00015
Ga4 -0.04340 0.01389 0.01609
Ga5 0.00104 0.00378 -0.00103
Ga6 -0.00811 -0.00545 0.00702
Ga7 -0.00105 0.00113 0.00040
Ga8 -0.00110 0.00174 -0.00094
Ga9 -0.00105 -0.00026 -0.00048
In1 0.00011 0.00033 0.00025
In2 -0.00017 -0.00009 -0.00189
In3 -0.00161 -0.00056 0.00055
In4 0.00071 -0.00044 -0.00172
In5 0.00106 0.00090 -0.00026
In6 -0.00478 -0.00643 -0.00534
In7 -0.00293 0.00672 0.00797
In8 -0.00046 -0.00006 -0.00053
In9 -0.00046 0.00035 0.00012

Cu4 moved by -0.00302 0.01469 0.00002; energy -182412.425501
Li1 0.00107 -0.00019 -0.00061
Li2 0.00126 -0.00024 0.00154
Li3 -0.00043 -0.00022 0.00072
Li4 0.00095 -0.00053 -0.00120
Li5 -0.00096 -0.00027 -0.00091
Li6 -0.00008 0.00031 -0.00036
Li7 -0.00139 0.00202 0.00080
Li8 0.00036 -0.00033 0.00031
Li9 -0.00063 0.00019 0.00066
C1 -0.00017 -0.00081 0.00009
C2 -0.00044 -0.00043 -0.00005
C3 -0.00148 0.00174 0.00083
C4 0.00008 -0.00020 -0.00107
C5 -0.00091 0.00017 0.00135
C6 -0.00042 -0.00029 0.00158
C7 0.00079 -0.00023 -0.00053
C8 0.00045 -0.00147 -0.00074
C9 0.00067 0.00078 0.00069
C10 0.00074 -0.00002 0.00005
C11 0.00142 -0.00045 -0.00016
C12 0.00046 0.00104 -0.00080
Na1 0.00026 0.00003 0.00077
Na2 0.00031 0.00010 -0.00054
Na3 0.00026 -0.00032 0.00071
Na4 -0.00071 -0.00115 0.00073
Na5 0.00024 -0.00008 -0.00076
Na6 0.00061 -0.00002 -0.00064
Na7 -0.00034 -0.00009 -0.00020
Na8 -0.00051 0.00044 -0.00058
Na9 0.00024 -0.00037 -0.00019
Cu1 -0.00175 0.00156 -0.00063
Cu2 0.00034 0.00135 0.00062
Cu3 0.00007 -0.00121 0.00057
Cu4 0.03225 -0.08654 -0.00131
Cu5 -0.01463 0.00449 -0.00447
Cu6 0.01083 0.00540 0.00703
Cu7 0.00078 -0.00019 0.00023
Cu8 -0.00126 0.00140 -0.00036
Cu9 0.00057 0.00156 -0.00019
Cu10 0.00227 0.00005 -0.00164
Cu11 -0.00145 0.03021 -0.00539
Cu12 -0.00116 0.00056 0.00051
Ga1 -0.00338 0.00167 -0.00433
Ga2 0.00150 -0.00080 -0.00017
Ga3 -0.00029 -0.00142 -0.00044
Ga4 -0.02358 0.00304 0.00900
Ga5 -0.00268 0.02281 -0.00699
Ga6 0.00662 0.00324 -0.00453
Ga7 0.00001 0.00083 0.00055
Ga8 -0.00059 0.00234 -0.00167
Ga9 -0.00010 0.00215 0.00070
In1 -0.00088 -0.00074 -0.00011
In2 -0.00050 -0.00141 -0.00230
In3 -0.00129 -0.00006 0.00140
In4 -0.00005 0.00058 -0.00167
In5 0.00042 0.00053 0.00026
In6 0.00426 0.00220 0.00287
In7 -0.00619 0.00685 0.01123
In8 -0.00098 0.00037 -0.00033
In9 -0.00084 0.00006 0.00003

Cu4 moved by 0.00302 -0.01469 -0.00002; energy -182412.425483
Li1 0.00103 -0.00016 -0.00054
Li2 0.00135 0.00019 0.00143
Li3 -0.00080 -0.00007 0.00099
Li4 0.00096 -0.00051 -0.00119
Li5 -0.00091 -0.00024 -0.00082
Li6 -0.00004 0.00026 -0.00025
Li7 -0.00147 0.00183 0.00094
Li8 0.00031 -0.00037 0.00041
Li9 -0.00044 0.00015 0.00065
C1 -0.00013 -0.00087 -0.00018
C2 -0.00052 -0.00050 -0.00028
C3 -0.00158 0.00182 0.00080
C4 0.00009 -0.00024 -0.00113
C5 -0.00091 0.00010 0.00137
C6 -0.00036 -0.00038 0.00152
C7 0.00074 -0.00038 -0.00046
C8 0.00049 -0.00149 -0.00087
C9 0.00066 0.00076 0.00072
C10 0.00079 0.00002 -0.00001
C11 0.00127 -0.00036 -0.00035
C12 0.00057 0.00107 -0.00078
Na1 0.00028 0.00042 0.00019
Na2 0.00034 -0.00009 -0.00052
Na3 0.00029 -0.00036 0.00076
Na4 -0.00072 -0.00131 0.00071
Na5 0.00016 -0.00012 -0.00045
Na6 0.00052 0.00029 -0.00075
Na7 -0.00027 -0.00005 -0.00023
Na8 -0.00054 0.00048 -0.00059
Na9 0.00001 -0.00029 0.00013
Cu1 0.00108 -0.00194 0.00053
Cu2 -0.00076 -0.00095 -0.00100
Cu3 0.00066 0.00102 -0.00081
Cu4 -0.03343 0.08649 0.00121
Cu5 0.01696 -0.00338 0.00493
Cu6 -0.01118 -0.00679 -0.00630
Cu7 0.00137 -0.00093 -0.00002
Cu8 0.00032 -0.00047 -0.00046
Cu9 -0.00070 -0.00184 0.00029
Cu10 -0.00275 -0.00010 0.00068
Cu11 0.00195 -0.02817 0.00543
Cu12 0.00048 0.00046 0.00093
Ga1 0.00267 -0.00155 0.00324
Ga2 0.00155 -0.00101 -0.00161
Ga3 0.00061 -0.00022 0.00022
Ga4 0.02219 -0.00423 -0.00663
Ga5 0.00381 -0.02443 0.00714
Ga6 -0.00668 -0.00169 0.00336
Ga7 0.00025 0.00073 0.00051
Ga8 -0.00060 0.00144 -0.00141
Ga9 -0.00069 -0.00189 -0.00102
In1 0.00049 0.00018 0.00055
In2 -0.00025 0.00130 0.00427
In3 -0.00130 -0.00082 0.00011
In4 0.00053 -0.00088 -0.00099
In5 0.00079 -0.00013 -0.00038
In6 -0.00412 -0.00285 -0.00270
In7 0.00649 -0.00705 -0.01117
In8 -0.00048 -0.00081 -0.00061
In9 -0.00042 0.00092 0.00046

Cu4 moved by -0.00187 -0.00097 0.01485; energy -182412.425799
Li1 0.00107 -0.00015 -0.00072
Li2 0.00124 0.00017 0.00124
Li3 -0.00055 0.00012 0.00097
Li4 0.00100 -0.00056 -0.00134
Li5 -0.00095 -0.00023 -0.00100
Li6 -0.00003 0.00028 -0.00043
Li7 -0.00155 0.00195 0.00080
Li8 0.00032 -0.00033 0.00023
Li9 -0.00046 0.00027 0.00080
C1 -0.00013 -0.00084 0.00007
C2 -0.00048 -0.00046 -0.00005
C3 -0.00157 0.00193 0.00079
C4 0.00009 -0.00019 -0.00102
C5 -0.00097 0.00024 0.00159
C6 -0.00035 -0.00042 0.00178
C7 0.00092 -0.00037 -0.00040
C8 0.00032 -0.00151 -0.00062
C9 0.00061 0.00078 0.00081
C10 0.00083 0.00003 0.00015
C11 0.00148 -0.00033 -0.00024
C12 0.00046 0.00102 -0.00060
Na1 0.00018 0.00054 0.00026
Na2 0.00033 0.00005 -0.00065
Na3 0.00014 -0.00052 0.00047
Na4 -0.00061 -0.00147 0.00065
Na5 0.00018 -0.00009 -0.00060
Na6 0.00054 0.00010 -0.00067
Na7 -0.00031 -0.00011 -0.00052
Na8 -0.00061 0.00047 -0.00084
Na9 0.00027 -0.00062 -0.00024
Cu1 0.00005 0.00000 -0.00023
Cu2 -0.00016 0.00084 0.00047
Cu3 0.00033 0.00105 -0.00001
Cu4 0.01156 0.00295 -0.04413
Cu5 0.00567 -0.00100 -0.00121
Cu6 0.00852 0.00536 0.00187
Cu7 0.00096 -0.00042 0.00011
Cu8 -0.00050 0.00067 -0.00089
Cu9 0.00003 -0.00054 0.00009
Cu10 -0.00220 -0.00148 0.00121
Cu11 0.00172 -0.00709 -0.00080
Cu12 -0.00066 0.00003 0.00074
Ga1 0.00158 0.00037 0.00361
Ga2 -0.00008 -0.00055 0.00097
Ga3 -0.00024 -0.00096 0.00029
Ga4 -0.01773 0.00550 0.00276
Ga5 0.00180 -0.00948 0.00034
Ga6 -0.00853 -0.00384 0.00576
Ga7 -0.00062 0.00063 0.00205
Ga8 -0.00164 0.00121 -0.00017
Ga9 -0.00013 0.00059 0.00042
In1 -0.00014 -0.00025 0.00034
In2 0.00175 -0.00207 0.01355
In3 -0.00092 0.00003 0.00138
In4 0.00108 -0.00152 -0.00082
In5 0.00117 0.00069 -0.00030
In6 0.00306 0.00161 0.00158
In7 -0.00598 0.00802 0.01046
In8 -0.00085 0.00067 -0.00020
In9 -0.00028 -0.00076 0.00008

Cu4 moved by 0.00187 0.00097 -0.01485; energy -182412.425875
Li1 0.00104 -0.00020 -0.00042
Li2 0.00137 -0.00020 0.00172
Li3 -0.00068 -0.00041 0.00075
Li4 0.00091 -0.00048 -0.00105
Li5 -0.00091 -0.00028 -0.00073
Li6 -0.00008 0.00028 -0.00018
Li7 -0.00131 0.00191 0.00095
Li8 0.00034 -0.00037 0.00049
Li9 -0.00061 0.00007 0.00052
C1 -0.00017 -0.00084 -0.00016
C2 -0.00048 -0.00047 -0.00027
C3 -0.00149 0.00163 0.00084
C4 0.00009 -0.00025 -0.00118
C5 -0.00085 0.00003 0.00113
C6 -0.00044 -0.00025 0.00132
C7 0.00062 -0.00024 -0.00059
C8 0.00062 -0.00146 -0.00099
C9 0.00072 0.00077 0.00061
C10 0.00070 -0.00003 -0.00010
C11 0.00122 -0.00047 -0.00027
C12 0.00057 0.00108 -0.00099
Na1 0.00037 -0.00009 0.00070
Na2 0.00032 -0.00004 -0.00040
Na3 0.00042 -0.00016 0.00100
Na4 -0.00083 -0.00098 0.00079
Na5 0.00021 -0.00011 -0.00060
Na6 0.00060 0.00017 -0.00071
Na7 -0.00030 -0.00003 0.00008
Na8 -0.00045 0.00045 -0.00033
Na9 -0.00001 -0.00004 0.00019
Cu1 -0.00071 -0.00042 0.00013
Cu2 -0.00026 -0.00047 -0.00089
Cu3 0.00041 -0.00131 -0.00024
Cu4 -0.01255 -0.00261 0.04428
Cu5 -0.00401 0.00219 0.00140
Cu6 -0.00903 -0.00669 -0.00137
Cu7 0.00118 -0.00070 0.00010
Cu8 -0.00046 0.00031 0.00006
Cu9 -0.00014 0.00029 0.00000
Cu10 0.00164 0.00132 -0.00213
Cu11 -0.00113 0.00692 0.00136
Cu12 -0.00003 0.00098 0.00070
Ga1 -0.00235 -0.00020 -0.00475
Ga2 0.00310 -0.00124 -0.00272
Ga3 0.00055 -0.00070 -0.00049
Ga4 0.01668 -0.00643 -0.00076
Ga5 -0.00089 0.00944 -0.00088
Ga6 0.00880 0.00570 -0.00706
Ga7 0.00089 0.00093 -0.00100
Ga8 0.00044 0.00255 -0.00290
Ga9 -0.00066 -0.00032 -0.00077
In1 -0.00026 -0.00032 0.00010
In2 -0.00231 0.00180 -0.01082
In3 -0.00167 -0.00091 0.00014
In4 -0.00062 0.00123 -0.00184
In5 0.00004 -0.00028 0.00019
In6 -0.00283 -0.00226 -0.00130
In7 0.00632 -0.00839 -0.01031
In8 -0.00063 -0.00113 -0.00073
In9 -0.00097 0.00173 0.00041

Cu5 moved by 0.01500 0.00000 -0.00003; energy -182412.425254
Li1 0.00104 -0.00018 -0.00056
Li2 0.00156 -0.00011 0.00153
Li3 -0.00070 0.00000 0.00066
Li4 0.00095 -0.00049 -0.00120
Li5 -0.00092 -0.00026 -0.00085
Li6 -0.00005 0.00027 -0.00029
Li7 -0.00138 0.00196 0.00093
Li8 0.00033 -0.00036 0.00037
Li9 -0.00059 0.00019 0.00062
C1 -0.00017 -0.00082 -0.00009
C2 -0.00047 -0.00042 -0.00019
C3 -0.00154 0.00170 0.00081
C4 0.00007 -0.00017 -0.00106
C5 -0.00088 0.00011 0.00133
C6 -0.00040 -0.00036 0.00152
C7 0.00073 -0.00033 -0.00049
C8 0.00053 -0.00150 -0.00082
C9 0.00068 0.00077 0.00072
C10 0.00068 0.00003 0.00007
C11 0.00138 -0.00037 -0.00031
C12 0.00048 0.00098 -0.00088
Na1 0.00023 0.00019 0.00054
Na2 0.00027 0.00003 -0.00060
Na3 0.00028 -0.00027 0.00088
Na4 -0.00084 -0.00123 0.00071
Na5 0.00020 -0.00011 -0.00056
Na6 0.00055 0.00020 -0.00073
Na7 -0.00030 -0.00005 -0.00022
Na8 -0.00052 0.00047 -0.00057
Na9 0.00016 -0.00038 0.00001
Cu1 0.00028 0.00027 -0.00028
Cu2 -0.00058 -0.00142 -0.00132
Cu3 0.00072 0.00046 0.00002
Cu4 0.02465 -0.01034 0.00720
Cu5 -0.12375 -0.01165 -0.01018
Cu6 -0.00156 -0.00939 -0.00145
Cu7 0.00130 -0.00114 0.00066
Cu8 -0.00320 -0.00299 -0.00113
Cu9 -0.00099 -0.00236 -0.00016
Cu10 0.03705 -0.01225 0.01262
Cu11 -0.00034 -0.00135 0.00062
Cu12 0.00006 0.00022 0.00065
Ga1 0.00036 0.00039 -0.00095
Ga2 0.00092 0.00008 0.00028
Ga3 0.00110 -0.00062 0.00008
Ga4 0.02324 0.02366 0.00081
Ga5 0.03465 0.03051 -0.00337
Ga6 -0.00026 0.00062 -0.00038
Ga7 0.00031 0.00092 0.00021
Ga8 -0.00089 0.00124 -0.00075
Ga9 -0.00043 -0.00063 0.00020
In1 -0.00006 -0.00068 -0.00002
In2 0.00519 -0.00292 -0.00918
In3 -0.00088 -0.00096 0.00008
In4 0.00018 -0.00013 -0.00107
In5 -0.00054 0.00015 0.00046
In6 0.00409 -0.00070 -0.00310
In7 -0.00054 0.00178 0.00821
In8 -0.00127 -0.00043 -0.00035
In9 -0.00019 0.00019 0.00031

Cu5 moved by -0.01500 0.00000 0.00003; energy -182412.425232
Li1 0.00106 -0.00017 -0.00059
Li2 0.00104 0.00007 0.00143
Li3 -0.00054 -0.00029 0.00105
Li4 0.00096 -0.00055 -0.00118
Li5 -0.00094 -0.00025 -0.00087
Li6 -0.00006 0.00030 -0.00031
Li7 -0.00148 0.00189 0.00081
Li8 0.00034 -0.00034 0.00036
Li9 -0.00049 0.00014 0.00069
C1 -0.00014 -0.00086 0.00000
C2 -0.00049 -0.00051 -0.00015
C3 -0.00153 0.00186 0.00082
C4 0.00010 -0.00028 -0.00114
C5 -0.00095 0.00016 0.00138
C6 -0.00038 -0.00032 0.00158
C7 0.00081 -0.00028 -0.00051
C8 0.00041 -0.00146 -0.00079
C9 0.00065 0.00077 0.00070
C10 0.00085 -0.00003 -0.00003
C11 0.00131 -0.00043 -0.00021
C12 0.00055 0.00112 -0.00071
Na1 0.00031 0.00026 0.00041
Na2 0.00038 -0.00002 -0.00045
Na3 0.00027 -0.00041 0.00059
Na4 -0.00059 -0.00122 0.00073
Na5 0.00019 -0.00009 -0.00065
Na6 0.00058 0.00007 -0.00065
Na7 -0.00031 -0.00009 -0.00021
Na8 -0.00054 0.00045 -0.00059
Na9 0.00009 -0.00029 -0.00007
Cu1 -0.00096 -0.00069 0.00019
Cu2 0.00024 0.00167 0.00078
Cu3 0.00000 -0.00071 -0.00028
Cu4 -0.02700 0.01128 -0.00771
Cu5 0.12542 0.01320 0.00979
Cu6 0.00108 0.00790 0.00201
Cu7 0.00084 0.00002 -0.00045
Cu8 0.00215 0.00410 0.00034
Cu9 0.00085 0.00211 0.00027
Cu10 -0.03522 0.01141 -0.01266
Cu11 0.00093 0.00122 -0.00015
Cu12 -0.00074 0.00079 0.00077
Ga1 -0.00091 -0.00034 0.00004
Ga2 0.00213 -0.00188 -0.00205
Ga3 -0.00078 -0.00103 -0.00026
Ga4 -0.02295 -0.02333 0.00137
Ga5 -0.03531 -0.03218 0.00305
Ga6 0.00004 0.00094 -0.00074
Ga7 -0.00007 0.00063 0.00085
Ga8 -0.00032 0.00255 -0.00233
Ga9 -0.00036 0.00092 -0.00054
In1 -0.00036 0.00009 0.00049
In2 -0.00611 0.00283 0.01158
In3 -0.00169 0.00006 0.00144
In4 0.00032 -0.00017 -0.00158
In5 0.00170 0.00025 -0.00059
In6 -0.00361 0.00000 0.00307
In7 0.00051 -0.00169 -0.00774
In8 -0.00022 0.00000 -0.00058
In9 -0.00107 0.00079 0.00017

Cu5 moved by -0.00302 0.01469 0.00002; energy -182412.425274
Li1 0.00106 -0.00017 -0.00053
Li2 0.00121 0.00017 0.00140
Li3 -0.00053 -0.00046 0.00120
Li4 0.00097 -0.00055 -0.00115
Li5 -0.00094 -0.00025 -0.00083
Li6 -0.00005 0.00031 -0.00028
Li7 -0.00165 0.00188 0.00096
Li8 0.00032 -0.00032 0.00038
Li9 -0.00038 0.00024 0.00073
C1 -0.00014 -0.00086 -0.00009
C2 -0.00048 -0.00049 -0.00018
C3 -0.00158 0.00185 0.00077
C4 0.00009 -0.00025 -0.00118
C5 -0.00090 0.00015 0.00130
C6 -0.00038 -0.00032 0.00153
C7 0.00104 -0.00018 -0.00044
C8 0.00034 -0.00152 -0.00076
C9 0.00064 0.00076 0.00061
C10 0.00079 -0.00006 0.00002
C11 0.00127 -0.00039 -0.00026
C12 0.00050 0.00107 -0.00082
Na1 0.00025 0.00022 0.00039
Na2 0.00033 0.00002 -0.00048
Na3 0.00028 -0.00031 0.00060
Na4 -0.00067 -0.00123 0.00074
Na5 0.00022 -0.00012 -0.00063
Na6 0.00051 0.00009 -0.00068
Na7 -0.00028 -0.00012 -0.00016
Na8 -0.00056 0.00043 -0.00053
Na9 0.00013 -0.00027 -0.00010
Cu1 0.00051 0.00194 -0.00026
Cu2 -0.00193 0.00084 -0.00010
Cu3 0.00094 0.00156 -0.00046
Cu4 -0.01531 0.00427 -0.00419
Cu5 0.01406 -0.12206 -0.00814
Cu6 -0.01036 0.04126 0.01021
Cu7 0.00043 -0.00022 -0.00003
Cu8 -0.00527 0.03229 0.00850
Cu9 -0.00165 0.00063 -0.00018
Cu10 -0.01781 0.00252 -0.00630
Cu11 -0.00014 0.00064 -0.00013
Cu12 0.00026 0.00195 0.00102
Ga1 -0.00062 0.00083 -0.00061
Ga2 0.00217 -0.00159 -0.00039
Ga3 0.00086 0.00057 -0.00036
Ga4 0.01853 0.01387 0.00130
Ga5 0.02299 0.01279 -0.00165
Ga6 0.00077 0.00053 -0.00177
Ga7 0.00018 0.00064 0.00012
Ga8 -0.00059 0.00281 -0.00209
Ga9 -0.00080 0.00072 -0.00136
In1 -0.00040 0.00068 0.00076
In2 -0.00352 -0.00079 0.00572
In3 -0.00201 0.00088 0.00169
In4 -0.00011 -0.00028 -0.00110
In5 -0.00103 0.00539 -0.00750
In6 -0.00208 -0.00040 0.00217
In7 0.00186 -0.00158 0.00391
In8 -0.00073 -0.00052 -0.00074
In9 -0.00061 0.00046 0.00042

Cu5 moved by 0.00302 -0.01469 -0.00002; energy -182412.425244
Li1 0.00104 -0.00018 -0.00061
Li2 0.00139 -0.00021 0.00156
Li3 -0.00071 0.00017 0.00051
Li4 0.00094 -0.00048 -0.00123
Li5 -0.00093 -0.00025 -0.00090
Li6 -0.00007 0.00025 -0.00032
Li7 -0.00120 0.00197 0.00079
Li8 0.00035 -0.00038 0.00035
Li9 -0.00070 0.00010 0.00059
C1 -0.00017 -0.00082 -0.00001
C2 -0.00048 -0.00044 -0.00015
C3 -0.00148 0.00171 0.00086
C4 0.00009 -0.00020 -0.00102
C5 -0.00093 0.00012 0.00142
C6 -0.00041 -0.00035 0.00157
C7 0.00049 -0.00042 -0.00055
C8 0.00061 -0.00145 -0.00086
C9 0.00068 0.00078 0.00080
C10 0.00074 0.00006 0.00002
C11 0.00143 -0.00041 -0.00025
C12 0.00053 0.00104 -0.00076
Na1 0.00029 0.00022 0.00057
Na2 0.00032 -0.00001 -0.00056
Na3 0.00027 -0.00037 0.00086
Na4 -0.00076 -0.00122 0.00070
Na5 0.00018 -0.00008 -0.00058
Na6 0.00062 0.00018 -0.00070
Na7 -0.00033 -0.00001 -0.00027
Na8 -0.00050 0.00049 -0.00064
Na9 0.00013 -0.00040 0.00004
Cu1 -0.00119 -0.00234 0.00014
Cu2 0.00157 -0.00059 -0.00043
Cu3 -0.00023 -0.00183 0.00021
Cu4 0.01393 -0.00409 0.00408
Cu5 -0.01187 0.12258 0.00800
Cu6 0.00905 -0.03976 -0.00889
Cu7 0.00171 -0.00088 0.00023
Cu8 0.00455 -0.03369 -0.01006
Cu9 0.00151 -0.00089 0.00029
Cu10 0.01794 -0.00239 0.00547
Cu11 0.00072 -0.00074 0.00060
Cu12 -0.00094 -0.00092 0.00042
Ga1 0.00006 -0.00077 -0.00030
Ga2 0.00088 -0.00021 -0.00138
Ga3 -0.00057 -0.00223 0.00015
Ga4 -0.01851 -0.01467 0.00087
Ga5 -0.02274 -0.01279 0.00120
Ga6 -0.00099 0.00109 0.00053
Ga7 0.00008 0.00090 0.00094
Ga8 -0.00062 0.00098 -0.00100
Ga9 0.00001 -0.00043 0.00106
In1 0.00000 -0.00134 -0.00033
In2 0.00272 0.00054 -0.00364
In3 -0.00056 -0.00178 -0.00018
In4 0.00063 -0.00001 -0.00155
In5 0.00223 -0.00526 0.00777
In6 0.00248 -0.00019 -0.00202
In7 -0.00189 0.00176 -0.00330
In8 -0.00078 0.00007 -0.00019
In9 -0.00062 0.00051 0.00007

Cu5 moved by -0.00187 -0.00097 0.01485; energy -182412.425989
Li1 0.00100 -0.00019 -0.00060
Li2 0.00121 0.00013 0.00181
Li3 -0.00086 0.00000 0.00050
Li4 0.00092 -0.00054 -0.00124
Li5 -0.00088 -0.00027 -0.00088
Li6 -0.00004 0.00034 -0.00030
Li7 -0.00153 0.00220 0.00083
Li8 0.00031 -0.00028 0.00037
Li9 -0.00045 0.00024 0.00077
C1 -0.00016 -0.00097 -0.00004
C2 -0.00051 -0.00060 -0.00020
C3 -0.00162 0.00147 0.00101
C4 0.00015 -0.00003 -0.00095
C5 -0.00099 0.00020 0.00154
C6 -0.00040 -0.00037 0.00157
C7 0.00095 -0.00023 -0.00044
C8 0.00023 -0.00147 -0.00067
C9 0.00069 0.00083 0.00074
C10 0.00079 -0.00003 -0.00005
C11 0.00133 -0.00053 -0.00027
C12 0.00052 0.00104 -0.00099
Na1 0.00018 0.00045 0.00047
Na2 0.00039 -0.00006 -0.00050
Na3 0.00042 -0.00051 0.00042
Na4 -0.00082 -0.00129 0.00073
Na5 0.00017 -0.00004 -0.00053
Na6 0.00067 0.00016 -0.00084
Na7 -0.00042 -0.00016 -0.00029
Na8 -0.00049 0.00041 -0.00062
Na9 0.00003 -0.00047 -0.00013
Cu1 -0.00075 -0.00133 0.00002
Cu2 -0.00084 0.00040 -0.00018
Cu3 0.00006 -0.00067 -0.00010
Cu4 0.00417 -0.00200 -0.00129
Cu5 0.00767 0.00057 -0.02953
Cu6 -0.00157 0.00597 -0.00068
Cu7 0.00194 -0.00057 0.00034
Cu8 -0.00097 0.00775 -0.00230
Cu9 -0.00023 0.00012 0.00072
Cu10 0.00845 -0.00268 0.00004
Cu11 0.00090 0.00003 0.00033
Cu12 -0.00041 0.00086 0.00086
Ga1 -0.00175 -0.00130 0.00009
Ga2 0.00054 -0.00139 -0.00145
Ga3 0.00083 0.00017 0.00001
Ga4 -0.00404 -0.00348 -0.00090
Ga5 -0.00789 -0.00636 -0.00595
Ga6 -0.00159 0.00153 -0.00013
Ga7 0.00014 -0.00002 0.00284
Ga8 0.00198 0.00181 -0.00147
Ga9 -0.00045 0.00018 0.00044
In1 0.00019 0.00033 -0.00012
In2 -0.00980 0.00437 0.01302
In3 -0.00211 0.00037 0.00070
In4 0.00004 -0.00007 -0.00190
In5 0.00262 -0.00811 0.00738
In6 -0.00249 0.00005 0.00321
In7 0.00581 0.00428 0.01601
In8 -0.00127 -0.00176 -0.00105
In9 0.00004 0.00152 -0.00017

Cu5 moved by 0.00187 0.00097 -0.01485; energy -182412.425913
Li1 0.00110 -0.00016 -0.00055
Li2 0.00139 -0.00018 0.00117
Li3 -0.00038 -0.00029 0.00121
Li4 0.00099 -0.00050 -0.00115
Li5 -0.00098 -0.00024 -0.00085
Li6 -0.00008 0.00022 -0.00030
Li7 -0.00132 0.00165 0.00091
Li8 0.00035 -0.00042 0.00036
Li9 -0.00062 0.00009 0.00055
C1 -0.00014 -0.00072 -0.00005
C2 -0.00045 -0.00033 -0.00013
C3 -0.00146 0.00209 0.00061
C4 0.00003 -0.00042 -0.00125
C5 -0.00084 0.00007 0.00118
C6 -0.00038 -0.00031 0.00153
C7 0.00058 -0.00038 -0.00055
C8 0.00071 -0.00149 -0.00095
C9 0.00063 0.00072 0.00067
C10 0.00074 0.00004 0.00010
C11 0.00137 -0.00027 -0.00024
C12 0.00050 0.00107 -0.00059
Na1 0.00036 0.00001 0.00049
Na2 0.00026 0.00007 -0.00054
Na3 0.00012 -0.00016 0.00104
Na4 -0.00060 -0.00116 0.00072
Na5 0.00022 -0.00015 -0.00067
Na6 0.00046 0.00010 -0.00054
Na7 -0.00019 0.00001 -0.00015
Na8 -0.00056 0.00050 -0.00054
Na9 0.00023 -0.00020 0.00007
Cu1 0.00007 0.00092 -0.00012
Cu2 0.00047 -0.00015 -0.00036
Cu3 0.00068 0.00042 -0.00016
Cu4 -0.00493 0.00211 0.00146
Cu5 -0.00521 0.00126 0.03005
Cu6 0.00101 -0.00753 0.00113
Cu7 0.00020 -0.00054 -0.00013
Cu8 -0.00003 -0.00672 0.00159
Cu9 0.00010 -0.00039 -0.00061
Cu10 -0.00884 0.00272 -0.00120
Cu11 -0.00029 -0.00016 0.00012
Cu12 -0.00028 0.00016 0.00057
Ga1 0.00122 0.00136 -0.00100
Ga2 0.00247 -0.00045 -0.00034
Ga3 -0.00051 -0.00183 -0.00019
Ga4 0.00319 0.00228 0.00311
Ga5 0.00895 0.00662 0.00533
Ga6 0.00137 0.00008 -0.00102
Ga7 0.00013 0.00158 -0.00177
Ga8 -0.00318 0.00200 -0.00163
Ga9 -0.00035 0.00011 -0.00078
In1 -0.00060 -0.00092 0.00058
In2 0.00846 -0.00436 -0.01044
In3 -0.00048 -0.00125 0.00081
In4 0.00048 -0.00022 -0.00075
In5 -0.00139 0.00807 -0.00715
In6 0.00306 -0.00075 -0.00316
In7 -0.00631 -0.00449 -0.01626
In8 -0.00022 0.00135 0.00011
In9 -0.00128 -0.00053 0.00066

Cu6 moved by 0.01500 0.00000 -0.00003; energy -182412.425394
Li1 0.00107 -0.00017 -0.00060
Li2 0.00148 -0.00004 0.00158
Li3 -0.00089 -0.00029 0.00096
Li4 0.00097 -0.00053 -0.00119
Li5 -0.00095 -0.00024 -0.00088
Li6 -0.00007 0.00027 -0.00031
Li7 -0.00141 0.00165 0.00078
Li8 0.00034 -0.00035 0.00034
Li9 -0.00052 0.00036 0.00081
C1 -0.00014 -0.00086 -0.00001
C2 -0.00047 -0.00046 -0.00012
C3 -0.00145 0.00184 0.00076
C4 0.00005 -0.00022 -0.00111
C5 -0.00090 0.00017 0.00132
C6 -0.00039 -0.00035 0.00159
C7 0.00087 -0.00022 -0.00053
C8 0.00048 -0.00153 -0.00081
C9 0.00065 0.00079 0.00072
C10 0.00077 0.00001 0.00001
C11 0.00146 -0.00037 -0.00027
C12 0.00060 0.00097 -0.00065
Na1 0.00029 0.00018 0.00041
Na2 0.00033 0.00003 -0.00054
Na3 0.00014 -0.00027 0.00063
Na4 -0.00057 -0.00112 0.00077
Na5 0.00022 -0.00009 -0.00068
Na6 0.00045 0.00007 -0.00085
Na7 -0.00026 -0.00007 -0.00023
Na8 -0.00054 0.00046 -0.00058
Na9 0.00015 -0.00031 -0.00008
Cu1 0.00661 0.00707 -0.00573
Cu2 0.03052 -0.00795 -0.01184
Cu3 0.00185 -0.00021 0.00001
Cu4 0.01109 0.01336 0.01098
Cu5 -0.00052 -0.00957 -0.00200
Cu6 -0.10880 0.00533 0.01023
Cu7 0.00147 -0.00027 0.00003
Cu8 0.00003 0.00008 -0.00049
Cu9 0.00037 0.00070 0.00001
Cu10 0.00116 -0.00058 -0.00039
Cu11 0.00720 -0.00374 0.00571
Cu12 0.01007 0.01323 0.01008
Ga1 0.00123 0.00042 -0.00148
Ga2 0.00285 0.00009 0.00026
Ga3 -0.00003 -0.00111 0.00036
Ga4 0.03980 -0.01316 -0.00614
Ga5 0.00102 0.00020 -0.00010
Ga6 -0.00294 0.00041 -0.00230
Ga7 0.00068 0.00073 0.00038
Ga8 -0.00209 0.00075 -0.00135
Ga9 -0.00318 -0.01076 -0.00101
In1 -0.00064 -0.00030 0.00023
In2 0.00220 0.00705 -0.00515
In3 -0.00189 -0.00088 0.00072
In4 0.00066 0.00004 -0.00163
In5 0.00142 0.00044 0.00005
In6 -0.00006 -0.00090 -0.00024
In7 -0.00036 0.00009 0.00054
In8 -0.00076 0.00062 -0.00078
In9 -0.00073 -0.00052 -0.00024

Cu6 moved by -0.01500 0.00000 0.00003; energy -182412.425335
Li1 0.00103 -0.00018 -0.00054
Li2 0.00111 0.00000 0.00139
Li3 -0.00035 0.00000 0.00075
Li4 0.00094 -0.00051 -0.00119
Li5 -0.00091 -0.00027 -0.00085
Li6 -0.00005 0.00029 -0.00029
Li7 -0.00145 0.00220 0.00097
Li8 0.00032 -0.00035 0.00039
Li9 -0.00055 -0.00003 0.00050
C1 -0.00017 -0.00082 -0.00008
C2 -0.00049 -0.00047 -0.00021
C3 -0.00161 0.00171 0.00087
C4 0.00012 -0.00022 -0.00109
C5 -0.00093 0.00010 0.00140
C6 -0.00040 -0.00032 0.00151
C7 0.00068 -0.00039 -0.00047
C8 0.00046 -0.00143 -0.00081
C9 0.00067 0.00075 0.00070
C10 0.00075 -0.00001 0.00003
C11 0.00124 -0.00043 -0.00025
C12 0.00042 0.00113 -0.00094
Na1 0.00025 0.00026 0.00055
Na2 0.00032 -0.00001 -0.00051
Na3 0.00040 -0.00041 0.00084
Na4 -0.00085 -0.00134 0.00067
Na5 0.00018 -0.00011 -0.00053
Na6 0.00068 0.00020 -0.00054
Na7 -0.00034 -0.00007 -0.00020
Na8 -0.00052 0.00046 -0.00059
Na9 0.00010 -0.00035 0.00002
Cu1 -0.00698 -0.00710 0.00527
Cu2 -0.03285 0.00881 0.01227
Cu3 -0.00109 -0.00006 -0.00026
Cu4 -0.01246 -0.01391 -0.01151
Cu5 0.00211 0.01078 0.00227
Cu6 0.10786 -0.00684 -0.00949
Cu7 0.00070 -0.00083 0.00018
Cu8 -0.00098 0.00089 -0.00035
Cu9 -0.00048 -0.00097 0.00010
Cu10 -0.00157 0.00057 -0.00063
Cu11 -0.00695 0.00389 -0.00567
Cu12 -0.01036 -0.01157 -0.00815
Ga1 -0.00177 -0.00039 0.00056
Ga2 0.00021 -0.00194 -0.00196
Ga3 0.00036 -0.00053 -0.00057
Ga4 -0.03799 0.01120 0.00765
Ga5 -0.00015 -0.00007 -0.00038
Ga6 0.00271 0.00110 0.00134
Ga7 -0.00042 0.00082 0.00066
Ga8 0.00090 0.00303 -0.00172
Ga9 0.00256 0.01093 0.00068
In1 0.00021 -0.00030 0.00024
In2 -0.00300 -0.00738 0.00730
In3 -0.00071 0.00000 0.00076
In4 -0.00019 -0.00032 -0.00101
In5 -0.00023 -0.00004 -0.00018
In6 0.00035 0.00031 0.00048
In7 0.00037 0.00005 0.00005
In8 -0.00072 -0.00107 -0.00015
In9 -0.00051 0.00153 0.00074

Cu6 moved by -0.00302 0.01469 0.00002; energy -182412.425179
Li1 0.00104 -0.00015 -0.00057
Li2 0.00142 -0.00039 0.00186
Li3 -0.00069 -0.00024 0.00092
Li4 0.00098 -0.00059 -0.00123
Li5 -0.00093 -0.00024 -0.00086
Li6 -0.00003 0.00032 -0.00035
Li7 -0.00168 0.00221 0.00094
Li8 0.00030 -0.00030 0.00032
Li9 -0.00036 0.00022 0.00032
C1 -0.00015 -0.00087 -0.00005
C2 -0.00048 -0.00049 -0.00016
C3 -0.00161 0.00199 0.00059
C4 0.00009 -0.00020 -0.00108
C5 -0.00094 0.00018 0.00142
C6 -0.00038 -0.00034 0.00159
C7 0.00088 -0.00020 -0.00024
C8 0.00038 -0.00142 -0.00073
C9 0.00066 0.00083 0.00078
C10 0.00081 0.00003 -0.00003
C11 0.00130 -0.00051 -0.00034
C12 0.00053 0.00105 -0.00082
Na1 0.00028 0.00028 0.00051
Na2 0.00035 -0.00003 -0.00056
Na3 0.00028 -0.00026 0.00080
Na4 -0.00071 -0.00122 0.00065
Na5 0.00018 -0.00002 -0.00055
Na6 0.00062 0.00017 -0.00069
Na7 -0.00032 -0.00003 -0.00034
Na8 -0.00054 0.00037 -0.00061
Na9 0.00002 -0.00043 -0.00007
Cu1 0.00416 0.00218 -0.00283
Cu2 -0.01476 0.00057 0.00588
Cu3 -0.00035 0.00162 0.00013
Cu4 0.01047 0.00616 0.00591
Cu5 -0.00699 0.03994 0.00835
Cu6 0.02756 -0.13245 -0.02669
Cu7 0.00146 0.00026 0.00063
Cu8 -0.00057 -0.00050 -0.00066
Cu9 0.00011 0.00184 -0.00030
Cu10 -0.00139 0.00201 -0.00059
Cu11 -0.00512 0.00203 -0.00431
Cu12 0.00957 0.00495 0.00652
Ga1 0.00003 -0.00036 -0.00016
Ga2 0.00243 -0.00134 -0.00139
Ga3 0.00011 -0.00078 0.00031
Ga4 -0.01863 0.00296 0.00479
Ga5 0.00064 0.00256 -0.00027
Ga6 -0.00032 -0.00094 0.00228
Ga7 0.00045 0.00147 0.00061
Ga8 -0.00118 0.00123 -0.00158
Ga9 -0.01070 0.05867 0.00449
In1 -0.00019 0.00057 -0.00003
In2 0.00444 0.00722 -0.00692
In3 -0.00182 -0.00173 0.00472
In4 0.00060 0.00019 -0.00158
In5 0.00110 0.00010 -0.00014
In6 -0.00060 0.00021 0.00013
In7 0.00001 0.00067 0.00127
In8 -0.00005 0.00001 -0.00040
In9 -0.00175 0.00095 0.00039

Cu6 moved by 0.00302 -0.01469 -0.00002; energy -182412.425160
Li1 0.00106 -0.00020 -0.00058
Li2 0.00118 0.00035 0.00112
Li3 -0.00054 -0.00004 0.00080
Li4 0.00093 -0.00045 -0.00115
Li5 -0.00094 -0.00027 -0.00087
Li6 -0.00009 0.00024 -0.00026
Li7 -0.00118 0.00164 0.00081
Li8 0.00036 -0.00040 0.00041
Li9 -0.00071 0.00012 0.00100
C1 -0.00015 -0.00081 -0.00004
C2 -0.00049 -0.00044 -0.00017
C3 -0.00145 0.00157 0.00103
C4 0.00009 -0.00024 -0.00112
C5 -0.00089 0.00009 0.00129
C6 -0.00041 -0.00033 0.00151
C7 0.00066 -0.00041 -0.00076
C8 0.00056 -0.00155 -0.00088
C9 0.00067 0.00071 0.00063
C10 0.00071 -0.00003 0.00007
C11 0.00140 -0.00029 -0.00018
C12 0.00049 0.00106 -0.00076
Na1 0.00026 0.00016 0.00045
Na2 0.00030 0.00004 -0.00050
Na3 0.00027 -0.00042 0.00066
Na4 -0.00071 -0.00124 0.00079
Na5 0.00022 -0.00018 -0.00065
Na6 0.00051 0.00010 -0.00069
Na7 -0.00029 -0.00011 -0.00009
Na8 -0.00051 0.00055 -0.00056
Na9 0.00023 -0.00023 0.00001
Cu1 -0.00471 -0.00257 0.00263
Cu2 0.01409 -0.00044 -0.00631
Cu3 0.00106 -0.00187 -0.00038
Cu4 -0.01154 -0.00604 -0.00602
Cu5 0.00942 -0.04171 -0.00882
Cu6 -0.02804 0.13031 0.02733
Cu7 0.00070 -0.00134 -0.00042
Cu8 -0.00040 0.00147 -0.00017
Cu9 -0.00021 -0.00209 0.00039
Cu10 0.00100 -0.00201 -0.00042
Cu11 0.00550 -0.00210 0.00454
Cu12 -0.01001 -0.00389 -0.00494
Ga1 -0.00057 0.00041 -0.00073
Ga2 0.00063 -0.00050 -0.00036
Ga3 0.00022 -0.00086 -0.00051
Ga4 0.01847 -0.00397 -0.00280
Ga5 0.00023 -0.00246 -0.00022
Ga6 0.00011 0.00250 -0.00328
Ga7 -0.00019 0.00007 0.00042
Ga8 -0.00001 0.00254 -0.00149
Ga9 0.00923 -0.05452 -0.00423
In1 -0.00024 -0.00116 0.00049
In2 -0.00549 -0.00762 0.00927
In3 -0.00076 0.00081 -0.00320
In4 -0.00012 -0.00047 -0.00107
In5 0.00011 0.00027 0.00001
In6 0.00091 -0.00083 0.00009
In7 -0.00001 -0.00053 -0.00069
In8 -0.00144 -0.00045 -0.00054
In9 0.00050 0.00003 0.00010

Cu6 moved by -0.00187 -0.00097 0.01485; energy -182412.425776
Li1 0.00105 -0.00017 -0.00072
Li2 0.00107 0.00068 0.00144
Li3 -0.00034 -0.00032 0.00100
Li4 0.00093 -0.00048 -0.00129
Li5 -0.00094 -0.00025 -0.00100
Li6 -0.00007 0.00025 -0.00043
Li7 -0.00174 0.00155 0.00065
Li8 0.00036 -0.00038 0.00022
Li9 -0.00019 -0.00023 0.00010
C1 -0.00015 -0.00081 0.00014
C2 -0.00048 -0.00049 0.00001
C3 -0.00145 0.00168 0.00115
C4 0.00008 -0.00037 -0.00095
C5 -0.00090 0.00009 0.00147
C6 -0.00037 -0.00034 0.00173
C7 0.00060 0.00011 0.00012
C8 0.00056 -0.00148 -0.00087
C9 0.00067 0.00076 0.00084
C10 0.00076 -0.00004 0.00018
C11 0.00121 -0.00040 -0.00011
C12 0.00083 0.00106 -0.00034
Na1 0.00021 0.00030 0.00037
Na2 0.00033 -0.00001 -0.00063
Na3 0.00019 -0.00024 0.00078
Na4 -0.00077 -0.00092 0.00085
Na5 0.00024 -0.00017 -0.00077
Na6 0.00056 0.00017 -0.00078
Na7 -0.00030 -0.00008 -0.00044
Na8 -0.00050 0.00047 -0.00068
Na9 0.00015 -0.00032 0.00005
Cu1 -0.00765 -0.00677 0.00351
Cu2 -0.01697 0.00483 0.00412
Cu3 0.00010 -0.00034 -0.00070
Cu4 0.00899 0.00690 0.00183
Cu5 -0.00014 0.00865 -0.00058
Cu6 0.02274 -0.01808 -0.06236
Cu7 0.00089 -0.00086 0.00003
Cu8 -0.00037 0.00060 -0.00011
Cu9 -0.00009 -0.00095 0.00013
Cu10 0.00018 -0.00028 -0.00090
Cu11 0.00586 -0.00363 0.00312
Cu12 0.00766 0.00662 0.00328
Ga1 -0.00159 0.00022 0.00178
Ga2 0.00062 -0.00001 -0.00064
Ga3 0.00031 -0.00086 -0.00053
Ga4 -0.01138 0.00303 -0.00044
Ga5 0.00037 -0.00003 -0.00019
Ga6 -0.00156 0.00287 0.02850
Ga7 0.00073 -0.00058 0.00010
Ga8 0.00020 0.00323 -0.00145
Ga9 -0.00073 0.00618 -0.00383
In1 -0.00030 -0.00095 0.00092
In2 -0.00651 -0.01157 0.00905
In3 -0.00149 0.00216 0.01270
In4 -0.00011 0.00058 -0.00084
In5 0.00054 -0.00087 -0.00027
In6 -0.00062 -0.00037 0.00037
In7 0.00067 0.00116 0.00130
In8 -0.00078 -0.00091 -0.00058
In9 -0.00117 0.00041 0.00058

Cu6 moved by 0.00187 0.00097 -0.01485; energy -182412.425612
Li1 0.00105 -0.00018 -0.00043
Li2 0.00152 -0.00071 0.00154
Li3 -0.00089 0.00004 0.00073
Li4 0.00099 -0.00056 -0.00110
Li5 -0.00092 -0.00026 -0.00073
Li6 -0.00005 0.00032 -0.00018
Li7 -0.00115 0.00229 0.00111
Li8 0.00031 -0.00032 0.00050
Li9 -0.00085 0.00054 0.00121
C1 -0.00016 -0.00087 -0.00022
C2 -0.00049 -0.00044 -0.00034
C3 -0.00162 0.00188 0.00047
C4 0.00009 -0.00007 -0.00125
C5 -0.00092 0.00017 0.00125
C6 -0.00041 -0.00032 0.00137
C7 0.00096 -0.00069 -0.00110
C8 0.00037 -0.00148 -0.00074
C9 0.00066 0.00078 0.00057
C10 0.00077 0.00004 -0.00013
C11 0.00147 -0.00039 -0.00041
C12 0.00020 0.00104 -0.00124
Na1 0.00033 0.00014 0.00058
Na2 0.00032 0.00002 -0.00043
Na3 0.00036 -0.00044 0.00070
Na4 -0.00065 -0.00152 0.00061
Na5 0.00015 -0.00003 -0.00045
Na6 0.00057 0.00009 -0.00061
Na7 -0.00031 -0.00006 0.00001
Na8 -0.00056 0.00045 -0.00049
Na9 0.00011 -0.00034 -0.00012
Cu1 0.00736 0.00668 -0.00378
Cu2 0.01615 -0.00446 -0.00472
Cu3 0.00064 0.00008 0.00044
Cu4 -0.00993 -0.00685 -0.00169
Cu5 0.00184 -0.00734 0.00099
Cu6 -0.02281 0.01668 0.06423
Cu7 0.00125 -0.00024 0.00017
Cu8 -0.00059 0.00036 -0.00073
Cu9 -0.00002 0.00068 -0.00002
Cu10 -0.00058 0.00031 -0.00011
Cu11 -0.00547 0.00365 -0.00276
Cu12 -0.00823 -0.00549 -0.00191
Ga1 0.00107 -0.00019 -0.00271
Ga2 0.00247 -0.00184 -0.00114
Ga3 0.00001 -0.00078 0.00035
Ga4 0.01071 -0.00414 0.00270
Ga5 0.00050 0.00015 -0.00029
Ga6 0.00145 -0.00157 -0.03176
Ga7 -0.00048 0.00214 0.00091
Ga8 -0.00136 0.00057 -0.00160
Ga9 -0.00002 -0.00617 0.00340
In1 -0.00013 0.00039 -0.00047
In2 0.00539 0.01085 -0.00676
In3 -0.00118 -0.00281 -0.01047
In4 0.00057 -0.00085 -0.00181
In5 0.00066 0.00129 0.00015
In6 0.00091 -0.00023 -0.00012
In7 -0.00068 -0.00103 -0.00073
In8 -0.00070 0.00046 -0.00035
In9 -0.00007 0.00057 -0.00011

Cu7 moved by 0.01500 0.00000 -0.00003; energy -182412.425993
Li1 0.00106 -0.00013 -0.00058
Li2 0.00141 -0.00005 0.00162
Li3 0.00191 0.00108 -0.00487
Li4 0.00096 -0.00052 -0.00117
Li5 -0.00094 -0.00021 -0.00086
Li6 -0.00007 0.00024 -0.00029
Li7 -0.00148 0.00142 0.00103
Li8 0.00034 -0.00040 0.00038
Li9 -0.00042 -0.00015 0.00046
C1 -0.00013 -0.00086 -0.00010
C2 -0.00049 -0.00047 -0.00018
C3 -0.00167 0.00170 0.00071
C4 0.00012 -0.00034 -0.00116
C5 -0.00091 0.00012 0.00134
C6 -0.00038 -0.00037 0.00155
C7 0.00096 -0.00013 -0.00052
C8 0.00058 -0.00153 -0.00093
C9 0.00066 0.00078 0.00068
C10 0.00077 0.00003 0.00000
C11 0.00131 -0.00026 -0.00020
C12 0.00051 0.00097 -0.00074
Na1 0.00024 0.00028 0.00047
Na2 0.00033 -0.00003 -0.00049
Na3 0.00032 -0.00006 0.00084
Na4 -0.00065 -0.00125 0.00058
Na5 0.00020 -0.00009 -0.00056
Na6 0.00057 0.00017 -0.00070
Na7 -0.00030 -0.00006 -0.00023
Na8 -0.00055 0.00047 -0.00055
Na9 0.00013 -0.00040 0.00001
Cu1 -0.00098 0.00013 -0.00024
Cu2 -0.00083 -0.00098 -0.00102
Cu3 0.00776 -0.00500 -0.00679
Cu4 -0.00018 -0.00018 -0.00007
Cu5 0.00111 -0.00003 0.00101
Cu6 0.00007 -0.00024 0.00019
Cu7 -0.03391 0.02742 0.00117
Cu8 0.00058 0.00043 -0.00005
Cu9 -0.00328 -0.00006 0.00781
Cu10 0.00001 -0.00578 0.00373
Cu11 0.00006 0.00010 0.00046
Cu12 -0.00220 -0.00175 -0.00102
Ga1 -0.00018 0.00036 -0.00029
Ga2 0.00372 -0.00101 -0.00113
Ga3 0.00060 -0.00064 -0.00005
Ga4 -0.00017 -0.00112 0.00129
Ga5 0.00320 0.00347 -0.00364
Ga6 -0.00028 0.00089 -0.00044
Ga7 0.00019 0.00094 0.00036
Ga8 -0.00257 -0.00663 -0.00717
Ga9 0.00063 0.00086 -0.00051
In1 -0.00001 0.00005 0.00047
In2 -0.00081 0.00078 0.00025
In3 -0.00220 0.00066 0.00122
In4 0.00045 -0.00015 -0.00149
In5 0.01118 -0.00055 -0.00117
In6 0.00049 -0.00085 0.00085
In7 -0.00032 -0.00053 0.00040
In8 -0.00073 -0.00014 -0.00044
In9 0.01421 -0.01043 0.01077

Cu7 moved by -0.01500 0.00000 0.00003; energy -182412.425840
Li1 0.00104 -0.00022 -0.00056
Li2 0.00119 0.00003 0.00140
Li3 -0.00315 -0.00140 0.00672
Li4 0.00096 -0.00052 -0.00122
Li5 -0.00093 -0.00030 -0.00086
Li6 -0.00005 0.00032 -0.00032
Li7 -0.00138 0.00243 0.00072
Li8 0.00032 -0.00031 0.00034
Li9 -0.00065 0.00048 0.00086
C1 -0.00017 -0.00082 0.00001
C2 -0.00048 -0.00046 -0.00015
C3 -0.00137 0.00186 0.00091
C4 0.00006 -0.00010 -0.00104
C5 -0.00091 0.00014 0.00137
C6 -0.00041 -0.00030 0.00155
C7 0.00058 -0.00048 -0.00047
C8 0.00036 -0.00143 -0.00068
C9 0.00066 0.00076 0.00074
C10 0.00076 -0.00003 0.00005
C11 0.00138 -0.00054 -0.00031
C12 0.00052 0.00113 -0.00085
Na1 0.00030 0.00016 0.00048
Na2 0.00032 0.00004 -0.00056
Na3 0.00023 -0.00062 0.00063
Na4 -0.00077 -0.00120 0.00087
Na5 0.00019 -0.00011 -0.00065
Na6 0.00056 0.00010 -0.00068
Na7 -0.00031 -0.00007 -0.00020
Na8 -0.00051 0.00044 -0.00062
Na9 0.00013 -0.00027 -0.00007
Cu1 0.00030 -0.00053 0.00015
Cu2 0.00044 0.00122 0.00048
Cu3 -0.00666 0.00440 0.00608
Cu4 -0.00062 0.00033 0.00013
Cu5 0.00065 0.00119 -0.00073
Cu6 -0.00070 -0.00118 0.00040
Cu7 0.03561 -0.02801 -0.00111
Cu8 -0.00152 0.00055 -0.00080
Cu9 0.00331 -0.00017 -0.00752
Cu10 -0.00033 0.00584 -0.00480
Cu11 0.00055 -0.00021 0.00000
Cu12 0.00150 0.00288 0.00245
Ga1 -0.00035 -0.00031 -0.00062
Ga2 -0.00069 -0.00079 -0.00063
Ga3 -0.00028 -0.00102 -0.00013
Ga4 -0.00055 0.00004 0.00083
Ga5 -0.00227 -0.00326 0.00299
Ga6 0.00008 0.00063 -0.00067
Ga7 0.00007 0.00061 0.00069
Ga8 0.00146 0.01043 0.00409
Ga9 -0.00151 -0.00071 0.00011
In1 -0.00040 -0.00064 -0.00002
In2 0.00005 -0.00096 0.00172
In3 -0.00039 -0.00150 0.00030
In4 0.00003 -0.00014 -0.00116
In5 -0.01077 0.00122 0.00105
In6 -0.00020 0.00026 -0.00060
In7 0.00032 0.00066 0.00018
In8 -0.00075 -0.00031 -0.00049
In9 -0.01485 0.01074 -0.00977

Cu7 moved by -0.00302 0.01469 0.00002; energy -182412.425556
Li1 0.00109 -0.00017 -0.00058
Li2 0.00187 -0.00043 0.00150
Li3 0.00008 -0.00109 -0.00010
Li4 0.00095 -0.00052 -0.00118
Li5 -0.00097 -0.00023 -0.00088
Li6 -0.00009 0.00026 -0.00033
Li7 -0.00090 0.00181 0.00091
Li8 0.00038 -0.00038 0.00036
Li9 -0.00085 0.00030 0.00067
C1 -0.00015 -0.00083 -0.00005
C2 -0.00048 -0.00047 -0.00016
C3 -0.00195 0.00194 0.00056
C4 0.00018 -0.00030 -0.00107
C5 -0.00092 0.00012 0.00136
C6 -0.00040 -0.00034 0.00153
C7 0.00075 -0.00015 -0.00064
C8 0.00052 -0.00149 -0.00081
C9 0.00066 0.00077 0.00069
C10 0.00075 0.00000 0.00004
C11 0.00143 -0.00054 -0.00011
C12 0.00036 0.00114 -0.00081
Na1 0.00026 0.00025 0.00051
Na2 0.00031 0.00000 -0.00050
Na3 0.00020 -0.00020 0.00098
Na4 -0.00060 -0.00134 0.00079
Na5 0.00021 -0.00010 -0.00063
Na6 0.00057 0.00010 -0.00064
Na7 -0.00032 -0.00008 -0.00021
Na8 -0.00052 0.00047 -0.00052
Na9 0.00015 -0.00033 -0.00010
Cu1 0.00021 -0.00042 0.00080
Cu2 -0.00129 0.00085 -0.00065
Cu3 -0.00578 0.00330 0.00570
Cu4 -0.00046 0.00050 0.00020
Cu5 0.00025 0.00091 -0.00012
Cu6 -0.00013 0.00004 0.00009
Cu7 0.03524 -0.07718 -0.00833
Cu8 -0.00068 0.00038 -0.00054
Cu9 0.00106 -0.00458 0.00409
Cu10 -0.00657 0.01645 -0.01189
Cu11 0.00004 -0.00010 -0.00004
Cu12 -0.00081 0.02372 0.00388
Ga1 -0.00026 -0.00017 -0.00065
Ga2 0.00046 0.00070 -0.00111
Ga3 0.00007 -0.00098 -0.00002
Ga4 -0.00027 -0.00108 0.00096
Ga5 0.00370 0.00097 -0.00353
Ga6 0.00013 0.00052 -0.00076
Ga7 0.00041 0.00107 0.00065
Ga8 -0.00755 0.02751 0.01873
Ga9 0.00014 0.00017 0.00025
In1 -0.00033 -0.00076 0.00052
In2 0.00213 0.00118 0.00152
In3 0.00037 -0.00065 -0.00005
In4 0.00002 -0.00008 -0.00118
In5 -0.00686 0.00042 -0.00034
In6 0.00002 0.00037 -0.00013
In7 -0.00042 0.00017 0.00035
In8 -0.00050 -0.00021 -0.00052
In9 -0.01491 0.00880 -0.00853

Cu7 moved by 0.00302 -0.01469 -0.00002; energy -182412.425571
Li1 0.00102 -0.00018 -0.00056
Li2 0.00074 0.00039 0.00148
Li3 -0.00129 0.00081 0.00176
Li4 0.00096 -0.00052 -0.00121
Li5 -0.00089 -0.00028 -0.00085
Li6 -0.00003 0.00030 -0.00028
Li7 -0.00196 0.00204 0.00083
Li8 0.00029 -0.00032 0.00037
Li9 -0.00022 0.00003 0.00065
C1 -0.00016 -0.00085 -0.00005
C2 -0.00048 -0.00046 -0.00017
C3 -0.00111 0.00162 0.00106
C4 0.00000 -0.00014 -0.00113
C5 -0.00090 0.00015 0.00135
C6 -0.00039 -0.00033 0.00156
C7 0.00078 -0.00046 -0.00035
C8 0.00042 -0.00148 -0.00081
C9 0.00067 0.00077 0.00073
C10 0.00077 0.00000 0.00000
C11 0.00127 -0.00026 -0.00040
C12 0.00066 0.00096 -0.00078
Na1 0.00028 0.00020 0.00045
Na2 0.00034 0.00001 -0.00055
Na3 0.00035 -0.00048 0.00049
Na4 -0.00083 -0.00110 0.00065
Na5 0.00019 -0.00010 -0.00058
Na6 0.00057 0.00017 -0.00074
Na7 -0.00029 -0.00006 -0.00022
Na8 -0.00054 0.00045 -0.00065
Na9 0.00011 -0.00034 0.00004
Cu1 -0.00088 0.00003 -0.00091
Cu2 0.00092 -0.00064 0.00011
Cu3 0.00680 -0.00365 -0.00623
Cu4 -0.00034 -0.00033 -0.00016
Cu5 0.00149 0.00024 0.00039
Cu6 -0.00052 -0.00149 0.00048
Cu7 -0.03309 0.07577 0.00820
Cu8 -0.00028 0.00058 -0.00028
Cu9 -0.00112 0.00441 -0.00372
Cu10 0.00577 -0.01535 0.01004
Cu11 0.00058 -0.00002 0.00048
Cu12 0.00016 -0.02471 -0.00280
Ga1 -0.00027 0.00023 -0.00026
Ga2 0.00259 -0.00253 -0.00063
Ga3 0.00025 -0.00069 -0.00017
Ga4 -0.00045 -0.00001 0.00116
Ga5 -0.00278 -0.00085 0.00297
Ga6 -0.00033 0.00101 -0.00035
Ga7 -0.00015 0.00049 0.00041
Ga8 0.00584 -0.02218 -0.02054
Ga9 -0.00100 0.00007 -0.00065
In1 -0.00009 0.00016 -0.00008
In2 -0.00286 -0.00135 0.00044
In3 -0.00298 -0.00019 0.00158
In4 0.00047 -0.00021 -0.00147
In5 0.00787 0.00001 0.00020
In6 0.00027 -0.00096 0.00039
In7 0.00041 -0.00003 0.00022
In8 -0.00099 -0.00024 -0.00041
In9 0.01440 -0.00816 0.00946

Cu7 moved by -0.00187 -0.00097 0.01485; energy -182412.425626
Li1 0.00107 -0.00015 -0.00062
Li2 0.00100 -0.00058 0.00112
Li3 -0.00615 -0.00206 0.01052
Li4 0.00098 -0.00055 -0.00121
Li5 -0.00094 -0.00022 -0.00091
Li6 -0.00004 0.00029 -0.00032
Li7 -0.00200 0.00225 0.00065
Li8 0.00031 -0.00033 0.00031
Li9 -0.00014 -0.00004 0.00076
C1 -0.00014 -0.00087 -0.00006
C2 -0.00047 -0.00050 -0.00011
C3 -0.00237 0.00161 0.00070
C4 0.00026 -0.00033 -0.00112
C5 -0.00090 0.00010 0.00145
C6 -0.00038 -0.00032 0.00161
C7 0.00078 -0.00032 -0.00003
C8 0.00048 -0.00140 -0.00078
C9 0.00067 0.00078 0.00071
C10 0.00075 0.00000 0.00008
C11 0.00145 -0.00018 -0.00046
C12 0.00039 0.00100 -0.00065
Na1 0.00026 0.00019 0.00041
Na2 0.00032 -0.00005 -0.00054
Na3 0.00030 -0.00004 0.00095
Na4 -0.00082 -0.00097 0.00090
Na5 0.00023 -0.00005 -0.00071
Na6 0.00056 0.00008 -0.00069
Na7 -0.00029 -0.00006 -0.00018
Na8 -0.00055 0.00045 -0.00048
Na9 0.00013 -0.00024 -0.00009
Cu1 -0.00028 0.00029 0.00098
Cu2 -0.00035 0.00059 -0.00035
Cu3 -0.00592 0.00397 0.00411
Cu4 -0.00034 0.00023 0.00005
Cu5 0.00143 0.00062 0.00034
Cu6 -0.00045 -0.00031 0.00027
Cu7 0.00473 -0.00767 -0.08180
Cu8 -0.00027 0.00043 0.00028
Cu9 0.00852 0.00634 0.04550
Cu10 0.00435 -0.00924 0.00347
Cu11 0.00017 -0.00054 -0.00019
Cu12 -0.00105 0.00411 -0.00010
Ga1 -0.00023 0.00005 -0.00032
Ga2 0.00199 -0.00246 -0.00117
Ga3 -0.00064 -0.00043 0.00181
Ga4 -0.00063 -0.00059 0.00070
Ga5 -0.00592 -0.00462 0.00360
Ga6 -0.00016 0.00075 -0.00069
Ga7 0.00010 0.00072 0.00042
Ga8 -0.00374 0.01514 0.00736
Ga9 0.00092 0.00123 -0.00131
In1 0.00006 0.00014 0.00108
In2 -0.00060 -0.00041 0.00033
In3 -0.00170 -0.00036 0.00175
In4 0.00032 -0.00065 -0.00083
In5 -0.00088 -0.00054 -0.00118
In6 0.00060 -0.00115 0.00089
In7 0.00030 0.00025 0.00005
In8 -0.00079 -0.00011 0.00011
In9 0.00570 -0.00327 0.00359

Cu7 moved by 0.00187 0.00097 -0.01485; energy -182412.425489
Li1 0.00104 -0.00019 -0.00052
Li2 0.00162 0.00055 0.00191
Li3 0.00463 0.00167 -0.00835
Li4 0.00093 -0.00049 -0.00117
Li5 -0.00092 -0.00028 -0.00082
Li6 -0.00007 0.00027 -0.00029
Li7 -0.00087 0.00164 0.00107
Li8 0.00035 -0.00037 0.00041
Li9 -0.00092 0.00037 0.00056
C1 -0.00017 -0.00081 -0.00003
C2 -0.00049 -0.00043 -0.00022
C3 -0.00068 0.00196 0.00093
C4 -0.00009 -0.00011 -0.00108
C5 -0.00092 0.00016 0.00127
C6 -0.00041 -0.00035 0.00149
C7 0.00074 -0.00031 -0.00094
C8 0.00046 -0.00155 -0.00082
C9 0.00065 0.00076 0.00071
C10 0.00077 0.00000 -0.00003
C11 0.00124 -0.00062 -0.00005
C12 0.00063 0.00110 -0.00093
Na1 0.00028 0.00025 0.00055
Na2 0.00032 0.00006 -0.00052
Na3 0.00026 -0.00063 0.00052
Na4 -0.00062 -0.00146 0.00055
Na5 0.00016 -0.00015 -0.00050
Na6 0.00058 0.00020 -0.00069
Na7 -0.00032 -0.00007 -0.00025
Na8 -0.00050 0.00047 -0.00070
Na9 0.00013 -0.00043 0.00003
Cu1 -0.00039 -0.00070 -0.00108
Cu2 -0.00004 -0.00036 -0.00018
Cu3 0.00707 -0.00452 -0.00459
Cu4 -0.00045 -0.00007 0.00000
Cu5 0.00031 0.00053 -0.00006
Cu6 -0.00017 -0.00111 0.00031
Cu7 -0.00229 0.00601 0.08514
Cu8 -0.00067 0.00053 -0.00111
Cu9 -0.00928 -0.00702 -0.04857
Cu10 -0.00491 0.00966 -0.00459
Cu11 0.00044 0.00043 0.00064
Cu12 0.00037 -0.00299 0.00159
Ga1 -0.00029 0.00000 -0.00060
Ga2 0.00105 0.00063 -0.00057
Ga3 0.00100 -0.00126 -0.00203
Ga4 -0.00010 -0.00050 0.00142
Ga5 0.00715 0.00507 -0.00440
Ga6 -0.00005 0.00078 -0.00041
Ga7 0.00015 0.00084 0.00063
Ga8 0.00241 -0.01073 -0.01028
Ga9 -0.00177 -0.00101 0.00097
In1 -0.00049 -0.00074 -0.00067
In2 -0.00015 0.00024 0.00165
In3 -0.00088 -0.00049 -0.00023
In4 0.00018 0.00036 -0.00184
In5 0.00212 0.00095 0.00102
In6 -0.00032 0.00059 -0.00066
In7 -0.00031 -0.00012 0.00054
In8 -0.00069 -0.00035 -0.00102
In9 -0.00677 0.00413 -0.00311

Cu8 moved by 0.01500 0.00000 -0.00003; energy -182412.425361
Li1 0.00105 -0.00021 -0.00057
Li2 0.00123 0.00010 0.00174
Li3 -0.00057 0.00002 0.00079
Li4 0.00094 -0.00050 -0.00119
Li5 -0.00093 -0.00029 -0.00086
Li6 -0.00008 0.00030 -0.00029
Li7 -0.00143 0.00191 0.00093
Li8 0.00035 -0.00034 0.00039
Li9 -0.00053 0.00023 0.00063
C1 -0.00018 -0.00078 0.00001
C2 -0.00048 -0.00045 -0.00017
C3 -0.00140 0.00175 0.00088
C4 0.00011 -0.00017 -0.00108
C5 -0.00092 0.00014 0.00135
C6 -0.00040 -0.00029 0.00152
C7 0.00079 -0.00029 -0.00052
C8 0.00051 -0.00153 -0.00086
C9 0.00076 0.00074 0.00075
C10 0.00085 -0.00002 -0.00012
C11 0.00128 -0.00042 -0.00027
C12 0.00057 0.00114 -0.00080
Na1 0.00022 0.00028 0.00079
Na2 0.00051 0.00006 -0.00048
Na3 0.00025 -0.00043 0.00075
Na4 -0.00061 -0.00123 0.00071
Na5 0.00016 -0.00006 -0.00055
Na6 0.00053 0.00011 -0.00085
Na7 -0.00033 -0.00009 -0.00022
Na8 -0.00052 0.00049 -0.00059
Na9 -0.00019 -0.00032 -0.00005
Cu1 0.00047 -0.00134 -0.00001
Cu2 0.00033 0.00083 -0.00037
Cu3 0.00896 0.01013 -0.00865
Cu4 -0.00011 -0.00066 0.00001
Cu5 -0.00176 -0.00509 -0.00105
Cu6 0.00019 -0.00069 0.00047
Cu7 0.00211 -0.00054 0.00043
Cu8 -0.11198 0.02593 0.01272
Cu9 0.04668 -0.01268 0.00658
Cu10 -0.00149 0.00060 0.00084
Cu11 0.00039 0.00021 0.00048
Cu12 -0.00084 -0.00043 0.00124
Ga1 -0.00117 -0.00071 -0.00096
Ga2 0.00178 -0.00050 -0.00070
Ga3 0.01064 0.00612 0.00872
Ga4 -0.00005 -0.00024 0.00145
Ga5 0.03458 -0.01465 -0.01174
Ga6 0.00068 0.00125 -0.00088
Ga7 0.00007 0.00101 0.00065
Ga8 -0.00030 0.00202 -0.00140
Ga9 -0.00006 -0.00614 0.00358
In1 0.00368 -0.00801 -0.01024
In2 -0.00088 -0.00055 0.00079
In3 -0.00099 -0.00030 0.00088
In4 0.00067 0.00057 -0.00129
In5 -0.00142 0.00038 -0.00138
In6 0.00661 0.00862 -0.00751
In7 0.00179 -0.00482 0.00608
In8 0.00022 -0.00089 -0.00043
In9 -0.00034 0.00068 -0.00008

Cu8 moved by -0.01500 0.00000 0.00003; energy -182412.425324
Li1 0.00105 -0.00014 -0.00058
Li2 0.00137 -0.00014 0.00123
Li3 -0.00067 -0.00031 0.00092
Li4 0.00098 -0.00054 -0.00120
Li5 -0.00094 -0.00022 -0.00087
Li6 -0.00003 0.00026 -0.00031
Li7 -0.00144 0.00194 0.00082
Li8 0.00032 -0.00036 0.00033
Li9 -0.00054 0.00010 0.00069
C1 -0.00012 -0.00090 -0.00011
C2 -0.00048 -0.00048 -0.00016
C3 -0.00166 0.00180 0.00074
C4 0.00007 -0.00027 -0.00112
C5 -0.00090 0.00013 0.00137
C6 -0.00038 -0.00038 0.00158
C7 0.00075 -0.00031 -0.00047
C8 0.00043 -0.00143 -0.00075
C9 0.00056 0.00080 0.00067
C10 0.00068 0.00002 0.00017
C11 0.00142 -0.00038 -0.00024
C12 0.00045 0.00096 -0.00078
Na1 0.00031 0.00016 0.00017
Na2 0.00014 -0.00004 -0.00057
Na3 0.00030 -0.00025 0.00072
Na4 -0.00082 -0.00122 0.00073
Na5 0.00023 -0.00013 -0.00065
Na6 0.00061 0.00017 -0.00053
Na7 -0.00028 -0.00005 -0.00021
Na8 -0.00054 0.00043 -0.00058
Na9 0.00044 -0.00034 -0.00001
Cu1 -0.00118 0.00092 -0.00009
Cu2 -0.00071 -0.00059 -0.00016
Cu3 -0.00859 -0.01093 0.00882
Cu4 -0.00069 0.00083 0.00006
Cu5 0.00359 0.00605 0.00129
Cu6 -0.00082 -0.00073 0.00012
Cu7 0.00001 -0.00057 -0.00023
Cu8 0.11054 -0.02413 -0.01404
Cu9 -0.04383 0.01146 -0.00595
Cu10 0.00119 -0.00050 -0.00179
Cu11 0.00022 -0.00033 -0.00001
Cu12 0.00016 0.00142 0.00021
Ga1 0.00064 0.00075 0.00004
Ga2 0.00125 -0.00131 -0.00107
Ga3 -0.01088 -0.00830 -0.00946
Ga4 -0.00066 -0.00084 0.00068
Ga5 -0.03564 0.01583 0.01213
Ga6 -0.00088 0.00026 -0.00022
Ga7 0.00019 0.00054 0.00041
Ga8 -0.00089 0.00175 -0.00169
Ga9 -0.00081 0.00633 -0.00384
In1 -0.00402 0.00719 0.01038
In2 0.00012 0.00039 0.00118
In3 -0.00159 -0.00060 0.00063
In4 -0.00018 -0.00084 -0.00137
In5 0.00263 0.00003 0.00117
In6 -0.00604 -0.00877 0.00743
In7 -0.00182 0.00510 -0.00565
In8 -0.00169 0.00044 -0.00053
In9 -0.00092 0.00030 0.00056

Cu8 moved by -0.00302 0.01469 0.00002; energy -182412.425435
Li1 0.00103 -0.00017 -0.00056
Li2 0.00136 0.00011 0.00141
Li3 -0.00066 -0.00024 0.00085
Li4 0.00095 -0.00049 -0.00119
Li5 -0.00092 -0.00025 -0.00084
Li6 -0.00005 0.00024 -0.00029
Li7 -0.00141 0.00187 0.00097
Li8 0.00033 -0.00038 0.00037
Li9 -0.00052 0.00012 0.00064
C1 -0.00014 -0.00074 -0.00018
C2 -0.00042 -0.00040 -0.00015
C3 -0.00155 0.00173 0.00089
C4 0.00010 -0.00029 -0.00112
C5 -0.00089 0.00005 0.00139
C6 -0.00042 -0.00033 0.00151
C7 0.00081 -0.00021 -0.00048
C8 0.00044 -0.00148 -0.00080
C9 0.00067 0.00075 0.00070
C10 0.00067 0.00004 0.00012
C11 0.00130 -0.00040 -0.00025
C12 0.00060 0.00110 -0.00073
Na1 0.00028 -0.00006 0.00022
Na2 0.00025 0.00002 -0.00064
Na3 0.00028 -0.00030 0.00077
Na4 -0.00077 -0.00116 0.00066
Na5 0.00027 -0.00017 -0.00053
Na6 0.00072 0.00018 -0.00047
Na7 -0.00032 0.00002 -0.00012
Na8 -0.00051 0.00048 -0.00056
Na9 0.00019 -0.00031 -0.00007
Cu1 -0.00141 0.00126 0.00023
Cu2 -0.00020 0.00145 -0.00057
Cu3 0.00861 0.00333 -0.00490
Cu4 -0.00146 0.00098 0.00014
Cu5 -0.00218 0.03515 0.00958
Cu6 -0.00080 -0.00178 0.00028
Cu7 0.00080 -0.00067 -0.00003
Cu8 0.04650 -0.08693 -0.00481
Cu9 -0.02087 0.00168 -0.00216
Cu10 0.00071 -0.00001 -0.00096
Cu11 -0.00049 0.00039 0.00033
Cu12 -0.00059 0.00057 0.00090
Ga1 -0.00147 -0.00066 -0.00032
Ga2 0.00142 -0.00055 -0.00101
Ga3 0.00615 0.00044 0.00344
Ga4 -0.00001 0.00107 0.00134
Ga5 -0.02130 0.00720 0.00671
Ga6 -0.00074 0.00024 -0.00014
Ga7 0.00014 0.00122 0.00005
Ga8 -0.00070 0.00164 -0.00151
Ga9 -0.00718 0.01867 -0.01372
In1 -0.00796 0.00677 0.01271
In2 -0.00069 0.00136 0.00105
In3 -0.00122 -0.00093 0.00092
In4 0.00046 0.00014 -0.00044
In5 0.00179 -0.00160 0.00395
In6 0.00692 0.00409 -0.00443
In7 -0.00431 0.00535 -0.00809
In8 -0.00102 -0.00004 -0.00026
In9 -0.00058 0.00086 0.00020

Cu8 moved by 0.00302 -0.01469 -0.00002; energy -182412.425506
Li1 0.00107 -0.00018 -0.00059
Li2 0.00125 -0.00015 0.00156
Li3 -0.00058 -0.00005 0.00086
Li4 0.00097 -0.00055 -0.00120
Li5 -0.00094 -0.00026 -0.00089
Li6 -0.00006 0.00032 -0.00031
Li7 -0.00146 0.00198 0.00078
Li8 0.00034 -0.00032 0.00036
Li9 -0.00055 0.00021 0.00067
C1 -0.00017 -0.00094 0.00008
C2 -0.00054 -0.00052 -0.00018
C3 -0.00152 0.00183 0.00074
C4 0.00008 -0.00016 -0.00108
C5 -0.00093 0.00021 0.00133
C6 -0.00037 -0.00034 0.00160
C7 0.00072 -0.00039 -0.00051
C8 0.00051 -0.00149 -0.00082
C9 0.00066 0.00079 0.00072
C10 0.00085 -0.00004 -0.00007
C11 0.00140 -0.00040 -0.00027
C12 0.00043 0.00101 -0.00086
Na1 0.00026 0.00051 0.00073
Na2 0.00040 -0.00001 -0.00041
Na3 0.00027 -0.00038 0.00070
Na4 -0.00067 -0.00129 0.00078
Na5 0.00012 -0.00003 -0.00067
Na6 0.00041 0.00009 -0.00091
Na7 -0.00029 -0.00016 -0.00031
Na8 -0.00054 0.00044 -0.00061
Na9 0.00007 -0.00036 0.00001
Cu1 0.00071 -0.00169 -0.00033
Cu2 -0.00017 -0.00122 0.00005
Cu3 -0.00810 -0.00360 0.00478
Cu4 0.00064 -0.00078 -0.00007
Cu5 0.00368 -0.03165 -0.00857
Cu6 0.00019 0.00036 0.00035
Cu7 0.00134 -0.00043 0.00023
Cu8 -0.04744 0.08627 0.00286
Cu9 0.02127 -0.00180 0.00233
Cu10 -0.00104 0.00007 -0.00003
Cu11 0.00113 -0.00044 0.00014
Cu12 -0.00009 0.00043 0.00056
Ga1 0.00093 0.00072 -0.00060
Ga2 0.00161 -0.00123 -0.00076
Ga3 -0.00594 -0.00207 -0.00367
Ga4 -0.00071 -0.00213 0.00081
Ga5 0.02141 -0.00705 -0.00692
Ga6 0.00054 0.00128 -0.00099
Ga7 0.00012 0.00033 0.00101
Ga8 -0.00051 0.00213 -0.00158
Ga9 0.00679 -0.01951 0.01435
In1 0.00789 -0.00761 -0.01280
In2 -0.00007 -0.00150 0.00096
In3 -0.00135 0.00002 0.00058
In4 0.00003 -0.00042 -0.00223
In5 -0.00058 0.00194 -0.00411
In6 -0.00641 -0.00460 0.00455
In7 0.00407 -0.00493 0.00827
In8 -0.00046 -0.00041 -0.00067
In9 -0.00067 0.00011 0.00029

Cu8 moved by -0.00187 -0.00097 0.01485; energy -182412.425718
Li1 0.00109 -0.00016 -0.00071
Li2 0.00140 0.00008 0.00100
Li3 -0.00061 0.00000 0.00077
Li4 0.00098 -0.00047 -0.00133
Li5 -0.00098 -0.00022 -0.00102
Li6 -0.00006 0.00019 -0.00048
Li7 -0.00124 0.00194 0.00082
Li8 0.00036 -0.00043 0.00021
Li9 -0.00072 0.00000 0.00073
C1 -0.00013 -0.00085 0.00010
C2 -0.00050 -0.00047 -0.00007
C3 -0.00112 0.00177 0.00083
C4 0.00006 -0.00020 -0.00094
C5 -0.00087 0.00016 0.00146
C6 -0.00043 -0.00041 0.00172
C7 0.00056 -0.00039 -0.00045
C8 0.00043 -0.00141 -0.00064
C9 0.00071 0.00070 0.00096
C10 0.00071 0.00009 0.00026
C11 0.00150 -0.00038 0.00008
C12 0.00030 0.00106 -0.00061
Na1 0.00050 0.00005 0.00013
Na2 0.00034 0.00005 -0.00073
Na3 0.00010 -0.00031 0.00066
Na4 -0.00059 -0.00123 0.00068
Na5 0.00018 -0.00014 -0.00064
Na6 0.00047 0.00037 -0.00091
Na7 -0.00031 -0.00011 -0.00041
Na8 -0.00054 0.00051 -0.00079
Na9 0.00014 -0.00028 0.00013
Cu1 -0.00094 -0.00010 -0.00001
Cu2 -0.00051 -0.00013 0.00010
Cu3 -0.00984 -0.00853 0.00419
Cu4 -0.00050 0.00014 -0.00047
Cu5 0.00071 0.00831 -0.00179
Cu6 -0.00041 -0.00090 0.00056
Cu7 0.00131 -0.00060 0.00081
Cu8 0.02509 0.00194 -0.06124
Cu9 0.00120 0.00008 -0.00413
Cu10 0.00094 -0.00092 -0.00124
Cu11 0.00033 0.00006 -0.00036
Cu12 0.00014 0.00115 0.00069
Ga1 0.00009 0.00046 -0.00031
Ga2 0.00172 -0.00156 -0.00086
Ga3 0.00406 0.00134 0.00311
Ga4 -0.00040 -0.00051 0.00163
Ga5 -0.01533 0.00660 0.00141
Ga6 -0.00021 0.00027 -0.00029
Ga7 0.00033 -0.00004 0.00140
Ga8 -0.00053 0.00293 -0.00044
Ga9 0.00495 -0.01442 0.00649
In1 -0.00762 0.00882 0.01319
In2 -0.00061 0.00025 0.00131
In3 -0.00167 0.00078 0.00086
In4 0.00032 0.00104 -0.00088
In5 0.00053 0.00476 0.02154
In6 -0.00790 -0.00725 0.00517
In7 0.00416 -0.00374 0.00651
In8 0.00009 0.00042 0.00085
In9 -0.00122 -0.00017 0.00137

Cu8 moved by 0.00187 0.00097 -0.01485; energy -182412.425689
Li1 0.00101 -0.00019 -0.00043
Li2 0.00122 -0.00012 0.00197
Li3 -0.00063 -0.00029 0.00095
Li4 0.00093 -0.00057 -0.00106
Li5 -0.00089 -0.00028 -0.00071
Li6 -0.00005 0.00037 -0.00012
Li7 -0.00164 0.00190 0.00093
Li8 0.00030 -0.00027 0.00052
Li9 -0.00034 0.00032 0.00058
C1 -0.00017 -0.00083 -0.00020
C2 -0.00046 -0.00046 -0.00025
C3 -0.00195 0.00179 0.00080
C4 0.00012 -0.00025 -0.00126
C5 -0.00095 0.00011 0.00126
C6 -0.00036 -0.00026 0.00138
C7 0.00099 -0.00021 -0.00054
C8 0.00051 -0.00155 -0.00097
C9 0.00062 0.00084 0.00046
C10 0.00081 -0.00008 -0.00021
C11 0.00119 -0.00042 -0.00060
C12 0.00073 0.00104 -0.00098
Na1 0.00004 0.00040 0.00083
Na2 0.00031 -0.00003 -0.00033
Na3 0.00046 -0.00036 0.00080
Na4 -0.00085 -0.00122 0.00075
Na5 0.00021 -0.00006 -0.00057
Na6 0.00066 -0.00010 -0.00047
Na7 -0.00030 -0.00003 -0.00002
Na8 -0.00051 0.00041 -0.00038
Na9 0.00011 -0.00039 -0.00019
Cu1 0.00025 -0.00030 -0.00009
Cu2 0.00012 0.00035 -0.00063
Cu3 0.01018 0.00793 -0.00433
Cu4 -0.00029 0.00001 0.00053
Cu5 0.00104 -0.00726 0.00195
Cu6 -0.00021 -0.00051 0.00003
Cu7 0.00083 -0.00051 -0.00059
Cu8 -0.02573 -0.00038 0.06000
Cu9 -0.00156 -0.00027 0.00419
Cu10 -0.00130 0.00095 0.00021
Cu11 0.00027 -0.00017 0.00082
Cu12 -0.00082 -0.00016 0.00076
Ga1 -0.00062 -0.00042 -0.00061
Ga2 0.00131 -0.00023 -0.00091
Ga3 -0.00392 -0.00311 -0.00330
Ga4 -0.00032 -0.00057 0.00049
Ga5 0.01592 -0.00633 -0.00196
Ga6 0.00000 0.00125 -0.00082
Ga7 -0.00007 0.00161 -0.00035
Ga8 -0.00068 0.00082 -0.00267
Ga9 -0.00552 0.01410 -0.00660
In1 0.00770 -0.00999 -0.01331
In2 -0.00013 -0.00038 0.00068
In3 -0.00090 -0.00167 0.00067
In4 0.00017 -0.00134 -0.00178
In5 0.00064 -0.00407 -0.02040
In6 0.00854 0.00699 -0.00502
In7 -0.00441 0.00418 -0.00620
In8 -0.00157 -0.00087 -0.00179
In9 -0.00005 0.00115 -0.00089

Cu9 moved by 0.01500 0.00000 -0.00003; energy -182412.425179
Li1 0.00104 -0.00021 -0.00061
Li2 0.00140 0.00010 0.00140
Li3 -0.00054 0.00001 0.00087
Li4 0.00096 -0.00049 -0.00122
Li5 -0.00092 -0.00029 -0.00089
Li6 -0.00005 0.00029 -0.00031
Li7 -0.00150 0.00188 0.00089
Li8 0.00032 -0.00034 0.00033
Li9 -0.00043 0.00015 0.00081
C1 -0.00012 -0.00082 -0.00001
C2 -0.00050 -0.00043 -0.00011
C3 -0.00151 0.00171 0.00085
C4 0.00007 -0.00017 -0.00105
C5 -0.00088 0.00014 0.00134
C6 -0.00043 -0.00025 0.00164
C7 0.00074 -0.00038 -0.00049
C8 0.00044 -0.00151 -0.00078
C9 0.00065 0.00074 0.00069
C10 0.00075 -0.00002 0.00008
C11 0.00139 -0.00033 -0.00031
C12 0.00049 0.00106 -0.00075
Na1 0.00020 0.00009 0.00044
Na2 0.00028 0.00005 -0.00061
Na3 0.00028 -0.00047 0.00076
Na4 -0.00072 -0.00134 0.00066
Na5 0.00024 -0.00006 -0.00071
Na6 0.00048 0.00003 -0.00068
Na7 -0.00027 -0.00006 -0.00018
Na8 -0.00053 0.00049 -0.00064
Na9 0.00025 -0.00022 -0.00007
Cu1 -0.00228 -0.00993 -0.00222
Cu2 -0.00058 -0.00132 0.00050
Cu3 0.02810 -0.01178 0.01092
Cu4 0.00000 0.00080 0.00022
Cu5 -0.00004 -0.00123 -0.00026
Cu6 0.00011 -0.00046 0.00033
Cu7 -0.00229 -0.00014 0.00850
Cu8 0.04330 -0.01125 0.00566
Cu9 -0.13379 -0.01894 -0.02526
Cu10 -0.00118 -0.00211 -0.00136
Cu11 0.00222 0.00080 -0.00025
Cu12 -0.00055 0.00149 0.00023
Ga1 0.00004 0.00038 -0.00066
Ga2 0.00110 -0.00126 -0.00087
Ga3 0.00973 -0.00303 -0.00958
Ga4 -0.00052 -0.00186 0.00087
Ga5 0.03448 0.03489 0.00740
Ga6 0.00057 0.00046 -0.00095
Ga7 0.00016 0.00139 0.00003
Ga8 -0.00105 0.00207 -0.00143
Ga9 0.01843 0.01896 -0.01336
In1 0.00319 0.00644 0.01742
In2 -0.00018 -0.00010 0.00098
In3 -0.00150 -0.00059 0.00088
In4 -0.00097 -0.00030 -0.00077
In5 0.00220 -0.00002 -0.00100
In6 -0.00116 -0.00281 0.00231
In7 0.00200 0.00015 0.00063
In8 -0.00046 0.00006 -0.00123
In9 -0.00064 -0.00012 0.00102

Cu9 moved by -0.01500 0.00000 0.00003; energy -182412.425167
Li1 0.00106 -0.00014 -0.00053
Li2 0.00120 -0.00014 0.00157
Li3 -0.00069 -0.00030 0.00084
Li4 0.00096 -0.00055 -0.00116
Li5 -0.00094 -0.00022 -0.00083
Li6 -0.00007 0.00027 -0.00029
Li7 -0.00135 0.00197 0.00085
Li8 0.00035 -0.00036 0.00039
Li9 -0.00064 0.00018 0.00050
C1 -0.00018 -0.00085 -0.00009
C2 -0.00046 -0.00050 -0.00023
C3 -0.00155 0.00185 0.00078
C4 0.00011 -0.00027 -0.00115
C5 -0.00095 0.00013 0.00138
C6 -0.00036 -0.00042 0.00146
C7 0.00080 -0.00022 -0.00050
C8 0.00050 -0.00146 -0.00084
C9 0.00068 0.00080 0.00072
C10 0.00077 0.00003 -0.00003
C11 0.00131 -0.00047 -0.00020
C12 0.00053 0.00105 -0.00084
Na1 0.00033 0.00036 0.00052
Na2 0.00037 -0.00004 -0.00044
Na3 0.00027 -0.00022 0.00070
Na4 -0.00070 -0.00111 0.00078
Na5 0.00015 -0.00014 -0.00049
Na6 0.00065 0.00025 -0.00070
Na7 -0.00034 -0.00008 -0.00025
Na8 -0.00053 0.00043 -0.00053
Na9 0.00001 -0.00045 0.00001
Cu1 0.00149 0.00961 0.00213
Cu2 0.00019 0.00155 -0.00104
Cu3 -0.02585 0.01075 -0.01042
Cu4 -0.00079 -0.00066 -0.00015
Cu5 0.00181 0.00237 0.00055
Cu6 -0.00073 -0.00096 0.00026
Cu7 0.00430 -0.00098 -0.00851
Cu8 -0.04721 0.01319 -0.00698
Cu9 0.13409 0.01806 0.02498
Cu10 0.00086 0.00211 0.00034
Cu11 -0.00165 -0.00096 0.00069
Cu12 -0.00013 -0.00050 0.00121
Ga1 -0.00056 -0.00035 -0.00026
Ga2 0.00193 -0.00055 -0.00090
Ga3 -0.00891 0.00111 0.00880
Ga4 -0.00020 0.00077 0.00127
Ga5 -0.03228 -0.03299 -0.00734
Ga6 -0.00077 0.00106 -0.00016
Ga7 0.00011 0.00016 0.00105
Ga8 -0.00013 0.00171 -0.00165
Ga9 -0.01991 -0.01971 0.01380
In1 -0.00359 -0.00717 -0.01731
In2 -0.00055 -0.00005 0.00099
In3 -0.00108 -0.00030 0.00061
In4 0.00145 0.00002 -0.00188
In5 -0.00098 0.00045 0.00089
In6 0.00148 0.00225 -0.00210
In7 -0.00201 0.00002 -0.00008
In8 -0.00103 -0.00051 0.00031
In9 -0.00061 0.00110 -0.00053

Cu9 moved by -0.00302 0.01469 0.00002; energy -182412.425389
Li1 0.00108 -0.00013 -0.00060
Li2 0.00125 -0.00028 0.00158
Li3 -0.00061 -0.00040 0.00076
Li4 0.00097 -0.00057 -0.00120
Li5 -0.00097 -0.00020 -0.00091
Li6 -0.00008 0.00028 -0.00038
Li7 -0.00132 0.00195 0.00082
Li8 0.00036 -0.00035 0.00031
Li9 -0.00073 0.00024 0.00045
C1 -0.00018 -0.00090 -0.00001
C2 -0.00045 -0.00051 -0.00010
C3 -0.00156 0.00197 0.00065
C4 0.00011 -0.00030 -0.00109
C5 -0.00094 0.00016 0.00138
C6 -0.00036 -0.00036 0.00160
C7 0.00079 -0.00025 -0.00051
C8 0.00052 -0.00141 -0.00077
C9 0.00066 0.00080 0.00075
C10 0.00081 0.00000 0.00002
C11 0.00143 -0.00052 -0.00009
C12 0.00045 0.00100 -0.00073
Na1 0.00030 0.00029 0.00056
Na2 0.00035 -0.00002 -0.00055
Na3 0.00020 -0.00021 0.00070
Na4 -0.00068 -0.00103 0.00069
Na5 0.00021 -0.00009 -0.00066
Na6 0.00061 0.00012 -0.00071
Na7 -0.00030 -0.00008 -0.00030
Na8 -0.00052 0.00040 -0.00058
Na9 0.00003 -0.00034 -0.00009
Cu1 -0.00851 0.04222 0.01117
Cu2 -0.00135 0.00074 -0.00037
Cu3 -0.01565 0.00387 -0.00601
Cu4 0.00028 0.00180 -0.00020
Cu5 -0.00112 0.00125 0.00023
Cu6 0.00042 0.00138 -0.00029
Cu7 0.00179 -0.00516 0.00458
Cu8 -0.02166 0.00217 -0.00310
Cu9 0.00836 -0.10013 -0.01783
Cu10 -0.00360 0.01604 0.00775
Cu11 -0.00002 0.00114 0.00077
Cu12 -0.00049 0.00028 0.00066
Ga1 0.00014 0.00025 0.00002
Ga2 0.00169 -0.00226 0.00014
Ga3 -0.00483 0.00003 0.00392
Ga4 -0.00087 0.00110 0.00130
Ga5 0.02648 0.01570 0.00356
Ga6 0.00016 0.00278 0.00061
Ga7 0.00038 -0.00019 0.00109
Ga8 -0.00057 0.00196 -0.00124
Ga9 0.01528 0.00769 -0.00818
In1 0.00604 -0.00074 0.00999
In2 -0.00020 0.00103 0.00069
In3 -0.00127 -0.00028 0.00086
In4 0.00055 -0.00044 -0.00210
In5 0.00025 -0.00053 0.00033
In6 -0.00119 0.00870 -0.00846
In7 -0.00044 0.00032 0.00008
In8 -0.00050 -0.00085 -0.00116
In9 -0.00099 0.00085 0.00020

Cu9 moved by 0.00302 -0.01469 -0.00002; energy -182412.425459
Li1 0.00102 -0.00022 -0.00054
Li2 0.00136 0.00024 0.00139
Li3 -0.00062 0.00011 0.00095
Li4 0.00095 -0.00047 -0.00118
Li5 -0.00089 -0.00031 -0.00082
Li6 -0.00004 0.00028 -0.00023
Li7 -0.00155 0.00190 0.00093
Li8 0.00031 -0.00035 0.00042
Li9 -0.00034 0.00009 0.00087
C1 -0.00013 -0.00078 -0.00009
C2 -0.00051 -0.00042 -0.00024
C3 -0.00150 0.00159 0.00098
C4 0.00006 -0.00014 -0.00111
C5 -0.00088 0.00010 0.00133
C6 -0.00043 -0.00031 0.00149
C7 0.00075 -0.00036 -0.00048
C8 0.00042 -0.00156 -0.00085
C9 0.00066 0.00074 0.00066
C10 0.00072 0.00000 0.00002
C11 0.00127 -0.00028 -0.00043
C12 0.00058 0.00111 -0.00086
Na1 0.00024 0.00015 0.00039
Na2 0.00030 0.00003 -0.00050
Na3 0.00035 -0.00047 0.00077
Na4 -0.00074 -0.00142 0.00075
Na5 0.00018 -0.00011 -0.00054
Na6 0.00052 0.00015 -0.00068
Na7 -0.00031 -0.00005 -0.00013
Na8 -0.00053 0.00052 -0.00059
Na9 0.00023 -0.00033 0.00003
Cu1 0.00849 -0.04566 -0.01219
Cu2 0.00096 -0.00053 -0.00016
Cu3 0.01695 -0.00412 0.00597
Cu4 -0.00106 -0.00162 0.00026
Cu5 0.00288 -0.00010 0.00007
Cu6 -0.00104 -0.00279 0.00086
Cu7 0.00032 0.00398 -0.00470
Cu8 0.02019 -0.00137 0.00218
Cu9 -0.00935 0.10125 0.01855
Cu10 0.00304 -0.01485 -0.00810
Cu11 0.00063 -0.00126 -0.00031
Cu12 -0.00017 0.00066 0.00081
Ga1 -0.00068 -0.00028 -0.00094
Ga2 0.00135 0.00046 -0.00192
Ga3 0.00529 -0.00167 -0.00422
Ga4 0.00015 -0.00219 0.00083
Ga5 -0.02490 -0.01542 -0.00384
Ga6 -0.00035 -0.00129 -0.00172
Ga7 -0.00009 0.00175 -0.00003
Ga8 -0.00063 0.00182 -0.00184
Ga9 -0.01645 -0.00743 0.00807
In1 -0.00648 0.00032 -0.00949
In2 -0.00052 -0.00118 0.00131
In3 -0.00132 -0.00062 0.00066
In4 -0.00006 0.00014 -0.00057
In5 0.00093 0.00093 -0.00047
In6 0.00134 -0.00873 0.00816
In7 0.00041 -0.00020 0.00049
In8 -0.00099 0.00041 0.00024
In9 -0.00027 0.00013 0.00028

Cu9 moved by -0.00187 -0.00097 0.01485; energy -182412.425528
Li1 0.00107 -0.00013 -0.00051
Li2 0.00110 0.00006 0.00136
Li3 -0.00082 -0.00046 0.00155
Li4 0.00095 -0.00056 -0.00106
Li5 -0.00093 -0.00020 -0.00079
Li6 -0.00008 0.00028 -0.00020
Li7 -0.00151 0.00187 0.00076
Li8 0.00036 -0.00037 0.00046
Li9 -0.00034 -0.00007 0.00080
C1 -0.00014 -0.00091 -0.00032
C2 -0.00042 -0.00055 -0.00022
C3 -0.00164 0.00170 0.00064
C4 0.00011 -0.00039 -0.00126
C5 -0.00094 0.00022 0.00127
C6 -0.00042 -0.00035 0.00145
C7 0.00088 -0.00004 -0.00060
C8 0.00039 -0.00145 -0.00094
C9 0.00057 0.00081 0.00059
C10 0.00086 0.00001 -0.00014
C11 0.00135 -0.00021 -0.00033
C12 0.00045 0.00105 -0.00079
Na1 0.00012 0.00026 0.00043
Na2 0.00036 -0.00007 -0.00010
Na3 0.00036 -0.00015 0.00069
Na4 -0.00077 -0.00101 0.00081
Na5 0.00029 -0.00002 -0.00063
Na6 0.00072 0.00001 -0.00077
Na7 -0.00034 -0.00004 -0.00014
Na8 -0.00053 0.00043 -0.00040
Na9 -0.00001 -0.00036 -0.00003
Cu1 -0.00158 0.01004 -0.00158
Cu2 0.00103 0.00046 -0.00068
Cu3 0.00752 -0.00331 0.00058
Cu4 -0.00096 -0.00048 -0.00001
Cu5 0.00093 0.00050 0.00082
Cu6 -0.00046 -0.00124 0.00036
Cu7 0.00949 0.00538 0.04854
Cu8 0.00097 0.00103 -0.00453
Cu9 -0.00692 -0.01397 -0.09178
Cu10 -0.00165 0.00647 0.00127
Cu11 0.00077 0.00025 0.00041
Cu12 -0.00023 0.00009 0.00053
Ga1 -0.00020 0.00055 -0.00064
Ga2 0.00136 -0.00091 -0.00078
Ga3 -0.00756 0.00122 0.00588
Ga4 0.00021 -0.00086 0.00147
Ga5 0.00391 0.00264 -0.00443
Ga6 0.00013 0.00162 -0.00083
Ga7 -0.00101 0.00176 -0.00025
Ga8 -0.00048 0.00294 -0.00126
Ga9 -0.02041 -0.01655 0.00703
In1 0.01683 0.01418 0.03066
In2 -0.00052 0.00088 0.00139
In3 -0.00167 -0.00120 0.00075
In4 0.00029 -0.00184 -0.00174
In5 -0.00021 0.00156 0.00066
In6 0.00146 -0.00867 0.00451
In7 -0.00146 -0.00158 0.00054
In8 -0.00160 -0.00059 0.00107
In9 0.00102 0.00026 0.00047

Cu9 moved by 0.00187 0.00097 -0.01485; energy -182412.425502
Li1 0.00104 -0.00022 -0.00063
Li2 0.00151 -0.00011 0.00160
Li3 -0.00041 0.00017 0.00017
Li4 0.00096 -0.00048 -0.00133
Li5 -0.00093 -0.00031 -0.00094
Li6 -0.00003 0.00028 -0.00041
Li7 -0.00134 0.00199 0.00098
Li8 0.00031 -0.00033 0.00026
Li9 -0.00073 0.00040 0.00051
C1 -0.00016 -0.00076 0.00021
C2 -0.00054 -0.00038 -0.00011
C3 -0.00142 0.00186 0.00099
C4 0.00007 -0.00006 -0.00094
C5 -0.00088 0.00004 0.00145
C6 -0.00036 -0.00033 0.00164
C7 0.00065 -0.00056 -0.00038
C8 0.00054 -0.00151 -0.00067
C9 0.00075 0.00073 0.00083
C10 0.00065 0.00000 0.00020
C11 0.00135 -0.00059 -0.00018
C12 0.00058 0.00105 -0.00079
Na1 0.00041 0.00017 0.00052
Na2 0.00028 0.00007 -0.00096
Na3 0.00020 -0.00052 0.00077
Na4 -0.00066 -0.00144 0.00062
Na5 0.00011 -0.00018 -0.00057
Na6 0.00041 0.00028 -0.00061
Na7 -0.00027 -0.00009 -0.00028
Na8 -0.00052 0.00048 -0.00077
Na9 0.00027 -0.00032 -0.00002
Cu1 0.00089 -0.01035 0.00162
Cu2 -0.00141 -0.00023 0.00015
Cu3 -0.00676 0.00306 -0.00095
Cu4 0.00017 0.00063 0.00008
Cu5 0.00083 0.00065 -0.00052
Cu6 -0.00016 -0.00018 0.00022
Cu7 -0.00671 -0.00608 -0.04520
Cu8 -0.00167 -0.00013 0.00375
Cu9 0.00731 0.01445 0.09038
Cu10 0.00126 -0.00628 -0.00230
Cu11 -0.00017 -0.00035 0.00004
Cu12 -0.00043 0.00087 0.00093
Ga1 -0.00032 -0.00053 -0.00028
Ga2 0.00167 -0.00088 -0.00098
Ga3 0.00844 -0.00310 -0.00635
Ga4 -0.00093 -0.00022 0.00066
Ga5 -0.00328 -0.00272 0.00387
Ga6 -0.00035 -0.00010 -0.00026
Ga7 0.00130 -0.00020 0.00131
Ga8 -0.00072 0.00085 -0.00185
Ga9 0.01892 0.01624 -0.00722
In1 -0.01823 -0.01553 -0.03157
In2 -0.00019 -0.00101 0.00059
In3 -0.00093 0.00027 0.00076
In4 0.00021 0.00158 -0.00093
In5 0.00140 -0.00114 -0.00079
In6 -0.00130 0.00848 -0.00443
In7 0.00147 0.00174 0.00004
In8 0.00014 0.00014 -0.00197
In9 -0.00226 0.00072 0.00002

Cu10 moved by 0.01500 0.00000 -0.00003; energy -182412.425448
Li1 0.00102 -0.00019 -0.00058
Li2 0.00099 0.00029 0.00217
Li3 -0.00066 -0.00001 0.00074
Li4 0.00091 -0.00045 -0.00122
Li5 -0.00090 -0.00028 -0.00089
Li6 -0.00006 0.00027 -0.00029
Li7 -0.00146 0.00174 0.00086
Li8 0.00034 -0.00037 0.00038
Li9 -0.00058 0.00020 0.00066
C1 -0.00013 -0.00078 -0.00009
C2 -0.00045 -0.00043 -0.00016
C3 -0.00098 0.00143 0.00097
C4 0.00008 -0.00005 -0.00095
C5 -0.00088 0.00008 0.00140
C6 -0.00038 -0.00033 0.00158
C7 0.00063 -0.00039 -0.00058
C8 0.00057 -0.00146 -0.00083
C9 0.00068 0.00073 0.00074
C10 0.00077 0.00003 0.00001
C11 0.00130 -0.00037 -0.00024
C12 0.00055 0.00103 -0.00076
Na1 0.00029 0.00019 0.00043
Na2 0.00034 0.00000 -0.00054
Na3 0.00039 -0.00049 0.00086
Na4 -0.00073 -0.00129 0.00046
Na5 0.00023 -0.00011 -0.00058
Na6 0.00047 0.00017 -0.00067
Na7 -0.00026 -0.00004 -0.00027
Na8 -0.00048 0.00051 -0.00064
Na9 0.00010 -0.00036 -0.00010
Cu1 0.00001 0.00004 -0.00024
Cu2 0.00013 0.00091 -0.00006
Cu3 0.00060 -0.00087 -0.00030
Cu4 0.00044 0.00289 -0.00171
Cu5 0.03591 -0.00982 0.01223
Cu6 0.00108 -0.00165 0.00079
Cu7 0.00121 -0.00681 0.00439
Cu8 -0.00185 0.00107 0.00056
Cu9 -0.00111 -0.00371 -0.00178
Cu10 -0.10370 0.02979 0.00127
Cu11 0.00041 -0.00023 0.00030
Cu12 0.00016 0.00025 0.00086
Ga1 -0.00047 0.00039 -0.00069
Ga2 0.00091 -0.00078 -0.00185
Ga3 -0.00066 -0.00161 -0.00072
Ga4 -0.00146 -0.00688 0.00314
Ga5 0.04941 -0.01791 -0.01413
Ga6 -0.00049 0.00003 -0.00011
Ga7 0.00068 0.00090 0.00000
Ga8 -0.00069 0.00152 -0.00029
Ga9 0.00042 0.00046 0.00005
In1 -0.00040 -0.00054 0.00048
In2 0.00757 0.00321 0.00504
In3 -0.00249 -0.00044 0.00069
In4 0.00042 0.00043 -0.00160
In5 0.01436 0.00968 -0.00946
In6 -0.00213 -0.00022 0.00097
In7 0.00089 0.00082 0.00022
In8 -0.00015 0.00004 -0.00046
In9 -0.00070 -0.00024 0.00050

Cu10 moved by -0.01500 0.00000 0.00003; energy -182412.425357
Li1 0.00108 -0.00016 -0.00057
Li2 0.00160 -0.00034 0.00081
Li3 -0.00057 -0.00028 0.00097
Li4 0.00101 -0.00059 -0.00117
Li5 -0.00096 -0.00023 -0.00084
Li6 -0.00006 0.00030 -0.00032
Li7 -0.00140 0.00211 0.00089
Li8 0.00033 -0.00033 0.00034
Li9 -0.00049 0.00013 0.00065
C1 -0.00017 -0.00090 0.00000
C2 -0.00051 -0.00050 -0.00017
C3 -0.00208 0.00213 0.00065
C4 0.00009 -0.00039 -0.00125
C5 -0.00095 0.00019 0.00131
C6 -0.00041 -0.00034 0.00152
C7 0.00092 -0.00021 -0.00041
C8 0.00036 -0.00150 -0.00078
C9 0.00065 0.00081 0.00067
C10 0.00076 -0.00002 0.00003
C11 0.00140 -0.00043 -0.00027
C12 0.00047 0.00108 -0.00083
Na1 0.00025 0.00025 0.00052
Na2 0.00031 0.00001 -0.00051
Na3 0.00016 -0.00019 0.00061
Na4 -0.00070 -0.00117 0.00098
Na5 0.00017 -0.00009 -0.00063
Na6 0.00067 0.00011 -0.00072
Na7 -0.00034 -0.00010 -0.00017
Na8 -0.00058 0.00041 -0.00054
Na9 0.00016 -0.00030 0.00003
Cu1 -0.00068 -0.00044 0.00013
Cu2 -0.00051 -0.00069 -0.00049
Cu3 0.00012 0.00060 0.00005
Cu4 -0.00116 -0.00257 0.00161
Cu5 -0.03636 0.01184 -0.01295
Cu6 -0.00166 0.00023 -0.00021
Cu7 0.00087 0.00567 -0.00416
Cu8 0.00082 -0.00016 -0.00145
Cu9 0.00094 0.00350 0.00190
Cu10 0.10292 -0.02909 -0.00087
Cu11 0.00020 0.00013 0.00015
Cu12 -0.00084 0.00077 0.00058
Ga1 -0.00007 -0.00036 -0.00020
Ga2 0.00209 -0.00101 0.00007
Ga3 0.00099 -0.00004 0.00054
Ga4 0.00085 0.00574 -0.00101
Ga5 -0.04580 0.01673 0.01260
Ga6 0.00028 0.00149 -0.00100
Ga7 -0.00042 0.00065 0.00104
Ga8 -0.00054 0.00224 -0.00284
Ga9 -0.00120 -0.00017 -0.00038
In1 0.00000 -0.00003 -0.00002
In2 -0.00798 -0.00310 -0.00279
In3 -0.00009 -0.00047 0.00082
In4 0.00008 -0.00073 -0.00105
In5 -0.01371 -0.00985 0.00991
In6 0.00245 -0.00037 -0.00065
In7 -0.00090 -0.00069 0.00034
In8 -0.00134 -0.00049 -0.00048
In9 -0.00053 0.00123 -0.00002

Cu10 moved by -0.00302 0.01469 0.00002; energy -182412.425447
Li1 0.00109 -0.00012 -0.00060
Li2 0.00129 0.00000 0.00133
Li3 -0.00067 -0.00027 0.00010
Li4 0.00095 -0.00056 -0.00114
Li5 -0.00097 -0.00020 -0.00089
Li6 -0.00010 0.00027 -0.00032
Li7 -0.00161 0.00180 0.00089
Li8 0.00038 -0.00038 0.00034
Li9 -0.00039 0.00005 0.00060
C1 -0.00015 -0.00085 -0.00001
C2 -0.00048 -0.00047 -0.00014
C3 -0.00170 0.00186 0.00077
C4 0.00009 -0.00039 -0.00119
C5 -0.00093 0.00015 0.00133
C6 -0.00038 -0.00036 0.00156
C7 0.00099 0.00007 -0.00038
C8 0.00038 -0.00142 -0.00086
C9 0.00067 0.00081 0.00069
C10 0.00076 0.00003 -0.00003
C11 0.00135 -0.00027 -0.00029
C12 0.00045 0.00108 -0.00063
Na1 0.00026 0.00022 0.00056
Na2 0.00034 0.00001 -0.00053
Na3 0.00016 -0.00010 0.00082
Na4 -0.00065 -0.00091 0.00080
Na5 0.00019 -0.00005 -0.00061
Na6 0.00056 0.00014 -0.00071
Na7 -0.00030 -0.00008 -0.00019
Na8 -0.00051 0.00043 -0.00045
Na9 0.00010 -0.00042 -0.00004
Cu1 -0.00044 -0.00305 0.00100
Cu2 0.00095 0.00269 0.00030
Cu3 -0.00048 0.00139 0.00000
Cu4 0.00196 0.00014 -0.00071
Cu5 -0.01822 0.00278 -0.00662
Cu6 -0.00115 0.00138 -0.00005
Cu7 -0.00448 0.01490 -0.00948
Cu8 0.00031 0.00042 -0.00148
Cu9 -0.00180 0.01504 0.00713
Cu10 0.04928 -0.08234 0.01490
Cu11 -0.00016 0.00050 0.00030
Cu12 -0.00024 0.00013 0.00040
Ga1 0.00025 0.00067 -0.00163
Ga2 0.00147 0.00047 0.00219
Ga3 -0.00053 -0.00011 -0.00042
Ga4 -0.00712 0.03665 -0.01064
Ga5 -0.02659 0.00611 0.00731
Ga6 -0.00097 0.00111 -0.00030
Ga7 0.00024 0.00117 0.00065
Ga8 -0.00110 0.00060 -0.00235
Ga9 0.00020 0.00229 0.00032
In1 0.00016 -0.00009 0.00063
In2 0.00098 0.00010 0.00196
In3 -0.00081 -0.00142 0.00060
In4 0.00060 0.00006 -0.00169
In5 0.00759 0.00190 -0.00397
In6 0.00087 -0.00327 0.00071
In7 -0.00007 -0.00026 0.00042
In8 -0.00040 -0.00039 -0.00053
In9 -0.00146 0.00038 0.00026

Cu10 moved by 0.00302 -0.01469 -0.00002; energy -182412.425552
Li1 0.00101 -0.00023 -0.00055
Li2 0.00131 -0.00004 0.00164
Li3 -0.00057 -0.00001 0.00161
Li4 0.00096 -0.00048 -0.00124
Li5 -0.00090 -0.00031 -0.00084
Li6 -0.00001 0.00030 -0.00029
Li7 -0.00125 0.00205 0.00085
Li8 0.00029 -0.00032 0.00039
Li9 -0.00067 0.00028 0.00072
C1 -0.00015 -0.00083 -0.00008
C2 -0.00048 -0.00046 -0.00019
C3 -0.00136 0.00170 0.00085
C4 0.00009 -0.00005 -0.00101
C5 -0.00089 0.00012 0.00139
C6 -0.00041 -0.00031 0.00154
C7 0.00055 -0.00067 -0.00062
C8 0.00055 -0.00155 -0.00076
C9 0.00066 0.00073 0.00073
C10 0.00076 -0.00002 0.00007
C11 0.00135 -0.00054 -0.00022
C12 0.00057 0.00103 -0.00095
Na1 0.00027 0.00023 0.00039
Na2 0.00031 0.00000 -0.00052
Na3 0.00038 -0.00058 0.00065
Na4 -0.00077 -0.00154 0.00064
Na5 0.00021 -0.00015 -0.00060
Na6 0.00058 0.00013 -0.00067
Na7 -0.00031 -0.00006 -0.00024
Na8 -0.00054 0.00049 -0.00073
Na9 0.00016 -0.00025 -0.00002
Cu1 -0.00021 0.00261 -0.00111
Cu2 -0.00133 -0.00245 -0.00083
Cu3 0.00121 -0.00166 -0.00024
Cu4 -0.00266 0.00007 0.00069
Cu5 0.01950 -0.00173 0.00672
Cu6 0.00053 -0.00279 0.00063
Cu7 0.00702 -0.01707 0.01046
Cu8 -0.00130 0.00051 0.00063
Cu9 0.00190 -0.01646 -0.00768
Cu10 -0.05015 0.08198 -0.01475
Cu11 0.00077 -0.00060 0.00015
Cu12 -0.00043 0.00089 0.00106
Ga1 -0.00079 -0.00063 0.00071
Ga2 0.00145 -0.00205 -0.00379
Ga3 0.00085 -0.00157 0.00023
Ga4 0.00593 -0.03528 0.01181
Ga5 0.02829 -0.00595 -0.00810
Ga6 0.00077 0.00041 -0.00080
Ga7 0.00002 0.00038 0.00039
Ga8 -0.00011 0.00319 -0.00078
Ga9 -0.00098 -0.00202 -0.00067
In1 -0.00057 -0.00050 -0.00018
In2 -0.00170 -0.00027 0.00003
In3 -0.00174 0.00052 0.00091
In4 -0.00011 -0.00035 -0.00096
In5 -0.00647 -0.00145 0.00388
In6 -0.00057 0.00269 -0.00035
In7 0.00005 0.00040 0.00018
In8 -0.00109 -0.00006 -0.00041
In9 0.00022 0.00055 0.00023

Cu10 moved by -0.00187 -0.00097 0.01485; energy -182412.425629
Li1 0.00101 -0.00027 -0.00078
Li2 0.00144 0.00053 0.00231
Li3 -0.00047 -0.00006 0.00201
Li4 0.00094 -0.00040 -0.00141
Li5 -0.00090 -0.00038 -0.00106
Li6 -0.00004 0.00028 -0.00043
Li7 -0.00151 0.00192 0.00097
Li8 0.00034 -0.00034 0.00023
Li9 -0.00039 0.00011 0.00084
C1 -0.00014 -0.00072 0.00028
C2 -0.00052 -0.00043 -0.00001
C3 -0.00109 0.00142 0.00156
C4 0.00003 -0.00004 -0.00092
C5 -0.00089 0.00007 0.00164
C6 -0.00046 -0.00027 0.00171
C7 0.00070 -0.00054 -0.00027
C8 0.00050 -0.00158 -0.00075
C9 0.00072 0.00071 0.00097
C10 0.00075 -0.00001 0.00016
C11 0.00123 -0.00037 -0.00022
C12 0.00057 0.00151 -0.00043
Na1 0.00027 0.00017 0.00028
Na2 0.00036 0.00004 -0.00083
Na3 -0.00020 -0.00090 0.00090
Na4 -0.00026 -0.00160 0.00084
Na5 0.00017 -0.00013 -0.00082
Na6 0.00070 0.00022 -0.00104
Na7 -0.00035 -0.00005 -0.00049
Na8 -0.00056 0.00062 -0.00096
Na9 0.00003 -0.00033 -0.00035
Cu1 -0.00059 0.00023 -0.00045
Cu2 -0.00018 -0.00029 -0.00061
Cu3 0.00008 0.00008 -0.00041
Cu4 -0.00322 -0.00194 0.00149
Cu5 0.00965 -0.00146 0.00088
Cu6 -0.00032 -0.00078 -0.00014
Cu7 0.00575 -0.01115 0.00411
Cu8 0.00095 0.00019 -0.00105
Cu9 -0.00062 0.00708 0.00200
Cu10 0.01163 0.01690 -0.06738
Cu11 0.00042 -0.00005 0.00058
Cu12 -0.00031 0.00082 0.00063
Ga1 -0.00112 -0.00156 0.00104
Ga2 0.00176 -0.00007 0.00096
Ga3 -0.00048 -0.00041 0.00052
Ga4 0.00220 -0.01248 0.00214
Ga5 -0.01798 0.00711 0.00130
Ga6 0.00094 0.00083 -0.00054
Ga7 -0.00029 0.00187 -0.00049
Ga8 0.00088 0.00202 0.01968
Ga9 -0.00062 0.00024 -0.00058
In1 0.00076 0.00068 0.00085
In2 0.00272 0.00115 0.00241
In3 -0.00157 -0.00057 0.00108
In4 0.00031 -0.00046 -0.00203
In5 -0.01324 -0.00765 0.00665
In6 0.00176 0.00041 0.02172
In7 -0.00032 -0.00014 0.00262
In8 -0.00062 -0.00095 -0.00105
In9 -0.00028 0.00117 0.00018

Cu10 moved by 0.00187 0.00097 -0.01485; energy -182412.425696
Li1 0.00109 -0.00008 -0.00036
Li2 0.00115 -0.00057 0.00070
Li3 -0.00075 -0.00022 -0.00028
Li4 0.00098 -0.00064 -0.00097
Li5 -0.00096 -0.00013 -0.00067
Li6 -0.00007 0.00028 -0.00017
Li7 -0.00135 0.00193 0.00079
Li8 0.00033 -0.00036 0.00049
Li9 -0.00068 0.00022 0.00049
C1 -0.00016 -0.00096 -0.00037
C2 -0.00044 -0.00050 -0.00032
C3 -0.00195 0.00214 0.00007
C4 0.00014 -0.00040 -0.00127
C5 -0.00093 0.00020 0.00108
C6 -0.00033 -0.00040 0.00139
C7 0.00083 -0.00008 -0.00072
C8 0.00044 -0.00139 -0.00087
C9 0.00061 0.00083 0.00045
C10 0.00077 0.00002 -0.00011
C11 0.00147 -0.00043 -0.00030
C12 0.00045 0.00061 -0.00115
Na1 0.00026 0.00028 0.00066
Na2 0.00029 -0.00003 -0.00022
Na3 0.00074 0.00021 0.00059
Na4 -0.00116 -0.00086 0.00063
Na5 0.00023 -0.00008 -0.00039
Na6 0.00044 0.00005 -0.00035
Na7 -0.00026 -0.00009 0.00006
Na8 -0.00050 0.00030 -0.00022
Na9 0.00023 -0.00034 0.00028
Cu1 -0.00008 -0.00063 0.00033
Cu2 -0.00022 0.00051 0.00006
Cu3 0.00065 -0.00033 0.00016
Cu4 0.00259 0.00226 -0.00151
Cu5 -0.00786 0.00260 -0.00047
Cu6 -0.00029 -0.00064 0.00073
Cu7 -0.00344 0.00964 -0.00382
Cu8 -0.00192 0.00075 0.00023
Cu9 0.00053 -0.00749 -0.00190
Cu10 -0.01221 -0.01629 0.06595
Cu11 0.00018 -0.00005 -0.00012
Cu12 -0.00037 0.00020 0.00080
Ga1 0.00057 0.00161 -0.00196
Ga2 0.00119 -0.00151 -0.00267
Ga3 0.00081 -0.00125 -0.00071
Ga4 -0.00298 0.01155 0.00006
Ga5 0.01914 -0.00713 -0.00169
Ga6 -0.00115 0.00068 -0.00055
Ga7 0.00057 -0.00032 0.00150
Ga8 -0.00195 0.00169 -0.02128
Ga9 -0.00017 0.00005 0.00024
In1 -0.00117 -0.00126 -0.00040
In2 -0.00335 -0.00123 -0.00046
In3 -0.00102 -0.00033 0.00043
In4 0.00019 0.00018 -0.00063
In5 0.01389 0.00770 -0.00664
In6 -0.00160 -0.00105 -0.02293
In7 0.00034 0.00027 -0.00205
In8 -0.00086 0.00050 0.00008
In9 -0.00094 -0.00018 0.00031

Cu11 moved by 0.01500 0.00000 -0.00003; energy -182412.425757
Li1 0.00106 -0.00016 -0.00062
Li2 0.00130 -0.00004 0.00145
Li3 -0.00075 -0.00025 0.00086
Li4 0.00098 -0.00051 -0.00122
Li5 -0.00094 -0.00024 -0.00089
Li6 -0.00005 0.00025 -0.00034
Li7 -0.00150 0.00180 0.00077
Li8 0.00032 -0.00037 0.00031
Li9 -0.00042 0.00008 0.00061
C1 -0.00007 -0.00081 -0.00019
C2 -0.00040 -0.00048 -0.00003
C3 -0.00145 0.00177 0.00084
C4 0.00006 -0.00028 -0.00108
C5 -0.00095 0.00008 0.00146
C6 -0.00041 -0.00035 0.00153
C7 0.00088 -0.00020 -0.00051
C8 0.00041 -0.00147 -0.00074
C9 0.00066 0.00077 0.00077
C10 0.00073 0.00003 0.00012
C11 0.00136 -0.00030 -0.00028
C12 0.00052 0.00099 -0.00070
Na1 0.00021 0.00009 0.00046
Na2 0.00029 -0.00004 -0.00069
Na3 0.00031 -0.00033 0.00072
Na4 -0.00069 -0.00114 0.00079
Na5 0.00039 -0.00012 -0.00059
Na6 0.00059 0.00029 -0.00068
Na7 -0.00037 -0.00002 -0.00023
Na8 -0.00055 0.00047 -0.00061
Na9 0.00021 -0.00042 -0.00014
Cu1 0.01476 -0.00187 -0.00145
Cu2 -0.00222 0.00005 -0.00425
Cu3 0.00111 -0.00521 -0.00518
Cu4 -0.00361 -0.00223 0.00090
Cu5 0.00024 0.00001 0.00062
Cu6 0.00693 -0.00483 0.00686
Cu7 0.00083 -0.00087 -0.00009
Cu8 -0.00039 -0.00032 -0.00042
Cu9 0.00189 -0.00005 0.00078
Cu10 -0.00010 -0.00045 -0.00041
Cu11 -0.05878 0.02389 -0.00999
Cu12 0.00019 0.00036 0.00065
Ga1 0.01028 0.01389 0.01697
Ga2 0.00103 -0.00072 -0.00143
Ga3 0.00454 -0.01446 0.00635
Ga4 0.00144 0.00070 -0.00223
Ga5 0.00131 0.00017 -0.00004
Ga6 0.01989 -0.01282 -0.01157
Ga7 -0.00132 0.00026 -0.00005
Ga8 -0.00083 0.00181 -0.00150
Ga9 0.00286 0.00341 0.00594
In1 0.00086 0.00094 -0.00040
In2 -0.00035 0.00007 0.00101
In3 -0.00119 -0.00021 0.00075
In4 -0.00176 -0.00089 -0.00185
In5 0.00081 -0.00031 -0.00013
In6 0.00076 0.00043 0.00020
In7 0.00015 -0.00021 0.00088
In8 -0.00114 -0.00030 -0.00143
In9 0.00009 0.00063 -0.00064

Cu11 moved by -0.01500 0.00000 0.00003; energy -182412.425710
Li1 0.00104 -0.00019 -0.00052
Li2 0.00130 0.00000 0.00152
Li3 -0.00048 -0.00004 0.00085
Li4 0.00094 -0.00053 -0.00116
Li5 -0.00092 -0.00027 -0.00084
Li6 -0.00007 0.00031 -0.00027
Li7 -0.00135 0.00205 0.00098
Li8 0.00034 -0.00033 0.00041
Li9 -0.00066 0.00025 0.00070
C1 -0.00023 -0.00087 0.00010
C2 -0.00056 -0.00044 -0.00030
C3 -0.00162 0.00179 0.00079
C4 0.00011 -0.00016 -0.00112
C5 -0.00087 0.00018 0.00125
C6 -0.00038 -0.00032 0.00157
C7 0.00066 -0.00041 -0.00049
C8 0.00053 -0.00150 -0.00088
C9 0.00067 0.00077 0.00064
C10 0.00079 -0.00003 -0.00007
C11 0.00133 -0.00050 -0.00023
C12 0.00050 0.00111 -0.00089
Na1 0.00032 0.00035 0.00049
Na2 0.00036 0.00005 -0.00036
Na3 0.00024 -0.00036 0.00075
Na4 -0.00074 -0.00132 0.00065
Na5 0.00001 -0.00008 -0.00062
Na6 0.00054 -0.00002 -0.00069
Na7 -0.00024 -0.00011 -0.00020
Na8 -0.00051 0.00045 -0.00056
Na9 0.00005 -0.00024 0.00008
Cu1 -0.01678 0.00171 0.00148
Cu2 0.00191 0.00021 0.00361
Cu3 -0.00033 0.00504 0.00500
Cu4 0.00279 0.00252 -0.00086
Cu5 0.00151 0.00116 -0.00035
Cu6 -0.00722 0.00311 -0.00584
Cu7 0.00131 -0.00023 0.00029
Cu8 -0.00056 0.00129 -0.00040
Cu9 -0.00198 -0.00018 -0.00067
Cu10 -0.00031 0.00046 -0.00062
Cu11 0.05968 -0.02326 0.01110
Cu12 -0.00085 0.00066 0.00081
Ga1 -0.01118 -0.01445 -0.01856
Ga2 0.00199 -0.00108 -0.00035
Ga3 -0.00419 0.01313 -0.00670
Ga4 -0.00220 -0.00192 0.00443
Ga5 -0.00043 -0.00003 -0.00043
Ga6 -0.01911 0.01347 0.00981
Ga7 0.00159 0.00128 0.00112
Ga8 -0.00037 0.00197 -0.00158
Ga9 -0.00355 -0.00300 -0.00602
In1 -0.00128 -0.00142 0.00078
In2 -0.00042 -0.00022 0.00096
In3 -0.00138 -0.00067 0.00075
In4 0.00221 0.00058 -0.00074
In5 0.00038 0.00072 0.00000
In6 -0.00047 -0.00100 0.00005
In7 -0.00016 0.00034 -0.00030
In8 -0.00038 -0.00016 0.00049
In9 -0.00133 0.00034 0.00112

Cu11 moved by -0.00302 0.01469 0.00002; energy -182412.425492
Li1 0.00104 -0.00019 -0.00058
Li2 0.00131 -0.00005 0.00156
Li3 -0.00065 -0.00003 0.00093
Li4 0.00094 -0.00053 -0.00122
Li5 -0.00092 -0.00027 -0.00088
Li6 -0.00006 0.00031 -0.00032
Li7 -0.00134 0.00206 0.00084
Li8 0.00033 -0.00032 0.00036
Li9 -0.00062 0.00035 0.00059
C1 -0.00013 -0.00088 -0.00002
C2 -0.00052 -0.00048 -0.00016
C3 -0.00150 0.00185 0.00081
C4 0.00010 -0.00015 -0.00107
C5 -0.00089 0.00016 0.00138
C6 -0.00043 -0.00028 0.00166
C7 0.00076 -0.00032 -0.00041
C8 0.00050 -0.00149 -0.00077
C9 0.00062 0.00076 0.00074
C10 0.00078 0.00004 -0.00002
C11 0.00140 -0.00050 -0.00026
C12 0.00046 0.00109 -0.00083
Na1 0.00027 0.00035 0.00046
Na2 0.00031 -0.00001 -0.00047
Na3 0.00023 -0.00047 0.00064
Na4 -0.00069 -0.00133 0.00063
Na5 0.00017 0.00007 -0.00055
Na6 0.00055 0.00002 -0.00034
Na7 -0.00030 -0.00007 -0.00029
Na8 -0.00052 0.00044 -0.00064
Na9 0.00014 -0.00049 0.00003
Cu1 -0.00600 -0.00114 0.00054
Cu2 0.00070 -0.00149 -0.00582
Cu3 -0.00577 0.01020 0.01162
Cu4 -0.00222 0.02815 -0.00531
Cu5 -0.00025 0.00110 0.00001
Cu6 -0.00536 0.00136 -0.00487
Cu7 0.00126 -0.00050 -0.00032
Cu8 -0.00024 0.00109 -0.00023
Cu9 0.00043 0.00123 0.00040
Cu10 -0.00040 0.00059 -0.00051
Cu11 0.03569 -0.08335 -0.00124
Cu12 -0.00050 0.00031 0.00054
Ga1 0.01145 0.00633 0.01070
Ga2 0.00130 -0.00091 -0.00088
Ga3 -0.01679 0.02701 -0.01291
Ga4 0.00081 -0.00005 -0.00073
Ga5 0.00001 -0.00020 0.00006
Ga6 -0.01535 0.00830 0.00778
Ga7 -0.00085 0.00035 -0.00034
Ga8 -0.00056 0.00158 -0.00132
Ga9 0.00309 0.00142 0.00316
In1 0.00139 -0.00078 -0.00070
In2 -0.00049 0.00066 0.00036
In3 -0.00154 -0.00103 0.00024
In4 0.00034 -0.00177 -0.00349
In5 0.00044 0.00015 0.00014
In6 0.00051 0.00078 -0.00005
In7 -0.00089 0.00043 0.00037
In8 -0.00070 -0.00053 0.00024
In9 -0.00085 0.00102 0.00075

Cu11 moved by 0.00302 -0.01469 -0.00002; energy -182412.425530
Li1 0.00107 -0.00016 -0.00056
Li2 0.00129 0.00000 0.00142
Li3 -0.00058 -0.00026 0.00077
Li4 0.00097 -0.00051 -0.00116
Li5 -0.00095 -0.00025 -0.00085
Li6 -0.00006 0.00026 -0.00029
Li7 -0.00152 0.00179 0.00091
Li8 0.00033 -0.00038 0.00037
Li9 -0.00046 -0.00001 0.00072
C1 -0.00017 -0.00080 -0.00008
C2 -0.00044 -0.00045 -0.00017
C3 -0.00156 0.00171 0.00082
C4 0.00007 -0.00029 -0.00113
C5 -0.00094 0.00010 0.00133
C6 -0.00036 -0.00039 0.00143
C7 0.00078 -0.00028 -0.00059
C8 0.00044 -0.00148 -0.00084
C9 0.00070 0.00078 0.00068
C10 0.00074 -0.00004 0.00006
C11 0.00130 -0.00031 -0.00026
C12 0.00056 0.00102 -0.00076
Na1 0.00027 0.00010 0.00050
Na2 0.00034 0.00002 -0.00058
Na3 0.00032 -0.00021 0.00083
Na4 -0.00073 -0.00112 0.00081
Na5 0.00022 -0.00027 -0.00065
Na6 0.00058 0.00025 -0.00105
Na7 -0.00031 -0.00007 -0.00014
Na8 -0.00054 0.00047 -0.00053
Na9 0.00012 -0.00017 -0.00010
Cu1 0.00523 0.00068 -0.00062
Cu2 -0.00108 0.00184 0.00523
Cu3 0.00614 -0.00987 -0.01113
Cu4 0.00152 -0.03016 0.00580
Cu5 0.00202 0.00001 0.00028
Cu6 0.00497 -0.00283 0.00566
Cu7 0.00087 -0.00060 0.00053
Cu8 -0.00073 -0.00017 -0.00059
Cu9 -0.00052 -0.00149 -0.00029
Cu10 -0.00001 -0.00062 -0.00050
Cu11 -0.03441 0.08354 0.00178
Cu12 -0.00017 0.00069 0.00089
Ga1 -0.01225 -0.00629 -0.01186
Ga2 0.00173 -0.00090 -0.00089
Ga3 0.01607 -0.02692 0.01185
Ga4 -0.00155 -0.00108 0.00288
Ga5 0.00085 0.00034 -0.00052
Ga6 0.01590 -0.00704 -0.00929
Ga7 0.00112 0.00119 0.00138
Ga8 -0.00064 0.00220 -0.00176
Ga9 -0.00382 -0.00114 -0.00339
In1 -0.00178 0.00020 0.00113
In2 -0.00025 -0.00080 0.00162
In3 -0.00105 0.00014 0.00126
In4 0.00014 0.00143 0.00086
In5 0.00077 0.00028 -0.00026
In6 -0.00023 -0.00139 0.00029
In7 0.00088 -0.00035 0.00020
In8 -0.00081 0.00011 -0.00118
In9 -0.00040 -0.00004 -0.00027

Cu11 moved by -0.00187 -0.00097 0.01485; energy -182412.425533
Li1 0.00105 -0.00020 -0.00078
Li2 0.00137 -0.00007 0.00172
Li3 -0.00073 -0.00031 0.00113
Li4 0.00094 -0.00058 -0.00131
Li5 -0.00094 -0.00029 -0.00108
Li6 -0.00008 0.00038 -0.00050
Li7 -0.00163 0.00192 0.00108
Li8 0.00035 -0.00027 0.00016
Li9 -0.00045 0.00019 0.00083
C1 -0.00028 -0.00090 0.00034
C2 -0.00038 -0.00054 0.00018
C3 -0.00155 0.00190 0.00089
C4 0.00010 -0.00028 -0.00090
C5 -0.00093 0.00021 0.00149
C6 -0.00042 -0.00013 0.00188
C7 0.00092 -0.00018 -0.00039
C8 0.00038 -0.00152 -0.00055
C9 0.00077 0.00085 0.00082
C10 0.00083 -0.00018 0.00002
C11 0.00135 -0.00039 -0.00005
C12 0.00058 0.00098 -0.00058
Na1 0.00026 0.00028 0.00106
Na2 0.00045 0.00000 -0.00058
Na3 0.00038 -0.00028 0.00081
Na4 -0.00076 -0.00111 0.00072
Na5 0.00028 0.00007 -0.00155
Na6 0.00072 0.00003 -0.00043
Na7 -0.00032 -0.00017 -0.00040
Na8 -0.00052 0.00040 -0.00072
Na9 -0.00007 -0.00017 -0.00014
Cu1 -0.00345 0.00050 -0.00127
Cu2 -0.00488 -0.00627 0.02982
Cu3 -0.00487 0.00946 0.00679
Cu4 0.00107 -0.00676 -0.00109
Cu5 0.00141 0.00033 0.00022
Cu6 0.00482 -0.00368 0.00325
Cu7 0.00131 -0.00073 -0.00024
Cu8 -0.00027 0.00070 -0.00097
Cu9 -0.00082 0.00021 0.00008
Cu10 -0.00012 0.00011 -0.00015
Cu11 -0.00429 -0.00136 -0.07564
Cu12 -0.00078 0.00064 0.00134
Ga1 0.01324 0.01184 0.00700
Ga2 0.00141 -0.00052 -0.00074
Ga3 0.00664 -0.01088 0.00239
Ga4 -0.00171 -0.00159 0.00137
Ga5 0.00017 -0.00003 -0.00009
Ga6 -0.01082 0.00841 0.00327
Ga7 -0.00044 -0.00079 0.00026
Ga8 -0.00113 0.00212 -0.00150
Ga9 0.00507 0.00365 0.00445
In1 -0.00139 -0.00172 0.00012
In2 0.00000 -0.00104 0.00175
In3 -0.00096 -0.00033 0.00216
In4 -0.00042 -0.00248 0.01354
In5 0.00102 -0.00025 -0.00015
In6 0.00036 -0.00026 0.00046
In7 -0.00005 0.00080 0.00016
In8 -0.00150 -0.00018 -0.00130
In9 -0.00029 0.00048 0.00157

Cu11 moved by 0.00187 0.00097 -0.01485; energy -182412.425715
Li1 0.00105 -0.00015 -0.00035
Li2 0.00123 0.00003 0.00126
Li3 -0.00051 0.00002 0.00058
Li4 0.00097 -0.00046 -0.00106
Li5 -0.00092 -0.00022 -0.00064
Li6 -0.00004 0.00018 -0.00009
Li7 -0.00122 0.00193 0.00068
Li8 0.00032 -0.00043 0.00058
Li9 -0.00062 0.00014 0.00049
C1 -0.00003 -0.00077 -0.00045
C2 -0.00058 -0.00038 -0.00053
C3 -0.00151 0.00166 0.00073
C4 0.00007 -0.00016 -0.00131
C5 -0.00089 0.00006 0.00122
C6 -0.00037 -0.00054 0.00121
C7 0.00061 -0.00043 -0.00062
C8 0.00056 -0.00144 -0.00108
C9 0.00055 0.00070 0.00059
C10 0.00069 0.00020 0.00000
C11 0.00135 -0.00041 -0.00049
C12 0.00045 0.00113 -0.00102
Na1 0.00028 0.00018 -0.00013
Na2 0.00020 0.00001 -0.00047
Na3 0.00017 -0.00041 0.00066
Na4 -0.00066 -0.00135 0.00073
Na5 0.00011 -0.00026 0.00036
Na6 0.00041 0.00024 -0.00097
Na7 -0.00029 0.00003 -0.00003
Na8 -0.00054 0.00052 -0.00044
Na9 0.00033 -0.00051 0.00007
Cu1 0.00283 -0.00090 0.00112
Cu2 0.00417 0.00601 -0.02817
Cu3 0.00537 -0.00921 -0.00675
Cu4 -0.00185 0.00699 0.00104
Cu5 0.00033 0.00083 0.00007
Cu6 -0.00519 0.00212 -0.00256
Cu7 0.00082 -0.00037 0.00045
Cu8 -0.00069 0.00027 0.00015
Cu9 0.00071 -0.00049 0.00001
Cu10 -0.00027 -0.00011 -0.00086
Cu11 0.00513 0.00138 0.07469
Cu12 0.00010 0.00038 0.00010
Ga1 -0.01418 -0.01215 -0.00801
Ga2 0.00160 -0.00131 -0.00101
Ga3 -0.00644 0.00939 -0.00250
Ga4 0.00089 0.00042 0.00075
Ga5 0.00070 0.00014 -0.00039
Ga6 0.01097 -0.00715 -0.00439
Ga7 0.00072 0.00233 0.00080
Ga8 -0.00007 0.00167 -0.00158
Ga9 -0.00561 -0.00316 -0.00463
In1 0.00105 0.00121 0.00032
In2 -0.00075 0.00087 0.00023
In3 -0.00159 -0.00056 -0.00062
In4 0.00090 0.00236 -0.01723
In5 0.00018 0.00069 0.00002
In6 -0.00006 -0.00031 -0.00022
In7 0.00005 -0.00067 0.00041
In8 -0.00003 -0.00027 0.00035
In9 -0.00097 0.00053 -0.00107

Cu12 moved by 0.01500 0.00000 -0.00003; energy -182412.425260
Li1 0.00106 -0.00020 -0.00051
Li2 0.00152 0.00004 0.00157
Li3 -0.00149 0.00016 0.00112
Li4 0.00096 -0.00052 -0.00117
Li5 -0.00094 -0.00027 -0.00079
Li6 -0.00005 0.00030 -0.00024
Li7 -0.00115 0.00165 0.00085
Li8 0.00032 -0.00030 0.00042
Li9 -0.00041 0.00085 0.00062
C1 -0.00016 -0.00083 -0.00012
C2 -0.00046 -0.00047 -0.00022
C3 -0.00149 0.00192 0.00074
C4 0.00010 -0.00005 -0.00112
C5 -0.00092 0.00014 0.00130
C6 -0.00040 -0.00032 0.00151
C7 0.00097 -0.00021 -0.00012
C8 0.00056 -0.00160 -0.00095
C9 0.00064 0.00077 0.00066
C10 0.00079 -0.00001 -0.00004
C11 0.00157 -0.00052 -0.00040
C12 0.00042 0.00106 -0.00080
Na1 0.00030 0.00017 0.00055
Na2 0.00033 0.00001 -0.00047
Na3 -0.00002 -0.00078 0.00103
Na4 -0.00050 -0.00128 0.00055
Na5 0.00020 -0.00008 -0.00055
Na6 0.00052 0.00013 -0.00060
Na7 -0.00030 -0.00005 -0.00015
Na8 -0.00054 0.00047 -0.00059
Na9 0.00009 -0.00034 0.00002
Cu1 -0.00216 0.00050 -0.00001
Cu2 0.03124 -0.01089 -0.00463
Cu3 0.01300 0.01405 -0.01188
Cu4 -0.00079 -0.00085 -0.00041
Cu5 0.00127 0.00127 0.00017
Cu6 0.00971 0.01108 0.01015
Cu7 -0.00076 -0.00148 -0.00090
Cu8 -0.00097 0.00013 -0.00002
Cu9 -0.00026 -0.00032 0.00011
Cu10 0.00031 0.00020 -0.00041
Cu11 0.00080 -0.00012 -0.00016
Cu12 -0.12141 -0.01399 -0.00698
Ga1 0.00039 0.00010 -0.00072
Ga2 -0.00040 -0.00475 0.00217
Ga3 0.00042 -0.00086 -0.00029
Ga4 0.00032 -0.00192 0.00006
Ga5 0.00105 0.00064 -0.00065
Ga6 -0.00014 0.00065 -0.00070
Ga7 0.00041 0.00080 0.00069
Ga8 -0.00051 0.00205 -0.00158
Ga9 0.03043 -0.01284 0.01093
In1 0.00021 -0.00022 0.00043
In2 0.00061 -0.00033 0.00070
In3 0.01663 0.00604 -0.01610
In4 0.00008 0.00000 -0.00127
In5 0.00154 -0.00069 -0.00011
In6 -0.00036 -0.00058 -0.00031
In7 0.00021 0.00059 0.00047
In8 -0.00039 -0.00028 -0.00059
In9 0.01800 0.01220 0.01971

Cu12 moved by -0.01500 0.00000 0.00003; energy -182412.425281
Li1 0.00104 -0.00015 -0.00063
Li2 0.00108 -0.00009 0.00141
Li3 0.00025 -0.00045 0.00058
Li4 0.00095 -0.00051 -0.00122
Li5 -0.00092 -0.00024 -0.00094
Li6 -0.00006 0.00027 -0.00037
Li7 -0.00171 0.00220 0.00091
Li8 0.00034 -0.00040 0.00030
Li9 -0.00066 -0.00052 0.00070
C1 -0.00014 -0.00084 0.00003
C2 -0.00050 -0.00046 -0.00011
C3 -0.00157 0.00164 0.00089
C4 0.00008 -0.00039 -0.00108
C5 -0.00091 0.00013 0.00142
C6 -0.00038 -0.00035 0.00159
C7 0.00057 -0.00040 -0.00086
C8 0.00038 -0.00137 -0.00066
C9 0.00068 0.00077 0.00076
C10 0.00073 0.00001 0.00008
C11 0.00112 -0.00028 -0.00011
C12 0.00061 0.00105 -0.00078
Na1 0.00024 0.00028 0.00040
Na2 0.00032 0.00001 -0.00059
Na3 0.00057 0.00010 0.00044
Na4 -0.00093 -0.00117 0.00089
Na5 0.00020 -0.00012 -0.00065
Na6 0.00061 0.00014 -0.00078
Na7 -0.00031 -0.00009 -0.00029
Na8 -0.00052 0.00045 -0.00059
Na9 0.00017 -0.00033 -0.00008
Cu1 0.00149 -0.00091 0.00002
Cu2 -0.02971 0.01021 0.00376
Cu3 -0.01166 -0.01357 0.01104
Cu4 -0.00002 0.00098 0.00045
Cu5 0.00047 -0.00012 0.00011
Cu6 -0.01073 -0.01307 -0.01006
Cu7 0.00294 0.00026 0.00111
Cu8 0.00002 0.00084 -0.00081
Cu9 0.00015 0.00008 -0.00002
Cu10 -0.00070 -0.00020 -0.00061
Cu11 -0.00023 0.00001 0.00061
Cu12 0.12058 0.01481 0.00892
Ga1 -0.00092 -0.00007 -0.00021
Ga2 0.00342 0.00295 -0.00396
Ga3 -0.00009 -0.00081 0.00012
Ga4 -0.00104 0.00080 0.00206
Ga5 -0.00019 -0.00054 0.00018
Ga6 -0.00008 0.00086 -0.00039
Ga7 -0.00015 0.00075 0.00037
Ga8 -0.00069 0.00170 -0.00150
Ga9 -0.03307 0.01406 -0.01220
In1 -0.00062 -0.00036 0.00002
In2 -0.00135 0.00015 0.00128
In3 -0.01995 -0.00731 0.01848
In4 0.00039 -0.00029 -0.00138
In5 -0.00031 0.00111 -0.00002
In6 0.00064 0.00000 0.00057
In7 -0.00021 -0.00046 0.00011
In8 -0.00109 -0.00016 -0.00035
In9 -0.01860 -0.01062 -0.01837

Cu12 moved by -0.00302 0.01469 0.00002; energy -182412.425601
Li1 0.00106 -0.00017 -0.00060
Li2 0.00153 0.00039 0.00199
Li3 -0.00028 -0.00071 -0.00004
Li4 0.00098 -0.00055 -0.00121
Li5 -0.00094 -0.00025 -0.00088
Li6 -0.00004 0.00030 -0.00033
Li7 -0.00173 0.00181 0.00077
Li8 0.00032 -0.00033 0.00033
Li9 -0.00059 0.00034 0.00069
C1 -0.00015 -0.00085 0.00001
C2 -0.00049 -0.00047 -0.00014
C3 -0.00140 0.00184 0.00073
C4 0.00006 -0.00017 -0.00108
C5 -0.00092 0.00017 0.00137
C6 -0.00038 -0.00033 0.00160
C7 0.00081 -0.00032 -0.00054
C8 0.00047 -0.00148 -0.00072
C9 0.00065 0.00079 0.00075
C10 0.00079 0.00000 0.00004
C11 0.00131 -0.00049 -0.00023
C12 0.00061 0.00110 -0.00065
Na1 0.00026 0.00022 0.00051
Na2 0.00033 0.00002 -0.00055
Na3 0.00007 -0.00037 0.00063
Na4 -0.00052 -0.00101 0.00047
Na5 0.00019 -0.00009 -0.00065
Na6 0.00057 0.00007 -0.00073
Na7 -0.00030 -0.00006 -0.00025
Na8 -0.00056 0.00045 -0.00065
Na9 0.00013 -0.00032 0.00006
Cu1 0.00066 -0.00239 0.00038
Cu2 -0.01786 0.00398 0.00238
Cu3 0.01212 0.00598 -0.00651
Cu4 -0.00076 0.00022 -0.00042
Cu5 0.00051 0.00181 0.00053
Cu6 0.00966 0.00375 0.00615
Cu7 -0.00083 0.02438 0.00529
Cu8 -0.00129 0.00044 0.00002
Cu9 0.00095 -0.00005 -0.00025
Cu10 -0.00055 -0.00047 -0.00029
Cu11 0.00006 -0.00026 0.00040
Cu12 0.00973 -0.08074 0.00410
Ga1 -0.00036 0.00062 -0.00029
Ga2 -0.00339 0.02516 -0.01417
Ga3 0.00014 -0.00055 -0.00004
Ga4 -0.00109 0.00459 0.00681
Ga5 0.00045 0.00179 -0.00109
Ga6 -0.00033 0.00138 -0.00052
Ga7 0.00000 0.00080 0.00053
Ga8 0.00055 0.00062 -0.00057
Ga9 -0.02133 0.00704 -0.00747
In1 -0.00024 0.00016 0.00025
In2 -0.00035 0.00071 0.00128
In3 0.00428 -0.00091 -0.00249
In4 0.00055 -0.00011 -0.00103
In5 0.00064 0.00112 -0.00038
In6 -0.00013 -0.00105 0.00047
In7 0.00065 0.00019 0.00042
In8 -0.00111 0.00034 -0.00056
In9 0.00684 0.00192 0.00636

Cu12 moved by 0.00302 -0.01469 -0.00002; energy -182412.425527
Li1 0.00104 -0.00018 -0.00055
Li2 0.00107 -0.00043 0.00099
Li3 -0.00094 0.00043 0.00174
Li4 0.00093 -0.00049 -0.00117
Li5 -0.00092 -0.00026 -0.00085
Li6 -0.00008 0.00026 -0.00027
Li7 -0.00113 0.00204 0.00098
Li8 0.00034 -0.00037 0.00039
Li9 -0.00048 -0.00001 0.00062
C1 -0.00015 -0.00083 -0.00010
C2 -0.00047 -0.00046 -0.00019
C3 -0.00166 0.00172 0.00089
C4 0.00011 -0.00027 -0.00112
C5 -0.00090 0.00009 0.00134
C6 -0.00041 -0.00035 0.00150
C7 0.00073 -0.00029 -0.00044
C8 0.00048 -0.00149 -0.00089
C9 0.00068 0.00075 0.00067
C10 0.00073 0.00001 0.00000
C11 0.00139 -0.00031 -0.00028
C12 0.00042 0.00101 -0.00093
Na1 0.00028 0.00023 0.00044
Na2 0.00032 0.00000 -0.00050
Na3 0.00048 -0.00032 0.00083
Na4 -0.00091 -0.00145 0.00097
Na5 0.00020 -0.00011 -0.00055
Na6 0.00056 0.00020 -0.00066
Na7 -0.00031 -0.00008 -0.00019
Na8 -0.00049 0.00047 -0.00053
Na9 0.00012 -0.00035 -0.00012
Cu1 -0.00135 0.00201 -0.00034
Cu2 0.01816 -0.00378 -0.00301
Cu3 -0.01113 -0.00620 0.00613
Cu4 -0.00005 -0.00007 0.00046
Cu5 0.00123 -0.00067 -0.00026
Cu6 -0.01055 -0.00522 -0.00574
Cu7 0.00295 -0.02347 -0.00469
Cu8 0.00032 0.00054 -0.00087
Cu9 -0.00108 -0.00015 0.00030
Cu10 0.00016 0.00047 -0.00075
Cu11 0.00056 0.00015 0.00005
Cu12 -0.01088 0.08196 -0.00294
Ga1 -0.00017 -0.00057 -0.00061
Ga2 0.00679 -0.02894 0.01330
Ga3 0.00019 -0.00113 -0.00014
Ga4 0.00051 -0.00604 -0.00496
Ga5 0.00041 -0.00166 0.00059
Ga6 0.00011 0.00015 -0.00058
Ga7 0.00027 0.00074 0.00054
Ga8 -0.00178 0.00321 -0.00251
Ga9 0.01981 -0.00673 0.00682
In1 -0.00018 -0.00076 0.00020
In2 -0.00043 -0.00088 0.00070
In3 -0.00680 0.00014 0.00392
In4 -0.00006 -0.00018 -0.00161
In5 0.00060 -0.00070 0.00026
In6 0.00042 0.00046 -0.00020
In7 -0.00066 -0.00005 0.00015
In8 -0.00037 -0.00079 -0.00038
In9 -0.00803 -0.00104 -0.00587

Cu12 moved by -0.00187 -0.00097 0.01485; energy -182412.425700
Li1 0.00101 -0.00015 -0.00069
Li2 0.00157 0.00021 0.00193
Li3 -0.00072 -0.00086 0.00017
Li4 0.00095 -0.00051 -0.00131
Li5 -0.00089 -0.00025 -0.00101
Li6 -0.00004 0.00026 -0.00044
Li7 -0.00147 0.00196 -0.00035
Li8 0.00030 -0.00040 0.00027
Li9 -0.00027 -0.00009 0.00090
C1 -0.00010 -0.00082 0.00005
C2 -0.00049 -0.00044 -0.00006
C3 -0.00148 0.00179 0.00079
C4 0.00008 -0.00040 -0.00093
C5 -0.00089 0.00010 0.00155
C6 -0.00040 -0.00040 0.00162
C7 0.00068 -0.00080 -0.00119
C8 0.00079 -0.00132 -0.00064
C9 0.00062 0.00080 0.00094
C10 0.00076 0.00008 0.00012
C11 0.00136 0.00041 -0.00064
C12 0.00005 0.00068 -0.00117
Na1 0.00023 0.00017 0.00041
Na2 0.00029 -0.00002 -0.00068
Na3 0.00079 -0.00005 0.00071
Na4 -0.00105 -0.00154 0.00122
Na5 0.00022 -0.00012 -0.00059
Na6 0.00058 0.00022 -0.00081
Na7 -0.00030 0.00001 -0.00039
Na8 -0.00050 0.00046 -0.00068
Na9 0.00015 -0.00043 -0.00010
Cu1 -0.00091 0.00018 0.02383
Cu2 -0.00735 0.00287 -0.00194
Cu3 -0.01294 -0.00975 0.00684
Cu4 -0.00065 -0.00009 0.00007
Cu5 0.00078 0.00069 0.00027
Cu6 0.00658 0.00492 0.00276
Cu7 -0.00026 0.00095 -0.00096
Cu8 0.00015 0.00082 -0.00045
Cu9 -0.00059 -0.00026 -0.00023
Cu10 -0.00010 -0.00030 -0.00063
Cu11 0.00016 -0.00023 0.00086
Cu12 0.00778 0.01004 -0.06368
Ga1 0.00027 0.00013 -0.00028
Ga2 0.00497 -0.01262 0.00230
Ga3 -0.00001 -0.00136 0.00130
Ga4 -0.00083 0.00213 0.00268
Ga5 -0.00013 -0.00035 0.00051
Ga6 -0.00027 0.00104 -0.00009
Ga7 -0.00011 0.00121 0.00079
Ga8 -0.00200 0.00420 -0.00152
Ga9 0.01050 -0.00383 0.00210
In1 -0.00033 -0.00054 0.00132
In2 -0.00021 -0.00068 0.00143
In3 -0.01945 -0.00513 0.01516
In4 0.00034 -0.00038 -0.00172
In5 0.00023 0.00076 -0.00047
In6 0.00014 0.00046 0.00069
In7 -0.00011 -0.00005 0.00028
In8 -0.00067 -0.00016 -0.00001
In9 0.01321 0.00680 0.00982

Cu12 moved by 0.00187 0.00097 -0.01485; energy -182412.425664
Li1 0.00109 -0.00019 -0.00046
Li2 0.00103 -0.00025 0.00104
Li3 -0.00050 0.00055 0.00153
Li4 0.00097 -0.00053 -0.00108
Li5 -0.00097 -0.00026 -0.00073
Li6 -0.00008 0.00031 -0.00017
Li7 -0.00139 0.00190 0.00206
Li8 0.00037 -0.00030 0.00045
Li9 -0.00081 0.00042 0.00043
C1 -0.00021 -0.00086 -0.00014
C2 -0.00048 -0.00048 -0.00027
C3 -0.00158 0.00177 0.00084
C4 0.00009 -0.00005 -0.00127
C5 -0.00093 0.00017 0.00117
C6 -0.00039 -0.00027 0.00149
C7 0.00085 0.00020 0.00022
C8 0.00015 -0.00164 -0.00096
C9 0.00071 0.00075 0.00048
C10 0.00077 -0.00007 -0.00007
C11 0.00134 -0.00121 0.00013
C12 0.00097 0.00143 -0.00041
Na1 0.00031 0.00028 0.00055
Na2 0.00036 0.00003 -0.00038
Na3 -0.00025 -0.00063 0.00076
Na4 -0.00037 -0.00092 0.00023
Na5 0.00018 -0.00007 -0.00062
Na6 0.00056 0.00005 -0.00057
Na7 -0.00031 -0.00015 -0.00005
Na8 -0.00056 0.00045 -0.00049
Na9 0.00010 -0.00024 0.00004
Cu1 0.00025 -0.00062 -0.02586
Cu2 0.00691 -0.00263 0.00151
Cu3 0.01420 0.00993 -0.00723
Cu4 -0.00015 0.00023 -0.00002
Cu5 0.00096 0.00046 0.00002
Cu6 -0.00731 -0.00643 -0.00213
Cu7 0.00241 -0.00217 0.00114
Cu8 -0.00111 0.00017 -0.00038
Cu9 0.00046 0.00004 0.00030
Cu10 -0.00028 0.00030 -0.00039
Cu11 0.00043 0.00012 -0.00042
Cu12 -0.00834 -0.00866 0.06644
Ga1 -0.00079 -0.00012 -0.00066
Ga2 -0.00182 0.01055 -0.00409
Ga3 0.00035 -0.00029 -0.00148
Ga4 0.00021 -0.00343 -0.00064
Ga5 0.00101 0.00048 -0.00099
Ga6 0.00004 0.00048 -0.00101
Ga7 0.00038 0.00034 0.00027
Ga8 0.00079 -0.00045 -0.00155
Ga9 -0.01138 0.00414 -0.00235
In1 -0.00011 -0.00004 -0.00088
In2 -0.00054 0.00053 0.00055
In3 0.01597 0.00395 -0.01311
In4 0.00014 0.00009 -0.00091
In5 0.00099 -0.00037 0.00034
In6 0.00015 -0.00104 -0.00044
In7 0.00010 0.00019 0.00031
In8 -0.00081 -0.00029 -0.00091
In9 -0.01411 -0.00563 -0.00920

Ga1 moved by 0.01500 0.00000 -0.00003; energy -182412.425717
Li1 0.00104 -0.00020 -0.00061
Li2 0.00125 -0.00001 0.00150
Li3 -0.00055 0.00005 0.00091
Li4 0.00093 -0.00053 -0.00119
Li5 -0.00093 -0.00028 -0.00091
Li6 -0.00009 0.00032 -0.00033
Li7 -0.00121 0.00193 0.00077
Li8 0.00036 -0.00032 0.00034
Li9 -0.00068 0.00026 0.00056
C1 -0.00013 -0.00082 -0.00003
C2 -0.00046 -0.00046 -0.00005
C3 -0.00148 0.00185 0.00072
C4 0.00009 -0.00013 -0.00106
C5 -0.00079 0.00017 0.00127
C6 -0.00045 -0.00022 0.00183
C7 0.00052 -0.00052 -0.00059
C8 0.00059 -0.00141 -0.00080
C9 0.00070 0.00064 0.00055
C10 0.00074 -0.00005 0.00000
C11 0.00151 -0.00042 -0.00031
C12 0.00041 0.00102 -0.00070
Na1 0.00049 -0.00080 0.00229
Na2 0.00031 0.00000 -0.00058
Na3 0.00023 -0.00046 0.00067
Na4 -0.00069 -0.00130 0.00072
Na5 0.00028 0.00016 -0.00084
Na6 0.00051 -0.00075 -0.00236
Na7 -0.00011 -0.00011 -0.00015
Na8 -0.00050 0.00044 -0.00063
Na9 0.00011 -0.00057 -0.00001
Cu1 0.00210 -0.00495 -0.00392
Cu2 0.00040 0.00031 0.00088
Cu3 0.00030 -0.00010 0.00069
Cu4 0.00168 -0.00266 0.00220
Cu5 0.00152 0.00036 -0.00128
Cu6 0.00120 -0.00009 -0.00081
Cu7 0.00115 -0.00053 0.00014
Cu8 -0.00139 -0.00093 -0.00027
Cu9 0.00025 0.00034 0.00018
Cu10 -0.00038 0.00050 -0.00137
Cu11 0.01119 0.01453 0.01670
Cu12 0.00032 0.00055 0.00133
Ga1 -0.06555 -0.03870 -0.00773
Ga2 0.00167 -0.00115 -0.00052
Ga3 -0.00021 -0.00031 0.00038
Ga4 -0.00285 0.00106 -0.00484
Ga5 0.00085 0.00070 0.00013
Ga6 0.02088 -0.00293 -0.00571
Ga7 0.01485 0.01583 0.01938
Ga8 -0.00033 0.00168 -0.00114
Ga9 -0.00011 0.00016 -0.00056
In1 -0.00052 -0.00121 0.00151
In2 -0.00049 0.00036 0.00043
In3 -0.00080 -0.00094 -0.00006
In4 0.01314 0.01741 -0.01527
In5 0.00042 0.00071 -0.00076
In6 -0.00255 0.00179 -0.00078
In7 0.00268 0.00004 0.00012
In8 -0.00007 0.00002 -0.00033
In9 -0.00132 0.00065 0.00035

Ga1 moved by -0.01500 0.00000 0.00003; energy -182412.425651
Li1 0.00106 -0.00015 -0.00054
Li2 0.00135 -0.00003 0.00147
Li3 -0.00068 -0.00035 0.00080
Li4 0.00098 -0.00051 -0.00119
Li5 -0.00094 -0.00023 -0.00082
Li6 -0.00003 0.00024 -0.00028
Li7 -0.00164 0.00192 0.00098
Li8 0.00031 -0.00038 0.00038
Li9 -0.00039 0.00007 0.00075
C1 -0.00017 -0.00086 -0.00006
C2 -0.00050 -0.00046 -0.00028
C3 -0.00158 0.00170 0.00091
C4 0.00009 -0.00031 -0.00113
C5 -0.00103 0.00010 0.00145
C6 -0.00034 -0.00045 0.00127
C7 0.00102 -0.00008 -0.00040
C8 0.00036 -0.00155 -0.00081
C9 0.00063 0.00090 0.00087
C10 0.00079 0.00006 0.00005
C11 0.00119 -0.00038 -0.00020
C12 0.00062 0.00108 -0.00088
Na1 0.00006 0.00127 -0.00136
Na2 0.00034 0.00001 -0.00047
Na3 0.00033 -0.00022 0.00079
Na4 -0.00074 -0.00115 0.00072
Na5 0.00011 -0.00036 -0.00036
Na6 0.00062 0.00102 0.00097
Na7 -0.00050 -0.00003 -0.00029
Na8 -0.00055 0.00047 -0.00054
Na9 0.00015 -0.00011 -0.00005
Cu1 -0.00272 0.00467 0.00392
Cu2 -0.00077 -0.00009 -0.00143
Cu3 0.00041 -0.00015 -0.00093
Cu4 -0.00231 0.00268 -0.00191
Cu5 0.00025 0.00079 0.00158
Cu6 -0.00180 -0.00132 0.00142
Cu7 0.00099 -0.00058 0.00006
Cu8 0.00042 0.00190 -0.00057
Cu9 -0.00036 -0.00061 -0.00009
Cu10 0.00002 -0.00048 0.00033
Cu11 -0.01026 -0.01400 -0.01556
Cu12 -0.00099 0.00047 0.00009
Ga1 0.06574 0.03803 0.00680
Ga2 0.00137 -0.00066 -0.00125
Ga3 0.00052 -0.00138 -0.00057
Ga4 0.00221 -0.00216 0.00690
Ga5 0.00002 -0.00059 -0.00059
Ga6 -0.02219 0.00452 0.00487
Ga7 -0.01498 -0.01489 -0.01903
Ga8 -0.00085 0.00211 -0.00197
Ga9 -0.00068 0.00013 0.00024
In1 0.00011 0.00065 -0.00104
In2 -0.00026 -0.00051 0.00157
In3 -0.00179 0.00006 0.00158
In4 -0.01250 -0.01717 0.01222
In5 0.00077 -0.00030 0.00062
In6 0.00286 -0.00226 0.00100
In7 -0.00275 0.00005 0.00044
In8 -0.00142 -0.00047 -0.00060
In9 0.00006 0.00034 0.00014

Ga1 moved by -0.00302 0.01469 0.00002; energy -182412.425650
Li1 0.00106 -0.00018 -0.00057
Li2 0.00156 0.00013 0.00144
Li3 -0.00064 -0.00036 0.00085
Li4 0.00095 -0.00052 -0.00117
Li5 -0.00095 -0.00026 -0.00084
Li6 -0.00007 0.00028 -0.00032
Li7 -0.00150 0.00184 0.00089
Li8 0.00034 -0.00036 0.00034
Li9 -0.00052 0.00010 0.00051
C1 -0.00005 -0.00072 -0.00014
C2 -0.00038 -0.00041 0.00003
C3 -0.00158 0.00172 0.00080
C4 0.00006 -0.00024 -0.00114
C5 -0.00090 0.00010 0.00129
C6 -0.00050 -0.00026 0.00141
C7 0.00085 -0.00028 -0.00061
C8 0.00046 -0.00141 -0.00082
C9 0.00067 0.00074 0.00074
C10 0.00077 0.00000 0.00001
C11 0.00134 -0.00032 -0.00025
C12 0.00052 0.00097 -0.00074
Na1 -0.00100 0.00061 -0.00144
Na2 0.00034 0.00007 -0.00054
Na3 0.00043 -0.00025 0.00073
Na4 -0.00089 -0.00113 0.00069
Na5 0.00047 -0.00008 -0.00066
Na6 -0.00027 0.00046 0.00121
Na7 -0.00033 0.00006 -0.00009
Na8 -0.00050 0.00044 -0.00050
Na9 0.00013 -0.00035 0.00002
Cu1 -0.00676 0.00786 0.00811
Cu2 0.00008 -0.00001 0.00023
Cu3 0.00034 0.00037 0.00016
Cu4 -0.00342 0.00164 -0.00028
Cu5 0.00109 0.00149 -0.00078
Cu6 -0.00020 -0.00114 0.00074
Cu7 0.00138 -0.00070 0.00015
Cu8 -0.00100 -0.00007 -0.00016
Cu9 0.00024 0.00015 0.00063
Cu10 0.00021 0.00063 -0.00180
Cu11 0.01220 0.00622 0.01135
Cu12 -0.00039 0.00111 0.00077
Ga1 -0.02470 -0.06430 -0.00850
Ga2 0.00121 -0.00100 -0.00029
Ga3 -0.00124 0.00354 0.00045
Ga4 0.00247 -0.00428 -0.00237
Ga5 -0.00013 0.00135 -0.00059
Ga6 -0.00562 -0.00071 -0.00015
Ga7 0.01149 0.00590 0.01024
Ga8 -0.00044 0.00241 -0.00237
Ga9 -0.00040 0.00005 0.00015
In1 -0.00045 0.00174 0.00055
In2 -0.00037 0.00017 0.00154
In3 -0.00123 -0.00049 0.00125
In4 0.01380 0.01178 -0.01506
In5 0.00070 0.00032 -0.00026
In6 0.00206 0.02259 -0.00495
In7 0.00023 0.00273 0.00060
In8 -0.00038 -0.00033 -0.00071
In9 -0.00062 0.00058 0.00021

Ga1 moved by 0.00302 -0.01469 -0.00002; energy -182412.425825
Li1 0.00104 -0.00017 -0.00057
Li2 0.00104 -0.00017 0.00153
Li3 -0.00060 0.00007 0.00086
Li4 0.00096 -0.00052 -0.00122
Li5 -0.00092 -0.00025 -0.00088
Li6 -0.00004 0.00028 -0.00029
Li7 -0.00136 0.00201 0.00086
Li8 0.00033 -0.00034 0.00038
Li9 -0.00055 0.00023 0.00081
C1 -0.00026 -0.00096 0.00005
C2 -0.00058 -0.00052 -0.00036
C3 -0.00148 0.00183 0.00082
C4 0.00011 -0.00021 -0.00106
C5 -0.00092 0.00017 0.00142
C6 -0.00028 -0.00041 0.00169
C7 0.00069 -0.00033 -0.00038
C8 0.00049 -0.00156 -0.00079
C9 0.00065 0.00080 0.00067
C10 0.00076 0.00001 0.00003
C11 0.00135 -0.00049 -0.00027
C12 0.00051 0.00114 -0.00084
Na1 0.00152 -0.00015 0.00235
Na2 0.00031 -0.00005 -0.00051
Na3 0.00012 -0.00043 0.00074
Na4 -0.00053 -0.00132 0.00075
Na5 -0.00007 -0.00012 -0.00055
Na6 0.00142 -0.00018 -0.00265
Na7 -0.00028 -0.00020 -0.00035
Na8 -0.00055 0.00048 -0.00067
Na9 0.00013 -0.00033 -0.00010
Cu1 0.00572 -0.00783 -0.00764
Cu2 -0.00045 0.00024 -0.00078
Cu3 0.00039 -0.00061 -0.00040
Cu4 0.00276 -0.00154 0.00051
Cu5 0.00064 -0.00035 0.00107
Cu6 -0.00040 -0.00028 -0.00017
Cu7 0.00076 -0.00042 0.00005
Cu8 0.00006 0.00103 -0.00068
Cu9 -0.00036 -0.00033 -0.00053
Cu10 -0.00060 -0.00062 0.00081
Cu11 -0.01130 -0.00636 -0.01061
Cu12 -0.00029 -0.00010 0.00067
Ga1 0.02399 0.06490 0.00705
Ga2 0.00184 -0.00082 -0.00148
Ga3 0.00156 -0.00515 -0.00064
Ga4 -0.00317 0.00328 0.00434
Ga5 0.00102 -0.00127 0.00014
Ga6 0.00544 0.00216 -0.00099
Ga7 -0.01143 -0.00424 -0.00933
Ga8 -0.00076 0.00136 -0.00069
Ga9 -0.00041 0.00022 -0.00047
In1 0.00003 -0.00228 -0.00011
In2 -0.00037 -0.00030 0.00046
In3 -0.00136 -0.00041 0.00027
In4 -0.01294 -0.01196 0.01205
In5 0.00051 0.00009 0.00012
In6 -0.00195 -0.02437 0.00552
In7 -0.00023 -0.00260 -0.00004
In8 -0.00109 -0.00014 -0.00025
In9 -0.00062 0.00040 0.00027

Ga1 moved by -0.00187 -0.00097 0.01485; energy -182412.425504
Li1 0.00103 -0.00017 -0.00061
Li2 0.00098 0.00016 0.00153
Li3 -0.00061 0.00014 0.00081
Li4 0.00104 -0.00044 -0.00137
Li5 -0.00090 -0.00026 -0.00095
Li6 0.00006 0.00018 -0.00040
Li7 -0.00160 0.00186 0.00079
Li8 0.00025 -0.00042 0.00028
Li9 -0.00030 0.00008 0.00069
C1 -0.00023 -0.00071 0.00010
C2 -0.00078 -0.00030 -0.00046
C3 -0.00145 0.00171 0.00094
C4 0.00011 -0.00024 -0.00093
C5 -0.00068 0.00009 0.00137
C6 -0.00027 -0.00071 0.00157
C7 0.00093 -0.00029 -0.00043
C8 0.00035 -0.00155 -0.00067
C9 0.00055 0.00084 0.00113
C10 0.00090 0.00009 0.00019
C11 0.00134 -0.00024 -0.00034
C12 0.00049 0.00103 -0.00082
Na1 0.00213 -0.00123 0.00270
Na2 0.00035 -0.00007 -0.00068
Na3 0.00015 -0.00047 0.00065
Na4 -0.00053 -0.00135 0.00058
Na5 -0.00022 -0.00056 -0.00045
Na6 -0.00140 0.00191 0.00207
Na7 0.00006 0.00032 -0.00044
Na8 -0.00063 0.00058 -0.00085
Na9 0.00029 -0.00033 0.00014
Cu1 -0.00699 0.00956 0.00851
Cu2 -0.00047 0.00027 0.00174
Cu3 0.00079 0.00032 0.00011
Cu4 0.00411 -0.00265 0.00444
Cu5 0.00027 0.00028 0.00088
Cu6 -0.00154 -0.00069 0.00255
Cu7 0.00120 -0.00071 0.00024
Cu8 -0.00081 0.00075 -0.00037
Cu9 -0.00031 0.00024 -0.00018
Cu10 -0.00044 -0.00135 0.00109
Cu11 0.01585 0.01275 0.00801
Cu12 -0.00068 0.00057 0.00079
Ga1 0.00307 0.00002 -0.08671
Ga2 0.00166 -0.00038 -0.00277
Ga3 0.00055 -0.00055 -0.00012
Ga4 -0.00883 -0.00719 0.03512
Ga5 0.00036 -0.00085 -0.00057
Ga6 -0.00544 0.00099 -0.00348
Ga7 0.01466 0.01222 0.01420
Ga8 -0.00094 0.00106 -0.00019
Ga9 -0.00013 -0.00013 0.00023
In1 0.00008 -0.00048 0.00030
In2 -0.00081 0.00016 0.00123
In3 -0.00141 -0.00019 0.00111
In4 -0.01457 -0.01752 0.00986
In5 0.00105 0.00002 0.00008
In6 -0.00029 -0.00699 -0.00223
In7 -0.00031 0.00013 0.00021
In8 -0.00070 -0.00004 -0.00010
In9 -0.00037 0.00069 -0.00013

Ga1 moved by 0.00187 0.00097 -0.01485; energy -182412.425576
Li1 0.00107 -0.00018 -0.00053
Li2 0.00163 -0.00020 0.00143
Li3 -0.00063 -0.00043 0.00089
Li4 0.00087 -0.00060 -0.00102
Li5 -0.00096 -0.00025 -0.00078
Li6 -0.00018 0.00038 -0.00021
Li7 -0.00126 0.00199 0.00095
Li8 0.00042 -0.00028 0.00044
Li9 -0.00078 0.00026 0.00062
C1 -0.00008 -0.00097 -0.00019
C2 -0.00018 -0.00062 0.00013
C3 -0.00161 0.00185 0.00069
C4 0.00007 -0.00020 -0.00126
C5 -0.00114 0.00018 0.00135
C6 -0.00051 0.00004 0.00153
C7 0.00061 -0.00032 -0.00057
C8 0.00059 -0.00141 -0.00094
C9 0.00078 0.00070 0.00029
C10 0.00063 -0.00008 -0.00014
C11 0.00136 -0.00057 -0.00017
C12 0.00053 0.00107 -0.00076
Na1 -0.00166 0.00174 -0.00182
Na2 0.00030 0.00008 -0.00038
Na3 0.00039 -0.00021 0.00081
Na4 -0.00090 -0.00110 0.00085
Na5 0.00061 0.00035 -0.00076
Na6 0.00260 -0.00171 -0.00356
Na7 -0.00067 -0.00045 -0.00001
Na8 -0.00042 0.00034 -0.00033
Na9 -0.00004 -0.00034 -0.00020
Cu1 0.00603 -0.00949 -0.00831
Cu2 0.00011 -0.00003 -0.00226
Cu3 -0.00005 -0.00057 -0.00035
Cu4 -0.00465 0.00266 -0.00415
Cu5 0.00145 0.00085 -0.00058
Cu6 0.00090 -0.00073 -0.00194
Cu7 0.00094 -0.00040 -0.00004
Cu8 -0.00014 0.00021 -0.00047
Cu9 0.00020 -0.00049 0.00028
Cu10 0.00005 0.00134 -0.00210
Cu11 -0.01482 -0.01249 -0.00748
Cu12 0.00000 0.00045 0.00065
Ga1 -0.00361 -0.00058 0.08392
Ga2 0.00138 -0.00144 0.00098
Ga3 -0.00021 -0.00115 -0.00009
Ga4 0.00769 0.00576 -0.03109
Ga5 0.00053 0.00097 0.00009
Ga6 0.00517 0.00052 0.00225
Ga7 -0.01481 -0.01099 -0.01314
Ga8 -0.00025 0.00272 -0.00290
Ga9 -0.00067 0.00043 -0.00056
In1 -0.00051 -0.00009 0.00015
In2 0.00008 -0.00031 0.00076
In3 -0.00116 -0.00071 0.00038
In4 0.01554 0.01781 -0.01266
In5 0.00013 0.00039 -0.00021
In6 0.00059 0.00641 0.00235
In7 0.00032 0.00003 0.00035
In8 -0.00079 -0.00042 -0.00083
In9 -0.00088 0.00029 0.00062

Ga2 moved by 0.01500 0.00000 -0.00003; energy -182412.425889
Li1 0.00105 -0.00015 -0.00066
Li2 0.00108 0.00006 0.00144
Li3 -0.00024 0.00040 0.00106
Li4 0.00093 -0.00049 -0.00123
Li5 -0.00094 -0.00023 -0.00094
Li6 -0.00008 0.00025 -0.00035
Li7 -0.00159 0.00126 0.00062
Li8 0.00036 -0.00041 0.00030
Li9 -0.00052 0.00001 0.00083
C1 -0.00014 -0.00082 0.00009
C2 -0.00052 -0.00046 -0.00010
C3 -0.00140 0.00155 0.00094
C4 0.00003 -0.00024 -0.00096
C5 -0.00089 0.00012 0.00142
C6 -0.00043 -0.00033 0.00162
C7 0.00065 -0.00010 -0.00051
C8 0.00054 -0.00147 -0.00083
C9 0.00069 0.00073 0.00080
C10 0.00078 0.00003 0.00004
C11 0.00138 -0.00038 -0.00007
C12 0.00064 0.00101 -0.00038
Na1 0.00032 0.00019 0.00031
Na2 0.00035 0.00000 -0.00056
Na3 0.00163 -0.00068 0.00300
Na4 0.00003 0.00055 -0.00322
Na5 0.00018 -0.00006 -0.00076
Na6 0.00059 0.00007 -0.00081
Na7 -0.00031 -0.00005 -0.00026
Na8 -0.00051 0.00048 -0.00061
Na9 0.00006 -0.00031 -0.00016
Cu1 -0.00023 -0.00013 0.00040
Cu2 0.00557 0.00351 -0.00219
Cu3 0.00099 0.00046 -0.00018
Cu4 0.00069 0.00027 -0.00143
Cu5 0.00026 0.00111 -0.00086
Cu6 0.00099 0.00050 -0.00044
Cu7 0.00328 -0.00119 0.00082
Cu8 -0.00022 0.00044 -0.00018
Cu9 -0.00047 -0.00004 -0.00015
Cu10 -0.00077 -0.00012 -0.00031
Cu11 -0.00018 -0.00038 0.00005
Cu12 -0.00223 -0.00507 0.00352
Ga1 -0.00012 -0.00027 -0.00031
Ga2 -0.02866 0.02182 0.00652
Ga3 -0.00002 -0.00046 -0.00008
Ga4 -0.00666 -0.00139 -0.00500
Ga5 0.00086 -0.00037 -0.00085
Ga6 -0.00053 0.00067 -0.00035
Ga7 -0.00018 0.00092 0.00012
Ga8 0.00198 -0.01264 0.00572
Ga9 -0.00136 -0.00085 0.00010
In1 -0.00020 -0.00013 0.00049
In2 0.01205 -0.00192 -0.00058
In3 0.01180 -0.00832 -0.00402
In4 0.00000 -0.00006 -0.00122
In5 -0.00024 0.00191 0.00014
In6 0.00020 -0.00011 -0.00005
In7 0.00047 -0.00025 0.00027
In8 -0.00073 -0.00018 -0.00071
In9 -0.00006 0.00174 0.00069

Ga2 moved by -0.01500 0.00000 0.00003; energy -182412.426008
Li1 0.00105 -0.00020 -0.00049
Li2 0.00153 -0.00012 0.00154
Li3 -0.00099 -0.00067 0.00064
Li4 0.00098 -0.00055 -0.00116
Li5 -0.00092 -0.00028 -0.00079
Li6 -0.00004 0.00032 -0.00026
Li7 -0.00125 0.00259 0.00112
Li8 0.00031 -0.00030 0.00043
Li9 -0.00057 0.00033 0.00049
C1 -0.00017 -0.00085 -0.00018
C2 -0.00045 -0.00047 -0.00023
C3 -0.00166 0.00201 0.00069
C4 0.00015 -0.00020 -0.00124
C5 -0.00093 0.00015 0.00129
C6 -0.00036 -0.00035 0.00147
C7 0.00087 -0.00051 -0.00049
C8 0.00041 -0.00149 -0.00078
C9 0.00064 0.00080 0.00062
C10 0.00075 -0.00003 0.00000
C11 0.00132 -0.00043 -0.00044
C12 0.00039 0.00110 -0.00120
Na1 0.00022 0.00026 0.00065
Na2 0.00030 0.00001 -0.00049
Na3 -0.00108 -0.00002 -0.00148
Na4 -0.00141 -0.00302 0.00468
Na5 0.00022 -0.00014 -0.00044
Na6 0.00055 0.00021 -0.00057
Na7 -0.00030 -0.00009 -0.00017
Na8 -0.00055 0.00045 -0.00056
Na9 0.00019 -0.00036 0.00010
Cu1 -0.00043 -0.00027 -0.00051
Cu2 -0.00565 -0.00293 0.00138
Cu3 -0.00026 -0.00071 -0.00006
Cu4 -0.00149 -0.00013 0.00149
Cu5 0.00148 0.00005 0.00117
Cu6 -0.00163 -0.00188 0.00095
Cu7 -0.00114 0.00007 -0.00061
Cu8 -0.00075 0.00052 -0.00065
Cu9 0.00036 -0.00021 0.00026
Cu10 0.00041 0.00012 -0.00072
Cu11 0.00078 0.00026 0.00041
Cu12 0.00159 0.00603 -0.00212
Ga1 -0.00042 0.00032 -0.00060
Ga2 0.03183 -0.02418 -0.00847
Ga3 0.00034 -0.00120 -0.00011
Ga4 0.00580 0.00029 0.00744
Ga5 0.00001 0.00047 0.00034
Ga6 0.00032 0.00085 -0.00074
Ga7 0.00044 0.00062 0.00093
Ga8 -0.00332 0.01637 -0.00875
Ga9 0.00059 0.00115 -0.00045
In1 -0.00021 -0.00046 -0.00002
In2 -0.01248 0.00149 0.00244
In3 -0.01498 0.00803 0.00577
In4 0.00048 -0.00023 -0.00144
In5 0.00146 -0.00148 -0.00029
In6 0.00009 -0.00048 0.00031
In7 -0.00047 0.00038 0.00031
In8 -0.00074 -0.00026 -0.00022
In9 -0.00120 -0.00077 -0.00020

Ga2 moved by -0.00302 0.01469 0.00002; energy -182412.425551
Li1 0.00104 -0.00022 -0.00067
Li2 0.00228 0.00009 0.00154
Li3 -0.00149 0.00005 0.00125
Li4 0.00091 -0.00041 -0.00125
Li5 -0.00092 -0.00031 -0.00095
Li6 -0.00013 0.00023 -0.00030
Li7 -0.00105 0.00193 0.00169
Li8 0.00040 -0.00042 0.00039
Li9 -0.00057 -0.00004 0.00039
C1 -0.00014 -0.00082 -0.00001
C2 -0.00045 -0.00041 -0.00010
C3 -0.00189 0.00145 0.00096
C4 0.00013 -0.00017 -0.00100
C5 -0.00086 0.00005 0.00141
C6 -0.00039 -0.00035 0.00162
C7 0.00097 -0.00044 -0.00091
C8 0.00042 -0.00152 -0.00093
C9 0.00068 0.00074 0.00075
C10 0.00071 0.00004 0.00007
C11 0.00125 -0.00027 -0.00032
C12 0.00047 0.00153 -0.00040
Na1 0.00023 0.00027 0.00043
Na2 0.00031 0.00001 -0.00057
Na3 -0.00062 -0.00063 -0.00020
Na4 0.00061 -0.00131 -0.00197
Na5 0.00024 -0.00014 -0.00062
Na6 0.00053 0.00024 -0.00070
Na7 -0.00028 -0.00008 -0.00030
Na8 -0.00048 0.00060 -0.00058
Na9 0.00018 -0.00043 -0.00009
Cu1 -0.00030 0.00027 -0.00179
Cu2 0.00275 0.00278 -0.00309
Cu3 0.00054 0.00253 -0.00033
Cu4 -0.00083 0.00010 0.00066
Cu5 0.00195 -0.00002 -0.00005
Cu6 0.00041 -0.00116 0.00142
Cu7 0.00052 0.00117 -0.00147
Cu8 -0.00014 0.00091 -0.00105
Cu9 -0.00032 -0.00158 -0.00006
Cu10 0.00008 0.00119 0.00015
Cu11 0.00059 0.00004 0.00067
Cu12 -0.00391 0.02889 -0.01055
Ga1 -0.00053 -0.00005 -0.00002
Ga2 0.03013 -0.08050 0.03236
Ga3 0.00030 -0.00150 -0.00079
Ga4 0.00085 -0.00803 -0.00470
Ga5 -0.00101 0.00055 -0.00011
Ga6 0.00027 0.00046 -0.00136
Ga7 0.00069 0.00101 0.00052
Ga8 -0.01488 0.04117 -0.01850
Ga9 -0.00122 0.00264 -0.00072
In1 -0.00030 -0.00038 -0.00023
In2 -0.00610 -0.00123 0.00184
In3 -0.01510 0.00438 0.00700
In4 0.00081 0.00026 -0.00113
In5 0.00334 0.00371 -0.00057
In6 0.00034 -0.00020 0.00107
In7 -0.00065 0.00030 0.00039
In8 -0.00070 -0.00018 -0.00054
In9 0.00034 0.00316 0.00233

Ga2 moved by 0.00302 -0.01469 -0.00002; energy -182412.425545
Li1 0.00107 -0.00013 -0.00047
Li2 0.00033 -0.00016 0.00142
Li3 0.00027 -0.00035 0.00046
Li4 0.00101 -0.00063 -0.00114
Li5 -0.00095 -0.00020 -0.00078
Li6 0.00001 0.00033 -0.00030
Li7 -0.00180 0.00192 0.00007
Li8 0.00027 -0.00028 0.00033
Li9 -0.00051 0.00037 0.00092
C1 -0.00016 -0.00085 -0.00009
C2 -0.00051 -0.00052 -0.00024
C3 -0.00118 0.00211 0.00066
C4 0.00005 -0.00028 -0.00120
C5 -0.00096 0.00022 0.00130
C6 -0.00039 -0.00033 0.00148
C7 0.00057 -0.00017 -0.00009
C8 0.00052 -0.00144 -0.00069
C9 0.00064 0.00080 0.00066
C10 0.00082 -0.00003 -0.00003
C11 0.00145 -0.00054 -0.00018
C12 0.00056 0.00058 -0.00117
Na1 0.00031 0.00018 0.00054
Na2 0.00034 0.00000 -0.00048
Na3 0.00115 -0.00002 0.00164
Na4 -0.00203 -0.00109 0.00337
Na5 0.00016 -0.00006 -0.00058
Na6 0.00060 0.00003 -0.00068
Na7 -0.00033 -0.00006 -0.00013
Na8 -0.00057 0.00031 -0.00058
Na9 0.00008 -0.00024 0.00003
Cu1 -0.00037 -0.00067 0.00166
Cu2 -0.00302 -0.00252 0.00248
Cu3 0.00019 -0.00279 0.00008
Cu4 0.00003 0.00006 -0.00057
Cu5 -0.00022 0.00117 0.00030
Cu6 -0.00106 -0.00025 -0.00088
Cu7 0.00163 -0.00226 0.00170
Cu8 -0.00083 0.00005 0.00020
Cu9 0.00021 0.00132 0.00017
Cu10 -0.00039 -0.00142 -0.00139
Cu11 0.00004 -0.00015 -0.00022
Cu12 0.00292 -0.02590 0.01105
Ga1 0.00001 0.00011 -0.00092
Ga2 -0.02734 0.07905 -0.03432
Ga3 0.00002 -0.00017 0.00061
Ga4 -0.00162 0.00680 0.00722
Ga5 0.00189 -0.00045 -0.00041
Ga6 -0.00048 0.00106 0.00026
Ga7 -0.00045 0.00055 0.00055
Ga8 0.01457 -0.03970 0.01640
Ga9 0.00039 -0.00230 0.00033
In1 -0.00013 -0.00021 0.00070
In2 0.00547 0.00112 0.00013
In3 0.01201 -0.00511 -0.00531
In4 -0.00033 -0.00055 -0.00151
In5 -0.00220 -0.00333 0.00044
In6 -0.00004 -0.00040 -0.00083
In7 0.00065 -0.00017 0.00020
In8 -0.00078 -0.00027 -0.00039
In9 -0.00156 -0.00214 -0.00180

Ga2 moved by -0.00187 -0.00097 0.01485; energy -182412.425500
Li1 0.00110 -0.00011 -0.00057
Li2 0.00111 -0.00044 0.00171
Li3 -0.00072 -0.00028 0.00101
Li4 0.00096 -0.00061 -0.00117
Li5 -0.00098 -0.00017 -0.00088
Li6 -0.00009 0.00029 -0.00036
Li7 -0.00102 0.00186 0.00113
Li8 0.00036 -0.00035 0.00034
Li9 -0.00080 0.00032 0.00064
C1 -0.00017 -0.00095 -0.00005
C2 -0.00040 -0.00054 -0.00007
C3 -0.00147 0.00196 0.00044
C4 0.00010 -0.00011 -0.00109
C5 -0.00099 0.00023 0.00133
C6 -0.00034 -0.00034 0.00159
C7 0.00082 -0.00073 -0.00079
C8 0.00046 -0.00137 -0.00073
C9 0.00063 0.00087 0.00066
C10 0.00076 -0.00001 0.00003
C11 0.00163 -0.00029 0.00005
C12 0.00027 0.00089 -0.00041
Na1 0.00021 0.00037 0.00068
Na2 0.00029 0.00000 -0.00044
Na3 0.00234 -0.00064 0.00352
Na4 -0.00505 -0.00482 0.01114
Na5 0.00026 -0.00003 -0.00064
Na6 0.00058 0.00005 -0.00054
Na7 -0.00032 -0.00013 -0.00029
Na8 -0.00051 0.00032 -0.00060
Na9 0.00014 -0.00039 0.00002
Cu1 0.00011 -0.00090 0.00138
Cu2 -0.00665 -0.00496 0.00276
Cu3 0.00002 -0.00166 0.00035
Cu4 -0.00129 0.00061 0.00196
Cu5 0.00202 0.00126 -0.00009
Cu6 0.00054 -0.00112 0.00067
Cu7 0.00056 -0.00087 -0.00022
Cu8 -0.00035 0.00038 -0.00036
Cu9 0.00003 0.00100 0.00026
Cu10 -0.00107 0.00270 0.00128
Cu11 -0.00017 -0.00012 0.00027
Cu12 0.00316 -0.01362 0.00377
Ga1 0.00009 0.00074 -0.00228
Ga2 0.01079 0.03626 -0.08302
Ga3 0.00021 -0.00053 -0.00069
Ga4 -0.00687 -0.00547 0.05346
Ga5 0.00038 0.00012 -0.00063
Ga6 -0.00037 0.00067 -0.00024
Ga7 0.00032 0.00068 0.00162
Ga8 0.00776 -0.01358 0.00205
Ga9 0.00099 -0.00009 0.00045
In1 -0.00054 -0.00040 0.00029
In2 -0.00380 0.00116 -0.00094
In3 -0.00534 0.00201 0.00099
In4 0.00058 -0.00005 -0.00064
In5 0.00059 0.00162 -0.00014
In6 0.00023 -0.00003 0.00060
In7 -0.00043 -0.00026 0.00020
In8 -0.00029 -0.00029 -0.00022
In9 -0.00036 -0.00013 0.00145

Ga2 moved by 0.00187 0.00097 -0.01485; energy -182412.425557
Li1 0.00100 -0.00024 -0.00057
Li2 0.00150 0.00039 0.00126
Li3 -0.00051 -0.00002 0.00070
Li4 0.00095 -0.00043 -0.00122
Li5 -0.00088 -0.00034 -0.00085
Li6 -0.00003 0.00028 -0.00025
Li7 -0.00184 0.00199 0.00062
Li8 0.00030 -0.00035 0.00039
Li9 -0.00027 0.00002 0.00068
C1 -0.00013 -0.00073 -0.00004
C2 -0.00057 -0.00039 -0.00027
C3 -0.00160 0.00160 0.00119
C4 0.00007 -0.00033 -0.00110
C5 -0.00083 0.00004 0.00138
C6 -0.00045 -0.00033 0.00151
C7 0.00072 0.00012 -0.00020
C8 0.00048 -0.00159 -0.00088
C9 0.00070 0.00067 0.00075
C10 0.00077 0.00001 0.00001
C11 0.00107 -0.00051 -0.00055
C12 0.00075 0.00121 -0.00116
Na1 0.00033 0.00007 0.00027
Na2 0.00036 0.00001 -0.00061
Na3 -0.00172 -0.00005 -0.00199
Na4 0.00342 0.00220 -0.00926
Na5 0.00013 -0.00017 -0.00057
Na6 0.00055 0.00022 -0.00084
Na7 -0.00029 -0.00001 -0.00014
Na8 -0.00055 0.00060 -0.00057
Na9 0.00012 -0.00028 -0.00008
Cu1 -0.00078 0.00052 -0.00152
Cu2 0.00657 0.00544 -0.00342
Cu3 0.00072 0.00140 -0.00059
Cu4 0.00052 -0.00046 -0.00192
Cu5 -0.00030 -0.00015 0.00033
Cu6 -0.00120 -0.00026 -0.00010
Cu7 0.00158 -0.00023 0.00046
Cu8 -0.00060 0.00061 -0.00046
Cu9 -0.00014 -0.00125 -0.00016
Cu10 0.00070 -0.00281 -0.00232
Cu11 0.00080 0.00001 0.00016
Cu12 -0.00391 0.01496 -0.00231
Ga1 -0.00062 -0.00071 0.00139
Ga2 -0.00828 -0.03844 0.08398
Ga3 0.00011 -0.00114 0.00053
Ga4 0.00645 0.00465 -0.05430
Ga5 0.00051 -0.00001 0.00016
Ga6 0.00015 0.00085 -0.00086
Ga7 -0.00006 0.00087 -0.00058
Ga8 -0.00886 0.01718 -0.00527
Ga9 -0.00178 0.00038 -0.00079
In1 0.00012 -0.00019 0.00017
In2 0.00305 -0.00130 0.00299
In3 0.00279 -0.00292 0.00048
In4 -0.00011 -0.00024 -0.00203
In5 0.00063 -0.00118 0.00001
In6 0.00007 -0.00057 -0.00037
In7 0.00042 0.00040 0.00039
In8 -0.00119 -0.00015 -0.00070
In9 -0.00093 0.00108 -0.00095

Ga3 moved by 0.01500 0.00000 -0.00003; energy -182412.425813
Li1 0.00107 -0.00023 -0.00064
Li2 0.00128 -0.00010 0.00147
Li3 -0.00046 0.00004 0.00076
Li4 0.00099 -0.00047 -0.00128
Li5 -0.00095 -0.00030 -0.00094
Li6 -0.00003 0.00026 -0.00041
Li7 -0.00122 0.00208 0.00072
Li8 0.00031 -0.00035 0.00025
Li9 -0.00067 0.00030 0.00053
C1 -0.00012 -0.00080 -0.00005
C2 -0.00048 -0.00042 -0.00001
C3 -0.00141 0.00179 0.00083
C4 0.00008 -0.00013 -0.00100
C5 -0.00093 0.00014 0.00134
C6 -0.00040 -0.00025 0.00160
C7 0.00063 -0.00049 -0.00040
C8 0.00051 -0.00145 -0.00071
C9 0.00073 0.00071 0.00079
C10 0.00069 -0.00012 0.00036
C11 0.00160 -0.00038 -0.00032
C12 0.00031 0.00102 -0.00076
Na1 -0.00001 0.00023 0.00109
Na2 0.00031 0.00006 -0.00088
Na3 0.00018 -0.00047 0.00071
Na4 -0.00057 -0.00137 0.00071
Na5 0.00029 -0.00028 -0.00066
Na6 0.00071 0.00044 -0.00057
Na7 -0.00032 -0.00006 -0.00019
Na8 -0.00055 0.00050 -0.00071
Na9 -0.00001 -0.00023 -0.00008
Cu1 0.00843 0.01330 -0.00844
Cu2 0.00000 0.00018 -0.00021
Cu3 -0.00273 -0.00114 0.00128
Cu4 0.00028 -0.00025 -0.00030
Cu5 0.00181 0.00149 0.00100
Cu6 -0.00050 -0.00082 0.00041
Cu7 0.00151 -0.00055 -0.00068
Cu8 0.01054 0.00912 0.00576
Cu9 0.00902 -0.00326 -0.00676
Cu10 -0.00103 -0.00086 -0.00131
Cu11 0.00462 -0.01611 0.00642
Cu12 -0.00008 0.00054 0.00056
Ga1 -0.00062 -0.00147 -0.00022
Ga2 0.00134 -0.00080 -0.00086
Ga3 -0.05358 0.01105 -0.00401
Ga4 0.00020 -0.00011 0.00008
Ga5 -0.00063 -0.00039 0.00011
Ga6 0.00102 0.00160 -0.00060
Ga7 -0.00056 -0.00055 0.00090
Ga8 -0.00041 0.00170 -0.00125
Ga9 0.00206 0.00029 0.00146
In1 0.01569 0.00024 0.00187
In2 -0.00066 -0.00043 0.00101
In3 -0.00082 -0.00045 0.00014
In4 0.00116 -0.00800 -0.00937
In5 0.00128 -0.00004 -0.00030
In6 0.00288 -0.00080 0.00024
In7 -0.00118 0.00208 -0.00098
In8 -0.00013 -0.00620 0.01173
In9 -0.00043 0.00096 0.00076

Ga3 moved by -0.01500 0.00000 0.00003; energy -182412.425729
Li1 0.00104 -0.00012 -0.00051
Li2 0.00132 0.00005 0.00151
Li3 -0.00077 -0.00033 0.00096
Li4 0.00092 -0.00057 -0.00110
Li5 -0.00091 -0.00021 -0.00079
Li6 -0.00009 0.00030 -0.00020
Li7 -0.00163 0.00177 0.00103
Li8 0.00036 -0.00035 0.00047
Li9 -0.00040 0.00004 0.00079
C1 -0.00019 -0.00088 -0.00005
C2 -0.00048 -0.00051 -0.00033
C3 -0.00165 0.00178 0.00080
C4 0.00010 -0.00031 -0.00120
C5 -0.00089 0.00013 0.00137
C6 -0.00038 -0.00042 0.00150
C7 0.00091 -0.00011 -0.00059
C8 0.00044 -0.00152 -0.00090
C9 0.00059 0.00084 0.00062
C10 0.00083 0.00012 -0.00032
C11 0.00110 -0.00043 -0.00019
C12 0.00072 0.00109 -0.00083
Na1 0.00056 0.00022 -0.00013
Na2 0.00034 -0.00005 -0.00017
Na3 0.00037 -0.00021 0.00076
Na4 -0.00085 -0.00108 0.00074
Na5 0.00010 0.00008 -0.00054
Na6 0.00042 -0.00017 -0.00082
Na7 -0.00029 -0.00008 -0.00024
Na8 -0.00050 0.00041 -0.00046
Na9 0.00026 -0.00044 0.00002
Cu1 -0.00936 -0.01430 0.00868
Cu2 -0.00039 0.00006 -0.00031
Cu3 0.00342 0.00091 -0.00173
Cu4 -0.00107 0.00038 0.00037
Cu5 -0.00007 -0.00036 -0.00071
Cu6 -0.00011 -0.00062 0.00017
Cu7 0.00063 -0.00055 0.00087
Cu8 -0.01097 -0.00764 -0.00611
Cu9 -0.00963 0.00323 0.00749
Cu10 0.00063 0.00089 0.00031
Cu11 -0.00410 0.01558 -0.00580
Cu12 -0.00060 0.00048 0.00086
Ga1 0.00011 0.00154 -0.00070
Ga2 0.00170 -0.00100 -0.00093
Ga3 0.05464 -0.01226 0.00288
Ga4 -0.00090 -0.00097 0.00206
Ga5 0.00150 0.00045 -0.00063
Ga6 -0.00125 -0.00011 -0.00048
Ga7 0.00082 0.00208 0.00016
Ga8 -0.00078 0.00208 -0.00183
Ga9 -0.00288 -0.00005 -0.00176
In1 -0.01642 -0.00089 -0.00162
In2 -0.00009 0.00029 0.00097
In3 -0.00177 -0.00045 0.00137
In4 -0.00079 0.00765 0.00659
In5 -0.00008 0.00045 0.00016
In6 -0.00257 0.00025 0.00001
In7 0.00114 -0.00200 0.00155
In8 -0.00126 0.00582 -0.01284
In9 -0.00081 0.00002 -0.00025

Ga3 moved by -0.00302 0.01469 0.00002; energy -182412.425566
Li1 0.00110 -0.00019 -0.00054
Li2 0.00122 -0.00001 0.00152
Li3 -0.00060 -0.00003 0.00096
Li4 0.00098 -0.00051 -0.00115
Li5 -0.00096 -0.00026 -0.00083
Li6 -0.00010 0.00028 -0.00029
Li7 -0.00136 0.00199 0.00096
Li8 0.00036 -0.00036 0.00040
Li9 -0.00060 0.00014 0.00092
C1 -0.00024 -0.00077 0.00003
C2 -0.00048 -0.00043 -0.00025
C3 -0.00160 0.00190 0.00069
C4 0.00010 -0.00027 -0.00118
C5 -0.00093 0.00018 0.00124
C6 -0.00044 -0.00034 0.00145
C7 0.00074 -0.00034 -0.00057
C8 0.00050 -0.00154 -0.00082
C9 0.00069 0.00066 0.00069
C10 0.00084 0.00009 -0.00014
C11 0.00131 -0.00037 -0.00021
C12 0.00048 0.00114 -0.00084
Na1 0.00051 0.00000 0.00025
Na2 0.00045 0.00015 -0.00022
Na3 0.00016 -0.00037 0.00083
Na4 -0.00060 -0.00134 0.00078
Na5 0.00007 0.00002 -0.00070
Na6 0.00056 -0.00033 -0.00093
Na7 -0.00038 -0.00014 -0.00016
Na8 -0.00056 0.00049 -0.00056
Na9 0.00011 -0.00024 -0.00032
Cu1 0.01162 0.00918 -0.00700
Cu2 -0.00022 0.00053 -0.00165
Cu3 0.00051 -0.00269 -0.00461
Cu4 -0.00037 -0.00042 -0.00003
Cu5 0.00090 0.00183 0.00109
Cu6 -0.00055 -0.00072 0.00019
Cu7 0.00117 -0.00066 0.00069
Cu8 0.00445 0.00147 0.00168
Cu9 -0.00399 0.00094 0.00343
Cu10 -0.00080 0.00076 0.00003
Cu11 -0.01359 0.02642 -0.01069
Cu12 -0.00041 0.00079 0.00023
Ga1 0.00032 0.00473 0.00014
Ga2 0.00192 -0.00151 -0.00058
Ga3 0.02208 -0.07945 0.01848
Ga4 0.00015 0.00185 0.00033
Ga5 -0.00139 0.00572 0.00617
Ga6 0.00002 0.00325 -0.00003
Ga7 -0.00049 0.00052 -0.00006
Ga8 -0.00107 0.00255 -0.00121
Ga9 -0.00093 -0.00082 -0.00119
In1 -0.00620 -0.00239 0.00066
In2 -0.00099 -0.00027 0.00117
In3 -0.00120 0.00046 0.00047
In4 -0.00720 0.00680 0.01248
In5 0.00021 0.00050 -0.00030
In6 -0.00085 0.00280 0.00001
In7 0.00371 0.01330 -0.00361
In8 -0.00736 0.00514 -0.01799
In9 -0.00079 0.00018 0.00068

Ga3 moved by 0.00302 -0.01469 -0.00002; energy -182412.425556
Li1 0.00100 -0.00016 -0.00060
Li2 0.00138 -0.00004 0.00145
Li3 -0.00063 -0.00026 0.00075
Li4 0.00094 -0.00053 -0.00124
Li5 -0.00090 -0.00025 -0.00090
Li6 -0.00002 0.00029 -0.00031
Li7 -0.00150 0.00186 0.00079
Li8 0.00030 -0.00034 0.00032
Li9 -0.00047 0.00019 0.00039
C1 -0.00006 -0.00091 -0.00012
C2 -0.00048 -0.00050 -0.00008
C3 -0.00146 0.00166 0.00094
C4 0.00008 -0.00018 -0.00102
C5 -0.00089 0.00009 0.00147
C6 -0.00035 -0.00033 0.00165
C7 0.00080 -0.00026 -0.00043
C8 0.00044 -0.00142 -0.00079
C9 0.00063 0.00088 0.00072
C10 0.00068 -0.00009 0.00018
C11 0.00139 -0.00043 -0.00031
C12 0.00055 0.00097 -0.00074
Na1 0.00003 0.00044 0.00071
Na2 0.00020 -0.00014 -0.00084
Na3 0.00039 -0.00031 0.00064
Na4 -0.00083 -0.00111 0.00066
Na5 0.00032 -0.00023 -0.00051
Na6 0.00058 0.00061 -0.00046
Na7 -0.00023 0.00000 -0.00027
Na8 -0.00050 0.00043 -0.00061
Na9 0.00014 -0.00042 0.00025
Cu1 -0.01275 -0.00984 0.00719
Cu2 -0.00016 -0.00029 0.00113
Cu3 0.00022 0.00251 0.00417
Cu4 -0.00044 0.00058 0.00012
Cu5 0.00087 -0.00068 -0.00079
Cu6 -0.00005 -0.00072 0.00040
Cu7 0.00097 -0.00045 -0.00049
Cu8 -0.00535 -0.00057 -0.00248
Cu9 0.00383 -0.00124 -0.00327
Cu10 0.00040 -0.00074 -0.00102
Cu11 0.01526 -0.02834 0.01209
Cu12 -0.00026 0.00023 0.00119
Ga1 -0.00087 -0.00478 -0.00107
Ga2 0.00113 -0.00028 -0.00119
Ga3 -0.02269 0.07936 -0.01892
Ga4 -0.00085 -0.00298 0.00182
Ga5 0.00223 -0.00542 -0.00640
Ga6 -0.00022 -0.00179 -0.00107
Ga7 0.00076 0.00102 0.00109
Ga8 -0.00014 0.00124 -0.00188
Ga9 0.00013 0.00112 0.00084
In1 0.00584 0.00181 -0.00018
In2 0.00025 0.00011 0.00080
In3 -0.00140 -0.00137 0.00103
In4 0.00793 -0.00728 -0.01571
In5 0.00097 -0.00010 0.00015
In6 0.00111 -0.00335 0.00026
In7 -0.00348 -0.01250 0.00404
In8 0.00572 -0.00560 0.01660
In9 -0.00046 0.00080 -0.00018

Ga3 moved by -0.00187 -0.00097 0.01485; energy -182412.425345
Li1 0.00100 -0.00015 -0.00076
Li2 0.00108 0.00015 0.00172
Li3 -0.00045 -0.00012 0.00088
Li4 0.00093 -0.00049 -0.00138
Li5 -0.00090 -0.00025 -0.00106
Li6 -0.00003 0.00024 -0.00048
Li7 -0.00139 0.00193 0.00076
Li8 0.00032 -0.00038 0.00019
Li9 -0.00059 0.00010 0.00034
C1 -0.00024 -0.00072 0.00025
C2 -0.00061 -0.00045 -0.00012
C3 -0.00147 0.00167 0.00107
C4 0.00010 -0.00019 -0.00088
C5 -0.00085 -0.00011 0.00165
C6 -0.00045 -0.00018 0.00183
C7 0.00067 -0.00031 -0.00029
C8 0.00048 -0.00143 -0.00058
C9 0.00076 0.00075 0.00086
C10 0.00057 0.00005 0.00022
C11 0.00139 -0.00041 -0.00014
C12 0.00051 0.00106 -0.00057
Na1 0.00088 0.00050 0.00094
Na2 0.00038 -0.00026 -0.00114
Na3 0.00024 -0.00041 0.00062
Na4 -0.00068 -0.00120 0.00064
Na5 -0.00005 0.00025 -0.00085
Na6 0.00055 0.00000 -0.00041
Na7 -0.00030 -0.00005 -0.00020
Na8 -0.00052 0.00048 -0.00081
Na9 -0.00041 -0.00055 0.00078
Cu1 -0.01025 -0.01273 0.00531
Cu2 -0.00004 -0.00110 0.00050
Cu3 0.00385 -0.00646 0.03953
Cu4 -0.00043 -0.00017 0.00046
Cu5 0.00091 0.00014 0.00007
Cu6 0.00019 -0.00020 -0.00006
Cu7 0.00104 -0.00046 0.00211
Cu8 0.00675 0.00474 0.00329
Cu9 -0.01043 0.00256 0.00607
Cu10 -0.00066 -0.00038 0.00008
Cu11 0.00715 -0.01090 0.00263
Cu12 -0.00057 0.00049 0.00213
Ga1 0.00021 0.00056 -0.00046
Ga2 0.00153 -0.00158 -0.00157
Ga3 0.00291 0.02119 -0.10768
Ga4 0.00036 -0.00183 0.00138
Ga5 0.00009 0.00819 0.00387
Ga6 -0.00090 0.00050 -0.00018
Ga7 -0.00006 0.00101 0.00056
Ga8 -0.00072 0.00203 -0.00126
Ga9 0.00080 0.00033 0.00116
In1 -0.00119 0.00009 -0.00227
In2 -0.00013 -0.00072 0.00136
In3 -0.00104 -0.00021 0.00137
In4 -0.01002 0.01386 0.01365
In5 0.00103 0.00061 0.00025
In6 0.00041 -0.00048 -0.00084
In7 -0.00228 -0.00529 -0.00110
In8 0.01163 -0.01377 0.02590
In9 -0.00105 0.00042 0.00066

Ga3 moved by 0.00187 0.00097 -0.01485; energy -182412.425402
Li1 0.00110 -0.00020 -0.00038
Li2 0.00152 -0.00020 0.00126
Li3 -0.00078 -0.00017 0.00084
Li4 0.00098 -0.00055 -0.00100
Li5 -0.00097 -0.00026 -0.00067
Li6 -0.00008 0.00032 -0.00012
Li7 -0.00145 0.00193 0.00099
Li8 0.00034 -0.00032 0.00054
Li9 -0.00049 0.00024 0.00097
C1 -0.00007 -0.00096 -0.00035
C2 -0.00034 -0.00047 -0.00020
C3 -0.00159 0.00189 0.00056
C4 0.00007 -0.00024 -0.00132
C5 -0.00098 0.00038 0.00105
C6 -0.00033 -0.00049 0.00126
C7 0.00087 -0.00030 -0.00070
C8 0.00047 -0.00153 -0.00103
C9 0.00056 0.00079 0.00055
C10 0.00095 -0.00006 -0.00017
C11 0.00131 -0.00040 -0.00037
C12 0.00052 0.00104 -0.00102
Na1 -0.00035 -0.00006 0.00001
Na2 0.00026 0.00029 0.00009
Na3 0.00031 -0.00027 0.00085
Na4 -0.00075 -0.00125 0.00081
Na5 0.00045 -0.00046 -0.00036
Na6 0.00058 0.00028 -0.00098
Na7 -0.00030 -0.00009 -0.00023
Na8 -0.00054 0.00043 -0.00036
Na9 0.00068 -0.00011 -0.00084
Cu1 0.00924 0.01194 -0.00538
Cu2 -0.00033 0.00134 -0.00103
Cu3 -0.00286 0.00585 -0.03706
Cu4 -0.00036 0.00032 -0.00040
Cu5 0.00084 0.00100 0.00022
Cu6 -0.00081 -0.00124 0.00066
Cu7 0.00109 -0.00064 -0.00189
Cu8 -0.00763 -0.00370 -0.00418
Cu9 0.00980 -0.00266 -0.00569
Cu10 0.00027 0.00040 -0.00109
Cu11 -0.00648 0.01068 -0.00225
Cu12 -0.00011 0.00052 -0.00071
Ga1 -0.00074 -0.00052 -0.00048
Ga2 0.00150 -0.00022 -0.00021
Ga3 -0.00183 -0.02260 0.10592
Ga4 -0.00110 0.00073 0.00075
Ga5 0.00077 -0.00782 -0.00424
Ga6 0.00068 0.00102 -0.00094
Ga7 0.00032 0.00054 0.00050
Ga8 -0.00047 0.00176 -0.00182
Ga9 -0.00159 -0.00007 -0.00150
In1 0.00082 -0.00067 0.00274
In2 -0.00061 0.00057 0.00062
In3 -0.00156 -0.00068 0.00012
In4 0.01090 -0.01475 -0.01675
In5 0.00018 -0.00020 -0.00037
In6 -0.00012 -0.00011 0.00109
In7 0.00230 0.00542 0.00174
In8 -0.01386 0.01408 -0.02795
In9 -0.00020 0.00056 -0.00009

Ga4 moved by 0.01500 0.00000 -0.00003; energy -182412.425203
Li1 0.00106 -0.00016 -0.00059
Li2 0.00113 -0.00014 0.00162
Li3 -0.00055 0.00005 0.00079
Li4 0.00097 -0.00053 -0.00120
Li5 -0.00094 -0.00024 -0.00088
Li6 -0.00005 0.00027 -0.00031
Li7 -0.00166 0.00178 0.00078
Li8 0.00033 -0.00035 0.00034
Li9 -0.00028 0.00000 0.00060
C1 -0.00014 -0.00082 -0.00005
C2 -0.00049 -0.00047 -0.00017
C3 -0.00154 0.00175 0.00086
C4 0.00009 -0.00029 -0.00111
C5 -0.00085 0.00010 0.00141
C6 -0.00038 -0.00034 0.00163
C7 0.00091 -0.00002 -0.00033
C8 0.00044 -0.00153 -0.00082
C9 0.00069 0.00073 0.00071
C10 0.00079 0.00002 0.00001
C11 0.00131 -0.00037 -0.00030
C12 0.00058 0.00104 -0.00065
Na1 0.00020 0.00012 0.00059
Na2 0.00036 -0.00004 -0.00058
Na3 0.00024 -0.00032 0.00075
Na4 -0.00057 -0.00115 0.00085
Na5 0.00019 -0.00004 -0.00058
Na6 0.00052 0.00023 -0.00044
Na7 -0.00024 -0.00007 -0.00014
Na8 -0.00057 0.00047 -0.00062
Na9 0.00009 -0.00042 0.00000
Cu1 -0.00225 -0.01514 0.00576
Cu2 0.01802 0.01670 0.01728
Cu3 0.00063 -0.00059 -0.00031
Cu4 0.04265 -0.01523 -0.01358
Cu5 0.02348 0.02358 0.00094
Cu6 0.03732 -0.01123 -0.00640
Cu7 0.00126 -0.00042 -0.00013
Cu8 -0.00018 0.00091 -0.00040
Cu9 -0.00021 -0.00068 0.00057
Cu10 -0.00140 -0.00679 0.00148
Cu11 0.00215 0.00159 -0.00081
Cu12 0.00034 -0.00020 0.00022
Ga1 -0.00285 0.00241 -0.00897
Ga2 -0.00466 -0.00089 -0.00864
Ga3 0.00071 -0.00020 0.00075
Ga4 -0.12976 0.00955 0.00835
Ga5 0.00235 -0.00088 0.00013
Ga6 0.00532 -0.00043 0.00321
Ga7 0.00053 0.00085 0.00078
Ga8 -0.00050 0.00209 -0.00139
Ga9 0.00153 -0.00010 -0.00033
In1 -0.00041 -0.00055 0.00045
In2 0.00244 -0.00075 0.00168
In3 0.00018 -0.00070 -0.00036
In4 0.00084 -0.00150 -0.00069
In5 0.00169 -0.00028 -0.00110
In6 -0.00114 -0.00195 -0.00122
In7 0.00106 0.00015 0.00081
In8 -0.00080 0.00020 -0.00012
In9 0.00004 0.00118 -0.00013

Ga4 moved by -0.01500 0.00000 0.00003; energy -182412.425210
Li1 0.00105 -0.00019 -0.00055
Li2 0.00147 0.00009 0.00135
Li3 -0.00068 -0.00034 0.00091
Li4 0.00095 -0.00051 -0.00118
Li5 -0.00093 -0.00027 -0.00085
Li6 -0.00007 0.00029 -0.00029
Li7 -0.00119 0.00208 0.00096
Li8 0.00034 -0.00035 0.00038
Li9 -0.00080 0.00034 0.00072
C1 -0.00016 -0.00086 -0.00004
C2 -0.00047 -0.00046 -0.00016
C3 -0.00152 0.00181 0.00077
C4 0.00009 -0.00015 -0.00109
C5 -0.00097 0.00017 0.00130
C6 -0.00040 -0.00033 0.00147
C7 0.00063 -0.00059 -0.00067
C8 0.00050 -0.00143 -0.00079
C9 0.00063 0.00081 0.00070
C10 0.00074 -0.00001 0.00003
C11 0.00139 -0.00044 -0.00021
C12 0.00044 0.00106 -0.00094
Na1 0.00034 0.00033 0.00037
Na2 0.00029 0.00005 -0.00047
Na3 0.00031 -0.00036 0.00071
Na4 -0.00086 -0.00130 0.00059
Na5 0.00020 -0.00016 -0.00063
Na6 0.00062 0.00004 -0.00094
Na7 -0.00037 -0.00007 -0.00029
Na8 -0.00049 0.00044 -0.00055
Na9 0.00017 -0.00025 -0.00006
Cu1 0.00183 0.01462 -0.00583
Cu2 -0.01778 -0.01564 -0.01696
Cu3 0.00011 0.00031 0.00006
Cu4 -0.04090 0.01433 0.01260
Cu5 -0.02271 -0.02376 -0.00068
Cu6 -0.04047 0.01066 0.00754
Cu7 0.00088 -0.00069 0.00034
Cu8 -0.00079 0.00007 -0.00044
Cu9 0.00011 0.00043 -0.00046
Cu10 0.00091 0.00693 -0.00255
Cu11 -0.00150 -0.00158 0.00115
Cu12 -0.00102 0.00117 0.00119
Ga1 0.00222 -0.00234 0.00816
Ga2 0.00780 -0.00089 0.00660
Ga3 -0.00040 -0.00145 -0.00095
Ga4 0.12924 -0.01014 -0.00618
Ga5 -0.00151 0.00094 -0.00061
Ga6 -0.00558 0.00202 -0.00451
Ga7 -0.00027 0.00069 0.00027
Ga8 -0.00070 0.00169 -0.00171
Ga9 -0.00229 0.00045 -0.00001
In1 -0.00003 -0.00004 0.00003
In2 -0.00318 0.00059 0.00038
In3 -0.00274 -0.00019 0.00189
In4 -0.00033 0.00120 -0.00194
In5 -0.00049 0.00068 0.00097
In6 0.00141 0.00138 0.00150
In7 -0.00105 -0.00007 -0.00026
In8 -0.00068 -0.00064 -0.00080
In9 -0.00131 -0.00020 0.00065

Ga4 moved by -0.00302 0.01469 0.00002; energy -182412.425058
Li1 0.00101 -0.00019 -0.00060
Li2 0.00168 0.00041 0.00153
Li3 -0.00081 -0.00023 0.00073
Li4 0.00093 -0.00048 -0.00123
Li5 -0.00089 -0.00028 -0.00090
Li6 -0.00005 0.00029 -0.00030
Li7 -0.00152 0.00193 0.00094
Li8 0.00033 -0.00035 0.00037
Li9 -0.00051 0.00015 0.00059
C1 -0.00014 -0.00089 -0.00005
C2 -0.00048 -0.00049 -0.00014
C3 -0.00161 0.00153 0.00108
C4 0.00009 -0.00018 -0.00103
C5 -0.00093 0.00016 0.00136
C6 -0.00038 -0.00031 0.00157
C7 0.00098 -0.00025 -0.00065
C8 0.00041 -0.00149 -0.00083
C9 0.00062 0.00084 0.00081
C10 0.00082 0.00000 0.00000
C11 0.00126 -0.00044 -0.00026
C12 0.00056 0.00124 -0.00077
Na1 0.00024 0.00036 0.00033
Na2 0.00034 -0.00001 -0.00039
Na3 0.00047 -0.00037 0.00078
Na4 -0.00092 -0.00125 0.00064
Na5 0.00021 -0.00009 -0.00070
Na6 0.00053 -0.00006 -0.00082
Na7 -0.00032 -0.00001 -0.00036
Na8 -0.00049 0.00048 -0.00055
Na9 0.00023 -0.00041 0.00013
Cu1 -0.01657 0.05486 -0.02550
Cu2 0.01315 0.00506 0.00866
Cu3 0.00068 0.00156 -0.00013
Cu4 -0.02215 0.00394 0.00680
Cu5 0.01889 0.01468 0.00127
Cu6 -0.02031 0.00246 0.00386
Cu7 0.00046 -0.00124 0.00000
Cu8 -0.00025 0.00204 -0.00025
Cu9 -0.00131 0.00136 -0.00045
Cu10 -0.00598 0.03482 -0.01086
Cu11 0.00122 0.00040 -0.00038
Cu12 -0.00187 0.00588 0.00391
Ga1 0.00180 -0.00395 -0.00505
Ga2 0.00195 -0.00844 -0.00509
Ga3 0.00047 0.00157 -0.00132
Ga4 0.03598 -0.13558 0.01883
Ga5 -0.00103 0.00297 -0.00008
Ga6 -0.00328 0.00078 -0.00256
Ga7 0.00015 0.00109 0.00166
Ga8 -0.00041 0.00283 -0.00365
Ga9 -0.00093 0.00219 0.00085
In1 0.00002 0.00089 -0.00063
In2 -0.00093 -0.00071 0.00054
In3 -0.00174 -0.00074 0.00201
In4 0.00022 0.00081 -0.00108
In5 0.00159 0.00257 -0.00055
In6 0.00013 0.00604 0.00664
In7 -0.00048 0.00007 0.00061
In8 -0.00122 0.00050 -0.00052
In9 0.00015 0.00163 0.00118

Ga4 moved by 0.00302 -0.01469 -0.00002; energy -182412.425210
Li1 0.00109 -0.00016 -0.00054
Li2 0.00093 -0.00045 0.00144
Li3 -0.00042 -0.00006 0.00097
Li4 0.00099 -0.00056 -0.00115
Li5 -0.00097 -0.00023 -0.00082
Li6 -0.00006 0.00027 -0.00030
Li7 -0.00134 0.00192 0.00081
Li8 0.00034 -0.00035 0.00035
Li9 -0.00056 0.00018 0.00072
C1 -0.00016 -0.00079 -0.00004
C2 -0.00048 -0.00044 -0.00020
C3 -0.00145 0.00203 0.00054
C4 0.00008 -0.00026 -0.00117
C5 -0.00090 0.00011 0.00135
C6 -0.00041 -0.00036 0.00152
C7 0.00055 -0.00035 -0.00035
C8 0.00053 -0.00147 -0.00079
C9 0.00071 0.00070 0.00060
C10 0.00071 0.00000 0.00005
C11 0.00144 -0.00036 -0.00026
C12 0.00046 0.00086 -0.00082
Na1 0.00029 0.00009 0.00063
Na2 0.00031 0.00002 -0.00066
Na3 0.00008 -0.00031 0.00069
Na4 -0.00051 -0.00120 0.00080
Na5 0.00018 -0.00011 -0.00051
Na6 0.00061 0.00033 -0.00057
Na7 -0.00029 -0.00013 -0.00007
Na8 -0.00056 0.00043 -0.00062
Na9 0.00003 -0.00026 -0.00018
Cu1 0.01496 -0.05205 0.02363
Cu2 -0.01333 -0.00492 -0.00905
Cu3 0.00004 -0.00184 -0.00012
Cu4 0.02193 -0.00367 -0.00695
Cu5 -0.01780 -0.01378 -0.00099
Cu6 0.01921 -0.00398 -0.00317
Cu7 0.00168 0.00012 0.00022
Cu8 -0.00071 -0.00110 -0.00059
Cu9 0.00121 -0.00161 0.00054
Cu10 0.00599 -0.03733 0.01077
Cu11 -0.00060 -0.00050 0.00079
Cu12 0.00107 -0.00448 -0.00212
Ga1 -0.00234 0.00391 0.00431
Ga2 0.00111 0.00673 0.00298
Ga3 -0.00014 -0.00318 0.00112
Ga4 -0.03569 0.13386 -0.01578
Ga5 0.00194 -0.00291 -0.00042
Ga6 0.00307 0.00070 0.00147
Ga7 0.00010 0.00046 -0.00063
Ga8 -0.00078 0.00097 0.00058
Ga9 0.00012 -0.00188 -0.00120
In1 -0.00048 -0.00141 0.00108
In2 0.00021 0.00058 0.00146
In3 -0.00084 -0.00014 -0.00048
In4 0.00030 -0.00111 -0.00156
In5 -0.00043 -0.00217 0.00044
In6 0.00018 -0.00683 -0.00665
In7 0.00049 0.00006 -0.00003
In8 -0.00027 -0.00093 -0.00040
In9 -0.00141 -0.00066 -0.00069

Ga4 moved by -0.00187 -0.00097 0.01485; energy -182412.425455
Li1 0.00108 -0.00011 -0.00062
Li2 0.00134 -0.00025 0.00154
Li3 -0.00073 -0.00008 0.00123
Li4 0.00098 -0.00061 -0.00122
Li5 -0.00096 -0.00018 -0.00093
Li6 -0.00006 0.00030 -0.00037
Li7 -0.00117 0.00168 0.00064
Li8 0.00034 -0.00035 0.00032
Li9 -0.00074 0.00024 0.00056
C1 -0.00018 -0.00102 0.00001
C2 -0.00050 -0.00054 -0.00010
C3 -0.00146 0.00206 0.00048
C4 0.00009 -0.00020 -0.00106
C5 -0.00095 0.00026 0.00136
C6 -0.00028 -0.00039 0.00174
C7 0.00068 -0.00053 -0.00066
C8 0.00053 -0.00140 -0.00071
C9 0.00058 0.00092 0.00075
C10 0.00086 -0.00001 -0.00002
C11 0.00133 -0.00052 -0.00003
C12 0.00049 0.00097 -0.00071
Na1 0.00046 0.00046 0.00046
Na2 0.00033 -0.00006 -0.00037
Na3 0.00002 -0.00015 0.00059
Na4 -0.00043 -0.00091 0.00031
Na5 0.00012 -0.00007 -0.00070
Na6 0.00053 0.00012 -0.00065
Na7 -0.00020 -0.00005 -0.00040
Na8 -0.00054 0.00037 -0.00065
Na9 0.00019 -0.00046 0.00003
Cu1 0.00789 -0.02574 0.00523
Cu2 0.01368 0.01023 0.00518
Cu3 0.00022 0.00067 0.00009
Cu4 -0.01892 0.00674 0.00174
Cu5 -0.00372 -0.00339 -0.00213
Cu6 -0.01121 0.00304 -0.00132
Cu7 0.00131 -0.00057 -0.00019
Cu8 -0.00016 0.00067 0.00021
Cu9 -0.00015 0.00004 0.00041
Cu10 0.00244 -0.01241 0.00047
Cu11 -0.00327 -0.00277 0.00014
Cu12 -0.00135 0.00613 0.00254
Ga1 -0.00558 -0.00448 0.03218
Ga2 -0.00384 -0.00786 0.05456
Ga3 -0.00090 -0.00202 0.00001
Ga4 0.02177 0.02556 -0.11248
Ga5 0.00029 0.00075 0.00091
Ga6 0.00267 0.00060 0.00315
Ga7 0.00008 0.00062 0.00248
Ga8 0.00023 0.00064 -0.00050
Ga9 -0.00144 0.00022 -0.00053
In1 -0.00007 -0.00031 0.00023
In2 0.00064 -0.00156 0.00223
In3 -0.00260 -0.00028 0.00175
In4 0.00121 0.00023 -0.00119
In5 -0.00079 -0.00168 0.00038
In6 0.00026 0.00520 0.00344
In7 0.00035 0.00106 0.00004
In8 -0.00064 -0.00043 -0.00107
In9 -0.00012 0.00161 0.00116

Ga4 moved by 0.00187 0.00097 -0.01485; energy -182412.425151
Li1 0.00102 -0.00024 -0.00053
Li2 0.00127 0.00021 0.00142
Li3 -0.00050 -0.00021 0.00047
Li4 0.00093 -0.00043 -0.00117
Li5 -0.00090 -0.00033 -0.00080
Li6 -0.00006 0.00027 -0.00024
Li7 -0.00168 0.00216 0.00110
Li8 0.00032 -0.00036 0.00040
Li9 -0.00033 0.00010 0.00076
C1 -0.00012 -0.00066 -0.00010
C2 -0.00046 -0.00039 -0.00023
C3 -0.00161 0.00150 0.00115
C4 0.00009 -0.00024 -0.00114
C5 -0.00087 0.00001 0.00135
C6 -0.00050 -0.00028 0.00136
C7 0.00085 -0.00007 -0.00033
C8 0.00041 -0.00156 -0.00090
C9 0.00075 0.00062 0.00067
C10 0.00066 0.00002 0.00006
C11 0.00137 -0.00028 -0.00048
C12 0.00054 0.00114 -0.00086
Na1 0.00008 -0.00001 0.00049
Na2 0.00032 0.00007 -0.00068
Na3 0.00053 -0.00054 0.00088
Na4 -0.00099 -0.00154 0.00113
Na5 0.00027 -0.00012 -0.00051
Na6 0.00061 0.00015 -0.00074
Na7 -0.00041 -0.00009 -0.00004
Na8 -0.00051 0.00055 -0.00052
Na9 0.00007 -0.00021 -0.00009
Cu1 -0.00875 0.02584 -0.00515
Cu2 -0.01376 -0.00979 -0.00577
Cu3 0.00051 -0.00095 -0.00035
Cu4 0.01845 -0.00672 -0.00151
Cu5 0.00566 0.00471 0.00231
Cu6 0.01057 -0.00443 0.00176
Cu7 0.00083 -0.00052 0.00041
Cu8 -0.00080 0.00030 -0.00104
Cu9 0.00003 -0.00030 -0.00030
Cu10 -0.00278 0.01227 -0.00159
Cu11 0.00395 0.00274 0.00033
Cu12 0.00062 -0.00486 -0.00101
Ga1 0.00549 0.00488 -0.03495
Ga2 0.00660 0.00579 -0.05334
Ga3 0.00125 0.00038 -0.00018
Ga4 -0.02322 -0.02758 0.11348
Ga5 0.00059 -0.00063 -0.00140
Ga6 -0.00298 0.00095 -0.00430
Ga7 0.00017 0.00092 -0.00146
Ga8 -0.00141 0.00314 -0.00255
Ga9 0.00066 0.00007 0.00017
In1 -0.00038 -0.00029 0.00024
In2 -0.00137 0.00140 -0.00024
In3 0.00001 -0.00061 -0.00023
In4 -0.00073 -0.00053 -0.00148
In5 0.00198 0.00208 -0.00052
In6 0.00004 -0.00594 -0.00325
In7 -0.00037 -0.00094 0.00055
In8 -0.00085 0.00000 0.00014
In9 -0.00114 -0.00064 -0.00067

Ga5 moved by 0.01500 0.00000 -0.00003; energy -182412.424848
Li1 0.00106 -0.00019 -0.00059
Li2 0.00095 0.00000 0.00176
Li3 -0.00040 0.00004 0.00063
Li4 0.00098 -0.00052 -0.00122
Li5 -0.00093 -0.00027 -0.00087
Li6 -0.00005 0.00028 -0.00031
Li7 -0.00142 0.00209 0.00097
Li8 0.00033 -0.00034 0.00035
Li9 -0.00056 0.00025 0.00083
C1 -0.00014 -0.00080 -0.00008
C2 -0.00050 -0.00048 -0.00014
C3 -0.00132 0.00186 0.00084
C4 0.00008 -0.00026 -0.00113
C5 -0.00092 0.00015 0.00147
C6 -0.00050 -0.00034 0.00151
C7 0.00073 -0.00042 -0.00037
C8 0.00042 -0.00148 -0.00078
C9 0.00072 0.00074 0.00080
C10 0.00082 0.00003 -0.00003
C11 0.00145 -0.00042 -0.00029
C12 0.00041 0.00117 -0.00080
Na1 0.00012 0.00012 0.00042
Na2 0.00041 -0.00006 -0.00056
Na3 0.00006 -0.00060 0.00079
Na4 -0.00045 -0.00138 0.00070
Na5 0.00021 -0.00008 -0.00059
Na6 0.00070 0.00021 -0.00069
Na7 -0.00041 0.00000 -0.00016
Na8 -0.00057 0.00051 -0.00072
Na9 0.00002 -0.00037 0.00000
Cu1 0.00042 0.00025 0.00014
Cu2 -0.00049 -0.00003 -0.00058
Cu3 -0.00191 -0.00655 0.00096
Cu4 -0.00100 -0.00341 0.00111
Cu5 0.03664 0.03204 -0.00204
Cu6 0.00028 -0.00038 0.00032
Cu7 0.00376 0.00328 -0.00582
Cu8 0.03561 -0.01461 -0.01317
Cu9 0.03268 0.03208 0.00982
Cu10 0.04602 -0.01759 -0.01392
Cu11 0.00117 -0.00032 0.00005
Cu12 0.00028 0.00066 0.00022
Ga1 0.00014 -0.00048 -0.00053
Ga2 0.00195 -0.00228 -0.00098
Ga3 -0.00091 -0.00288 -0.00069
Ga4 0.00160 -0.00161 0.00108
Ga5 -0.17472 -0.02053 0.01220
Ga6 0.00033 0.00164 -0.00093
Ga7 -0.00023 0.00019 0.00093
Ga8 -0.00047 0.00225 -0.00232
Ga9 0.00199 -0.00068 -0.00003
In1 0.00085 0.00033 0.00096
In2 -0.00459 0.00191 0.00247
In3 -0.00143 -0.00081 0.00034
In4 0.00008 0.00040 -0.00152
In5 0.01516 -0.00348 0.01455
In6 0.00665 -0.00121 0.00470
In7 -0.00024 0.00275 -0.00946
In8 -0.00020 -0.00052 -0.00012
In9 -0.00071 0.00013 0.00050

Ga5 moved by -0.01500 0.00000 0.00003; energy -182412.424878
Li1 0.00104 -0.00016 -0.00055
Li2 0.00165 -0.00004 0.00121
Li3 -0.00084 -0.00033 0.00109
Li4 0.00094 -0.00052 -0.00116
Li5 -0.00093 -0.00024 -0.00086
Li6 -0.00006 0.00028 -0.00029
Li7 -0.00144 0.00176 0.00078
Li8 0.00033 -0.00036 0.00037
Li9 -0.00051 0.00009 0.00049
C1 -0.00016 -0.00088 -0.00002
C2 -0.00047 -0.00045 -0.00019
C3 -0.00174 0.00170 0.00079
C4 0.00010 -0.00018 -0.00106
C5 -0.00091 0.00012 0.00125
C6 -0.00028 -0.00033 0.00158
C7 0.00081 -0.00019 -0.00062
C8 0.00052 -0.00148 -0.00084
C9 0.00061 0.00080 0.00061
C10 0.00071 -0.00002 0.00007
C11 0.00125 -0.00038 -0.00022
C12 0.00061 0.00094 -0.00079
Na1 0.00042 0.00032 0.00054
Na2 0.00024 0.00007 -0.00050
Na3 0.00049 -0.00008 0.00068
Na4 -0.00098 -0.00107 0.00074
Na5 0.00019 -0.00012 -0.00061
Na6 0.00043 0.00006 -0.00069
Na7 -0.00020 -0.00014 -0.00027
Na8 -0.00048 0.00041 -0.00045
Na9 0.00023 -0.00030 -0.00006
Cu1 -0.00109 -0.00067 -0.00024
Cu2 0.00010 0.00027 0.00005
Cu3 0.00253 0.00650 -0.00126
Cu4 0.00026 0.00343 -0.00100
Cu5 -0.03333 -0.02909 0.00214
Cu6 -0.00089 -0.00105 0.00026
Cu7 -0.00169 -0.00449 0.00620
Cu8 -0.03461 0.01456 0.01147
Cu9 -0.03409 -0.03411 -0.01022
Cu10 -0.04918 0.01888 0.01397
Cu11 -0.00058 0.00017 0.00041
Cu12 -0.00096 0.00036 0.00121
Ga1 -0.00068 0.00052 -0.00039
Ga2 0.00109 0.00050 -0.00078
Ga3 0.00123 0.00127 0.00055
Ga4 -0.00226 0.00063 0.00104
Ga5 0.17601 0.02054 -0.01257
Ga6 -0.00054 -0.00012 -0.00017
Ga7 0.00051 0.00134 0.00013
Ga8 -0.00069 0.00151 -0.00075
Ga9 -0.00281 0.00091 -0.00028
In1 -0.00126 -0.00094 -0.00056
In2 0.00383 -0.00221 -0.00062
In3 -0.00115 -0.00007 0.00117
In4 0.00040 -0.00068 -0.00112
In5 -0.01362 0.00378 -0.01409
In6 -0.00645 0.00069 -0.00471
In7 0.00017 -0.00261 0.01002
In8 -0.00126 0.00006 -0.00081
In9 -0.00054 0.00085 -0.00002

Ga5 moved by -0.00302 0.01469 0.00002; energy -182412.425137
Li1 0.00109 -0.00012 -0.00058
Li2 0.00145 -0.00041 0.00157
Li3 -0.00057 -0.00035 0.00099
Li4 0.00097 -0.00056 -0.00119
Li5 -0.00097 -0.00019 -0.00088
Li6 -0.00007 0.00024 -0.00036
Li7 -0.00135 0.00179 0.00080
Li8 0.00034 -0.00039 0.00032
Li9 -0.00065 0.00012 0.00034
C1 -0.00015 -0.00079 -0.00006
C2 -0.00042 -0.00044 -0.00010
C3 -0.00160 0.00190 0.00073
C4 0.00009 -0.00027 -0.00114
C5 -0.00098 0.00014 0.00138
C6 -0.00033 -0.00041 0.00153
C7 0.00066 -0.00018 -0.00051
C8 0.00060 -0.00138 -0.00080
C9 0.00063 0.00079 0.00072
C10 0.00076 0.00005 0.00006
C11 0.00138 -0.00041 -0.00015
C12 0.00050 0.00093 -0.00067
Na1 0.00027 0.00021 0.00054
Na2 0.00031 0.00004 -0.00055
Na3 0.00038 -0.00013 0.00066
Na4 -0.00078 -0.00099 0.00079
Na5 0.00025 -0.00016 -0.00054
Na6 0.00052 0.00025 -0.00073
Na7 -0.00029 -0.00002 -0.00025
Na8 -0.00051 0.00040 -0.00051
Na9 0.00009 -0.00043 -0.00005
Cu1 0.00000 0.00225 0.00036
Cu2 -0.00079 0.00046 0.00005
Cu3 -0.00565 0.03835 -0.00766
Cu4 -0.00404 0.02453 -0.00887
Cu5 0.02478 0.01356 -0.00076
Cu6 -0.00030 0.00177 0.00037
Cu7 0.00378 0.00025 -0.00294
Cu8 -0.02213 0.00746 0.00671
Cu9 0.02611 0.01553 0.00627
Cu10 -0.02713 0.00617 0.00750
Cu11 0.00022 -0.00027 0.00016
Cu12 0.00011 0.00231 0.00060
Ga1 0.00028 0.00158 -0.00118
Ga2 0.00102 -0.00020 -0.00083
Ga3 0.00000 0.00498 0.00811
Ga4 -0.00165 0.00246 0.00182
Ga5 0.01569 -0.14019 -0.01309
Ga6 0.00018 0.00241 -0.00141
Ga7 -0.00043 0.00117 0.00107
Ga8 -0.00127 0.00214 -0.00129
Ga9 -0.00214 0.00285 -0.00046
In1 -0.00075 0.00043 0.00098
In2 0.00173 0.01555 0.02064
In3 -0.00140 -0.00129 0.00024
In4 0.00004 -0.00059 -0.00143
In5 -0.00574 -0.00184 -0.00639
In6 -0.00321 -0.00112 -0.00307
In7 0.00268 -0.00175 -0.00546
In8 -0.00071 -0.00015 -0.00011
In9 -0.00091 0.00193 -0.00131

Ga5 moved by 0.00302 -0.01469 -0.00002; energy -182412.425102
Li1 0.00101 -0.00023 -0.00056
Li2 0.00115 0.00037 0.00140
Li3 -0.00066 0.00005 0.00072
Li4 0.00094 -0.00048 -0.00120
Li5 -0.00089 -0.00032 -0.00085
Li6 -0.00005 0.00032 -0.00024
Li7 -0.00152 0.00206 0.00094
Li8 0.00032 -0.00031 0.00040
Li9 -0.00041 0.00022 0.00097
C1 -0.00016 -0.00089 -0.00003
C2 -0.00054 -0.00049 -0.00023
C3 -0.00146 0.00166 0.00089
C4 0.00009 -0.00017 -0.00105
C5 -0.00085 0.00013 0.00133
C6 -0.00045 -0.00026 0.00157
C7 0.00089 -0.00043 -0.00049
C8 0.00033 -0.00159 -0.00081
C9 0.00070 0.00075 0.00069
C10 0.00076 -0.00005 -0.00002
C11 0.00131 -0.00039 -0.00037
C12 0.00053 0.00118 -0.00092
Na1 0.00027 0.00024 0.00042
Na2 0.00034 -0.00003 -0.00050
Na3 0.00017 -0.00055 0.00081
Na4 -0.00065 -0.00146 0.00065
Na5 0.00014 -0.00004 -0.00066
Na6 0.00061 0.00003 -0.00065
Na7 -0.00032 -0.00012 -0.00018
Na8 -0.00055 0.00052 -0.00066
Na9 0.00017 -0.00024 -0.00001
Cu1 -0.00067 -0.00266 -0.00047
Cu2 0.00042 -0.00022 -0.00057
Cu3 0.00681 -0.04148 0.00798
Cu4 0.00300 -0.02259 0.00821
Cu5 -0.02247 -0.01233 0.00100
Cu6 -0.00032 -0.00317 0.00019
Cu7 -0.00169 -0.00136 0.00317
Cu8 0.02186 -0.00652 -0.00781
Cu9 -0.02693 -0.01592 -0.00632
Cu10 0.02595 -0.00625 -0.00827
Cu11 0.00038 0.00012 0.00026
Cu12 -0.00079 -0.00132 0.00084
Ga1 -0.00081 -0.00150 0.00025
Ga2 0.00202 -0.00160 -0.00095
Ga3 0.00036 -0.00682 -0.00860
Ga4 0.00091 -0.00350 0.00032
Ga5 -0.01486 0.14130 0.01246
Ga6 -0.00038 -0.00087 0.00029
Ga7 0.00070 0.00039 0.00001
Ga8 0.00009 0.00163 -0.00180
Ga9 0.00138 -0.00261 0.00012
In1 0.00033 -0.00102 -0.00053
In2 -0.00237 -0.01531 -0.01796
In3 -0.00120 0.00040 0.00127
In4 0.00042 0.00031 -0.00120
In5 0.00693 0.00237 0.00629
In6 0.00350 0.00049 0.00330
In7 -0.00272 0.00179 0.00613
In8 -0.00077 -0.00029 -0.00081
In9 -0.00033 -0.00093 0.00182

Ga5 moved by -0.00187 -0.00097 0.01485; energy -182412.425754
Li1 0.00105 -0.00017 -0.00045
Li2 0.00126 -0.00023 0.00195
Li3 -0.00092 -0.00003 0.00068
Li4 0.00095 -0.00049 -0.00110
Li5 -0.00093 -0.00026 -0.00075
Li6 -0.00006 0.00025 -0.00022
Li7 -0.00153 0.00180 0.00082
Li8 0.00032 -0.00039 0.00045
Li9 -0.00043 0.00011 0.00067
C1 -0.00014 -0.00069 -0.00022
C2 -0.00043 -0.00037 -0.00025
C3 -0.00173 0.00163 0.00090
C4 0.00009 -0.00017 -0.00122
C5 -0.00091 0.00005 0.00118
C6 -0.00034 -0.00035 0.00133
C7 0.00081 -0.00009 -0.00060
C8 0.00048 -0.00150 -0.00094
C9 0.00067 0.00074 0.00064
C10 0.00072 0.00004 0.00001
C11 0.00129 -0.00033 -0.00035
C12 0.00058 0.00097 -0.00090
Na1 0.00029 0.00007 0.00047
Na2 0.00032 0.00009 -0.00045
Na3 0.00042 -0.00026 0.00056
Na4 -0.00095 -0.00100 0.00073
Na5 0.00024 -0.00024 -0.00045
Na6 0.00055 0.00032 -0.00068
Na7 -0.00027 0.00001 -0.00008
Na8 -0.00049 0.00045 -0.00040
Na9 0.00018 -0.00030 -0.00003
Cu1 -0.00033 0.00033 0.00025
Cu2 -0.00039 0.00091 -0.00012
Cu3 0.00162 -0.00576 -0.00184
Cu4 0.00069 -0.00789 0.00073
Cu5 -0.00876 -0.00663 -0.00561
Cu6 -0.00025 -0.00092 0.00034
Cu7 -0.00292 -0.00527 0.00462
Cu8 -0.01552 0.00642 0.00134
Cu9 0.00101 -0.00038 -0.00460
Cu10 -0.01838 0.00724 0.00098
Cu11 0.00038 0.00033 0.00045
Cu12 -0.00086 -0.00057 0.00143
Ga1 -0.00001 -0.00031 -0.00070
Ga2 0.00089 -0.00073 -0.00135
Ga3 0.00070 0.00539 0.00392
Ga4 -0.00017 -0.00034 0.00223
Ga5 0.03549 0.00142 -0.05743
Ga6 -0.00089 -0.00105 -0.00023
Ga7 0.00087 0.00150 0.00006
Ga8 -0.00256 0.00203 0.00070
Ga9 -0.00002 -0.00100 0.00027
In1 -0.00001 0.00047 0.00048
In2 0.00072 0.01962 0.01512
In3 -0.00092 -0.00135 0.00071
In4 0.00034 -0.00052 -0.00171
In5 0.01258 -0.00381 0.01016
In6 0.00392 -0.00126 0.00299
In7 -0.00696 -0.00741 0.02379
In8 -0.00081 0.00062 0.00100
In9 -0.00054 -0.00077 0.00068

Ga5 moved by 0.00187 0.00097 -0.01485; energy -182412.425680
Li1 0.00105 -0.00018 -0.00069
Li2 0.00133 0.00018 0.00103
Li3 -0.00032 -0.00028 0.00104
Li4 0.00096 -0.00055 -0.00128
Li5 -0.00093 -0.00025 -0.00098
Li6 -0.00005 0.00032 -0.00039
Li7 -0.00133 0.00206 0.00093
Li8 0.00034 -0.00031 0.00028
Li9 -0.00064 0.00023 0.00064
C1 -0.00017 -0.00098 0.00012
C2 -0.00053 -0.00056 -0.00009
C3 -0.00132 0.00193 0.00072
C4 0.00009 -0.00028 -0.00098
C5 -0.00092 0.00021 0.00154
C6 -0.00045 -0.00032 0.00177
C7 0.00073 -0.00052 -0.00039
C8 0.00046 -0.00146 -0.00067
C9 0.00066 0.00080 0.00077
C10 0.00081 -0.00004 0.00003
C11 0.00140 -0.00048 -0.00017
C12 0.00044 0.00113 -0.00069
Na1 0.00025 0.00036 0.00049
Na2 0.00033 -0.00007 -0.00061
Na3 0.00013 -0.00042 0.00091
Na4 -0.00048 -0.00144 0.00071
Na5 0.00015 0.00004 -0.00076
Na6 0.00058 -0.00005 -0.00070
Na7 -0.00033 -0.00015 -0.00035
Na8 -0.00057 0.00047 -0.00077
Na9 0.00007 -0.00037 -0.00002
Cu1 -0.00035 -0.00073 -0.00035
Cu2 0.00001 -0.00067 -0.00041
Cu3 -0.00090 0.00561 0.00148
Cu4 -0.00152 0.00821 -0.00061
Cu5 0.01041 0.00771 0.00606
Cu6 -0.00037 -0.00051 0.00023
Cu7 0.00474 0.00384 -0.00410
Cu8 0.01489 -0.00560 -0.00207
Cu9 -0.00081 0.00037 0.00477
Cu10 0.01770 -0.00711 -0.00215
Cu11 0.00022 -0.00044 0.00001
Cu12 0.00018 0.00158 0.00000
Ga1 -0.00053 0.00036 -0.00021
Ga2 0.00213 -0.00108 -0.00043
Ga3 -0.00036 -0.00726 -0.00419
Ga4 -0.00054 -0.00074 -0.00010
Ga5 -0.03527 -0.00215 0.05719
Ga6 0.00069 0.00258 -0.00087
Ga7 -0.00061 0.00003 0.00099
Ga8 0.00134 0.00173 -0.00376
Ga9 -0.00077 0.00129 -0.00062
In1 -0.00040 -0.00107 -0.00003
In2 -0.00137 -0.01912 -0.01283
In3 -0.00166 0.00044 0.00081
In4 0.00014 0.00025 -0.00094
In5 -0.01101 0.00416 -0.01016
In6 -0.00374 0.00069 -0.00276
In7 0.00739 0.00795 -0.02427
In8 -0.00068 -0.00108 -0.00195
In9 -0.00071 0.00173 -0.00017

Ga6 moved by 0.01500 0.00000 -0.00003; energy -182412.425648
Li1 0.00105 -0.00016 -0.00056
Li2 0.00137 0.00012 0.00144
Li3 -0.00068 -0.00025 0.00079
Li4 0.00097 -0.00050 -0.00121
Li5 -0.00093 -0.00023 -0.00085
Li6 -0.00004 0.00024 -0.00028
Li7 -0.00148 0.00185 0.00094
Li8 0.00032 -0.00038 0.00038
Li9 -0.00047 0.00011 0.00072
C1 -0.00016 -0.00084 -0.00008
C2 -0.00046 -0.00047 -0.00022
C3 -0.00146 0.00163 0.00092
C4 0.00009 -0.00023 -0.00107
C5 -0.00091 0.00012 0.00134
C6 -0.00034 -0.00045 0.00147
C7 0.00096 -0.00013 -0.00050
C8 0.00042 -0.00152 -0.00079
C9 0.00060 0.00090 0.00095
C10 0.00080 0.00013 -0.00007
C11 0.00126 -0.00038 -0.00022
C12 0.00061 0.00104 -0.00086
Na1 0.00028 0.00064 -0.00054
Na2 0.00034 0.00001 -0.00048
Na3 0.00035 -0.00031 0.00070
Na4 -0.00080 -0.00114 0.00068
Na5 0.00020 -0.00013 -0.00051
Na6 0.00016 0.00011 -0.00037
Na7 -0.00024 0.00004 -0.00020
Na8 -0.00053 0.00048 -0.00056
Na9 0.00024 -0.00038 -0.00002
Cu1 0.00693 0.01100 0.00704
Cu2 -0.00029 -0.00015 -0.00203
Cu3 0.00028 -0.00001 -0.00059
Cu4 0.00763 0.00836 -0.00691
Cu5 0.00072 0.00146 -0.00133
Cu6 -0.00313 -0.00151 -0.00177
Cu7 0.00089 -0.00035 0.00004
Cu8 0.00030 0.00001 -0.00045
Cu9 0.00062 0.00027 0.00040
Cu10 -0.00058 -0.00097 0.00044
Cu11 0.01930 -0.01160 -0.00875
Cu12 -0.00036 0.00027 0.00053
Ga1 0.02183 -0.00121 -0.00327
Ga2 0.00109 -0.00060 -0.00119
Ga3 0.00130 -0.00046 -0.00073
Ga4 0.00511 -0.00269 0.00453
Ga5 0.00087 0.00044 -0.00096
Ga6 -0.06679 0.00560 0.01879
Ga7 0.00338 -0.00572 -0.00795
Ga8 -0.00046 0.00227 -0.00182
Ga9 -0.00042 -0.00050 0.00024
In1 -0.00142 -0.00199 -0.00084
In2 0.00026 -0.00059 0.00133
In3 -0.00109 0.00005 0.00127
In4 0.00140 -0.00279 0.00204
In5 0.00066 0.00023 0.00030
In6 0.00258 -0.00019 -0.00031
In7 -0.00116 0.00298 0.00121
In8 -0.00094 -0.00169 -0.00065
In9 0.00001 0.00015 0.00044

Ga6 moved by -0.01500 0.00000 0.00003; energy -182412.425704
Li1 0.00105 -0.00019 -0.00059
Li2 0.00123 -0.00016 0.00153
Li3 -0.00055 -0.00004 0.00092
Li4 0.00095 -0.00054 -0.00118
Li5 -0.00093 -0.00028 -0.00088
Li6 -0.00008 0.00032 -0.00032
Li7 -0.00139 0.00199 0.00081
Li8 0.00035 -0.00032 0.00034
Li9 -0.00060 0.00022 0.00059
C1 -0.00014 -0.00084 -0.00001
C2 -0.00050 -0.00046 -0.00011
C3 -0.00160 0.00192 0.00071
C4 0.00009 -0.00021 -0.00113
C5 -0.00091 0.00015 0.00137
C6 -0.00045 -0.00022 0.00163
C7 0.00058 -0.00047 -0.00049
C8 0.00052 -0.00144 -0.00082
C9 0.00072 0.00064 0.00047
C10 0.00073 -0.00012 0.00011
C11 0.00144 -0.00042 -0.00030
C12 0.00042 0.00106 -0.00073
Na1 0.00026 -0.00019 0.00149
Na2 0.00031 0.00000 -0.00057
Na3 0.00020 -0.00037 0.00077
Na4 -0.00063 -0.00132 0.00076
Na5 0.00019 -0.00007 -0.00070
Na6 0.00098 0.00016 -0.00101
Na7 -0.00036 -0.00018 -0.00024
Na8 -0.00053 0.00044 -0.00061
Na9 0.00002 -0.00029 -0.00004
Cu1 -0.00731 -0.01085 -0.00674
Cu2 -0.00007 0.00037 0.00150
Cu3 0.00046 -0.00023 0.00036
Cu4 -0.00882 -0.00863 0.00743
Cu5 0.00102 -0.00028 0.00159
Cu6 0.00252 0.00009 0.00220
Cu7 0.00126 -0.00075 0.00017
Cu8 -0.00126 0.00099 -0.00037
Cu9 -0.00072 -0.00053 -0.00031
Cu10 0.00019 0.00098 -0.00145
Cu11 -0.01971 0.01230 0.00992
Cu12 -0.00031 0.00073 0.00088
Ga1 -0.02126 0.00121 0.00216
Ga2 0.00194 -0.00120 -0.00060
Ga3 -0.00096 -0.00117 0.00053
Ga4 -0.00578 0.00155 -0.00227
Ga5 0.00001 -0.00031 0.00049
Ga6 0.06648 -0.00496 -0.02086
Ga7 -0.00314 0.00713 0.00879
Ga8 -0.00073 0.00150 -0.00126
Ga9 -0.00034 0.00073 -0.00059
In1 0.00098 0.00132 0.00131
In2 -0.00099 0.00045 0.00065
In3 -0.00149 -0.00095 0.00025
In4 -0.00097 0.00260 -0.00484
In5 0.00054 0.00020 -0.00044
In6 -0.00229 -0.00044 0.00056
In7 0.00121 -0.00273 -0.00063
In8 -0.00054 0.00127 -0.00028
In9 -0.00127 0.00083 0.00004

Ga6 moved by -0.00302 0.01469 0.00002; energy -182412.425720
Li1 0.00107 -0.00024 -0.00052
Li2 0.00142 -0.00015 0.00162
Li3 -0.00064 -0.00020 0.00072
Li4 0.00097 -0.00050 -0.00112
Li5 -0.00095 -0.00032 -0.00082
Li6 -0.00006 0.00032 -0.00030
Li7 -0.00141 0.00197 0.00082
Li8 0.00034 -0.00033 0.00035
Li9 -0.00055 0.00018 0.00054
C1 -0.00013 -0.00077 0.00003
C2 -0.00052 -0.00040 -0.00010
C3 -0.00161 0.00179 0.00081
C4 0.00007 -0.00020 -0.00121
C5 -0.00081 0.00002 0.00111
C6 -0.00040 -0.00014 0.00155
C7 0.00074 -0.00024 -0.00042
C8 0.00048 -0.00150 -0.00087
C9 0.00071 0.00069 0.00051
C10 0.00065 -0.00018 0.00019
C11 0.00141 -0.00045 -0.00027
C12 0.00051 0.00103 -0.00077
Na1 0.00039 -0.00017 0.00047
Na2 0.00025 0.00009 -0.00054
Na3 0.00030 -0.00029 0.00078
Na4 -0.00076 -0.00121 0.00077
Na5 0.00022 -0.00014 -0.00079
Na6 0.00084 0.00006 -0.00043
Na7 -0.00019 -0.00011 -0.00009
Na8 -0.00053 0.00047 -0.00050
Na9 0.00018 -0.00025 0.00002
Cu1 0.00850 0.00540 0.00466
Cu2 -0.00005 -0.00012 0.00055
Cu3 -0.00002 -0.00021 -0.00017
Cu4 0.00419 0.00214 -0.00217
Cu5 0.00076 0.00005 0.00114
Cu6 -0.00007 -0.00235 0.00265
Cu7 0.00124 -0.00081 0.00009
Cu8 -0.00015 0.00017 -0.00085
Cu9 -0.00049 0.00179 0.00093
Cu10 -0.00083 0.00040 -0.00069
Cu11 -0.01691 0.00748 0.00872
Cu12 -0.00044 0.00114 0.00104
Ga1 -0.00827 -0.00189 -0.00028
Ga2 0.00152 -0.00128 -0.00095
Ga3 0.00078 0.00181 0.00006
Ga4 -0.00267 -0.00031 0.00004
Ga5 0.00120 0.00179 -0.00164
Ga6 0.01880 -0.05830 -0.02480
Ga7 -0.00651 0.00658 0.01188
Ga8 -0.00081 0.00201 -0.00187
Ga9 -0.00058 0.00101 0.00147
In1 0.00185 0.01213 -0.00211
In2 -0.00026 0.00032 0.00055
In3 -0.00107 -0.00069 0.00040
In4 -0.00281 0.00077 -0.00484
In5 0.00020 0.00008 0.00040
In6 -0.00128 0.00228 0.00026
In7 0.00446 0.01896 0.00384
In8 -0.00195 -0.00015 -0.00026
In9 -0.00032 0.00097 0.00037

Ga6 moved by 0.00302 -0.01469 -0.00002; energy -182412.425707
Li1 0.00104 -0.00011 -0.00063
Li2 0.00118 0.00011 0.00135
Li3 -0.00059 -0.00009 0.00099
Li4 0.00094 -0.00054 -0.00127
Li5 -0.00091 -0.00019 -0.00091
Li6 -0.00005 0.00024 -0.00031
Li7 -0.00145 0.00188 0.00092
Li8 0.00033 -0.00037 0.00037
Li9 -0.00052 0.00015 0.00077
C1 -0.00018 -0.00091 -0.00012
C2 -0.00044 -0.00052 -0.00023
C3 -0.00145 0.00177 0.00082
C4 0.00010 -0.00024 -0.00099
C5 -0.00102 0.00025 0.00160
C6 -0.00039 -0.00053 0.00155
C7 0.00080 -0.00036 -0.00057
C8 0.00046 -0.00146 -0.00074
C9 0.00062 0.00085 0.00091
C10 0.00087 0.00018 -0.00014
C11 0.00128 -0.00035 -0.00024
C12 0.00052 0.00108 -0.00081
Na1 0.00015 0.00062 0.00049
Na2 0.00040 -0.00008 -0.00051
Na3 0.00025 -0.00039 0.00068
Na4 -0.00067 -0.00124 0.00067
Na5 0.00018 -0.00006 -0.00042
Na6 0.00029 0.00021 -0.00096
Na7 -0.00041 -0.00004 -0.00034
Na8 -0.00052 0.00045 -0.00067
Na9 0.00008 -0.00042 -0.00009
Cu1 -0.00889 -0.00569 -0.00458
Cu2 -0.00031 0.00034 -0.00107
Cu3 0.00074 -0.00003 -0.00007
Cu4 -0.00506 -0.00195 0.00228
Cu5 0.00101 0.00103 -0.00080
Cu6 -0.00054 0.00090 -0.00227
Cu7 0.00091 -0.00030 0.00010
Cu8 -0.00080 0.00080 0.00004
Cu9 0.00036 -0.00201 -0.00082
Cu10 0.00044 -0.00040 -0.00031
Cu11 0.01669 -0.00738 -0.00786
Cu12 -0.00024 -0.00014 0.00037
Ga1 0.00771 0.00198 -0.00063
Ga2 0.00153 -0.00053 -0.00083
Ga3 -0.00044 -0.00343 -0.00025
Ga4 0.00193 -0.00075 0.00208
Ga5 -0.00033 -0.00169 0.00120
Ga6 -0.01838 0.05986 0.02409
Ga7 0.00704 -0.00516 -0.01133
Ga8 -0.00038 0.00175 -0.00121
Ga9 -0.00021 -0.00075 -0.00180
In1 -0.00216 -0.01205 0.00245
In2 -0.00048 -0.00045 0.00141
In3 -0.00151 -0.00021 0.00112
In4 0.00315 -0.00101 0.00202
In5 0.00099 0.00033 -0.00053
In6 0.00159 -0.00293 0.00001
In7 -0.00475 -0.01974 -0.00344
In8 0.00048 -0.00028 -0.00068
In9 -0.00094 0.00003 0.00012

Ga6 moved by -0.00187 -0.00097 0.01485; energy -182412.425521
Li1 0.00103 -0.00019 -0.00065
Li2 0.00123 -0.00003 0.00148
Li3 -0.00050 -0.00003 0.00083
Li4 0.00097 -0.00047 -0.00136
Li5 -0.00092 -0.00027 -0.00093
Li6 -0.00001 0.00024 -0.00038
Li7 -0.00139 0.00207 0.00079
Li8 0.00031 -0.00037 0.00029
Li9 -0.00063 0.00025 0.00043
C1 -0.00014 -0.00076 -0.00020
C2 -0.00041 -0.00049 -0.00008
C3 -0.00144 0.00169 0.00095
C4 0.00009 -0.00013 -0.00089
C5 -0.00105 0.00010 0.00157
C6 -0.00032 -0.00041 0.00152
C7 0.00063 -0.00038 -0.00016
C8 0.00054 -0.00151 -0.00076
C9 0.00061 0.00090 0.00097
C10 0.00081 -0.00002 0.00014
C11 0.00132 -0.00056 -0.00017
C12 0.00055 0.00122 -0.00071
Na1 -0.00023 -0.00002 0.00140
Na2 0.00033 -0.00002 -0.00058
Na3 0.00016 -0.00045 0.00061
Na4 -0.00063 -0.00138 0.00060
Na5 0.00033 -0.00030 -0.00061
Na6 0.00109 0.00019 -0.00053
Na7 -0.00048 0.00015 -0.00076
Na8 -0.00054 0.00051 -0.00077
Na9 0.00006 -0.00071 0.00004
Cu1 0.00613 0.00600 0.00344
Cu2 -0.00130 0.00057 0.00131
Cu3 0.00017 -0.00021 -0.00020
Cu4 -0.00977 -0.00697 0.00634
Cu5 0.00108 -0.00068 0.00071
Cu6 -0.00172 0.00201 0.03160
Cu7 0.00120 -0.00075 -0.00003
Cu8 -0.00094 0.00094 -0.00014
Cu9 -0.00051 0.00079 -0.00031
Cu10 0.00034 0.00046 -0.00054
Cu11 -0.01201 0.00765 0.00389
Cu12 -0.00048 0.00049 0.00116
Ga1 -0.00793 -0.00032 -0.00362
Ga2 0.00178 -0.00171 -0.00055
Ga3 -0.00009 -0.00054 0.00039
Ga4 0.00291 -0.00152 0.00481
Ga5 -0.00005 -0.00104 0.00017
Ga6 0.02749 -0.01647 -0.07113
Ga7 -0.00679 0.00973 0.01819
Ga8 -0.00003 0.00147 -0.00105
Ga9 -0.00030 0.00258 0.00019
In1 -0.00104 -0.00304 0.00002
In2 -0.00059 -0.00083 0.00254
In3 -0.00150 -0.00047 0.00074
In4 0.00253 -0.00097 0.00189
In5 0.00038 0.00149 0.00039
In6 -0.00031 -0.00152 -0.00025
In7 0.00217 0.00370 -0.00229
In8 -0.00079 -0.00056 -0.00033
In9 -0.00139 0.00087 0.00060

Ga6 moved by 0.00187 0.00097 -0.01485; energy -182412.425764
Li1 0.00107 -0.00017 -0.00049
Li2 0.00137 -0.00001 0.00150
Li3 -0.00073 -0.00026 0.00088
Li4 0.00094 -0.00057 -0.00103
Li5 -0.00095 -0.00024 -0.00079
Li6 -0.00010 0.00033 -0.00022
Li7 -0.00148 0.00178 0.00096
Li8 0.00036 -0.00033 0.00044
Li9 -0.00043 0.00008 0.00088
C1 -0.00016 -0.00092 0.00011
C2 -0.00056 -0.00044 -0.00026
C3 -0.00162 0.00187 0.00068
C4 0.00008 -0.00032 -0.00131
C5 -0.00077 0.00016 0.00114
C6 -0.00046 -0.00025 0.00158
C7 0.00091 -0.00022 -0.00083
C8 0.00040 -0.00145 -0.00085
C9 0.00072 0.00064 0.00044
C10 0.00071 0.00002 -0.00010
C11 0.00137 -0.00024 -0.00035
C12 0.00048 0.00088 -0.00087
Na1 0.00079 0.00049 -0.00050
Na2 0.00031 0.00003 -0.00048
Na3 0.00039 -0.00023 0.00087
Na4 -0.00080 -0.00107 0.00085
Na5 0.00006 0.00010 -0.00060
Na6 0.00004 0.00008 -0.00086
Na7 -0.00012 -0.00029 0.00033
Na8 -0.00051 0.00041 -0.00040
Na9 0.00020 0.00005 -0.00011
Cu1 -0.00674 -0.00637 -0.00361
Cu2 0.00093 -0.00033 -0.00183
Cu3 0.00055 -0.00004 -0.00003
Cu4 0.00850 0.00680 -0.00608
Cu5 0.00067 0.00175 -0.00035
Cu6 0.00103 -0.00327 -0.02875
Cu7 0.00094 -0.00036 0.00023
Cu8 -0.00003 0.00004 -0.00071
Cu9 0.00040 -0.00105 0.00042
Cu10 -0.00073 -0.00045 -0.00047
Cu11 0.01230 -0.00757 -0.00342
Cu12 -0.00020 0.00052 0.00027
Ga1 0.00744 0.00039 0.00278
Ga2 0.00127 -0.00011 -0.00121
Ga3 0.00042 -0.00113 -0.00058
Ga4 -0.00355 0.00043 -0.00263
Ga5 0.00092 0.00116 -0.00064
Ga6 -0.02746 0.01842 0.06809
Ga7 0.00754 -0.00880 -0.01784
Ga8 -0.00118 0.00229 -0.00202
Ga9 -0.00049 -0.00230 -0.00053
In1 0.00063 0.00243 0.00046
In2 -0.00017 0.00068 -0.00052
In3 -0.00108 -0.00043 0.00081
In4 -0.00213 0.00073 -0.00459
In5 0.00081 -0.00105 -0.00052
In6 0.00061 0.00094 0.00048
In7 -0.00217 -0.00347 0.00290
In8 -0.00069 0.00013 -0.00061
In9 0.00013 0.00011 -0.00013

Ga7 moved by 0.01500 0.00000 -0.00003; energy -182412.425901
Li1 0.00102 -0.00012 -0.00053
Li2 0.00155 -0.00005 0.00129
Li3 -0.00069 -0.00035 0.00083
Li4 0.00094 -0.00058 -0.00112
Li5 -0.00092 -0.00020 -0.00098
Li6 -0.00006 0.00033 -0.00032
Li7 -0.00156 0.00186 0.00076
Li8 0.00036 -0.00033 0.00035
Li9 -0.00040 0.00011 0.00059
C1 -0.00016 -0.00114 0.00016
C2 -0.00064 -0.00046 -0.00031
C3 -0.00164 0.00178 0.00083
C4 0.00012 -0.00025 -0.00111
C5 -0.00020 0.00008 0.00051
C6 0.00040 -0.00054 0.00261
C7 0.00096 -0.00007 -0.00045
C8 0.00040 -0.00151 -0.00080
C9 0.00050 0.00090 0.00049
C10 0.00069 -0.00005 0.00010
C11 0.00126 -0.00038 -0.00021
C12 0.00060 0.00100 -0.00073
Na1 -0.00022 0.00164 0.00017
Na2 0.00014 0.00005 -0.00038
Na3 0.00033 -0.00018 0.00065
Na4 -0.00080 -0.00105 0.00058
Na5 -0.00008 0.00007 -0.00060
Na6 0.00593 0.00015 -0.00129
Na7 0.00074 -0.00051 -0.00023
Na8 -0.00050 0.00038 -0.00053
Na9 0.00035 0.00038 0.00035
Cu1 -0.00050 -0.00025 0.00054
Cu2 0.00002 -0.00022 -0.00005
Cu3 0.00035 0.00038 -0.00029
Cu4 0.00077 0.00020 -0.00056
Cu5 0.00107 0.00066 0.00017
Cu6 0.00025 -0.00026 0.00100
Cu7 0.00114 -0.00025 0.00010
Cu8 -0.00053 0.00049 -0.00023
Cu9 -0.00003 0.00011 -0.00108
Cu10 0.00036 0.00023 -0.00085
Cu11 -0.00116 -0.00135 -0.00062
Cu12 -0.00006 0.00043 0.00049
Ga1 0.01487 0.01505 0.01762
Ga2 0.00121 -0.00038 -0.00071
Ga3 -0.00054 -0.00160 -0.00042
Ga4 0.00004 -0.00044 0.00108
Ga5 0.00006 -0.00060 0.00042
Ga6 0.00316 -0.00544 -0.00773
Ga7 -0.04586 -0.02123 0.00019
Ga8 -0.00034 0.00167 -0.00288
Ga9 -0.00039 0.00002 -0.00027
In1 0.00023 -0.00010 0.00028
In2 0.00012 -0.00003 0.00085
In3 -0.00110 -0.00033 0.00109
In4 0.00229 0.00200 -0.00136
In5 0.00058 -0.00013 0.00059
In6 0.00125 -0.00627 0.00661
In7 0.01308 0.01520 -0.01408
In8 0.00168 0.00081 -0.00060
In9 -0.00040 0.00068 -0.00001

Ga7 moved by -0.01500 0.00000 0.00003; energy -182412.425764
Li1 0.00108 -0.00023 -0.00061
Li2 0.00105 0.00001 0.00169
Li3 -0.00054 0.00007 0.00089
Li4 0.00098 -0.00046 -0.00127
Li5 -0.00094 -0.00031 -0.00075
Li6 -0.00005 0.00023 -0.00029
Li7 -0.00130 0.00199 0.00099
Li8 0.00031 -0.00037 0.00037
Li9 -0.00067 0.00022 0.00072
C1 -0.00014 -0.00053 -0.00025
C2 -0.00032 -0.00047 -0.00002
C3 -0.00142 0.00177 0.00080
C4 0.00006 -0.00020 -0.00109
C5 -0.00162 0.00018 0.00219
C6 -0.00119 -0.00013 0.00047
C7 0.00058 -0.00053 -0.00055
C8 0.00055 -0.00145 -0.00081
C9 0.00082 0.00064 0.00093
C10 0.00084 0.00006 -0.00006
C11 0.00144 -0.00042 -0.00031
C12 0.00043 0.00111 -0.00086
Na1 0.00074 -0.00126 0.00081
Na2 0.00051 -0.00003 -0.00067
Na3 0.00022 -0.00051 0.00082
Na4 -0.00063 -0.00140 0.00086
Na5 0.00048 -0.00028 -0.00060
Na6 -0.00474 0.00011 -0.00029
Na7 -0.00135 0.00037 -0.00014
Na8 -0.00055 0.00054 -0.00064
Na9 -0.00008 -0.00102 -0.00040
Cu1 -0.00017 -0.00016 -0.00067
Cu2 -0.00040 0.00046 -0.00048
Cu3 0.00038 -0.00062 0.00004
Cu4 -0.00158 -0.00004 0.00067
Cu5 0.00069 0.00049 0.00011
Cu6 -0.00086 -0.00115 -0.00041
Cu7 0.00101 -0.00085 0.00009
Cu8 -0.00042 0.00049 -0.00062
Cu9 -0.00008 -0.00038 0.00120
Cu10 -0.00074 -0.00022 -0.00016
Cu11 0.00176 0.00125 0.00109
Cu12 -0.00062 0.00058 0.00093
Ga1 -0.01496 -0.01442 -0.01779
Ga2 0.00183 -0.00142 -0.00107
Ga3 0.00085 -0.00005 0.00024
Ga4 -0.00076 -0.00065 0.00106
Ga5 0.00080 0.00071 -0.00090
Ga6 -0.00337 0.00708 0.00680
Ga7 0.04596 0.02275 -0.00069
Ga8 -0.00086 0.00211 -0.00020
Ga9 -0.00041 0.00025 -0.00007
In1 -0.00064 -0.00048 0.00019
In2 -0.00087 -0.00012 0.00114
In3 -0.00148 -0.00057 0.00042
In4 -0.00180 -0.00229 -0.00132
In5 0.00061 0.00054 -0.00072
In6 -0.00095 0.00556 -0.00619
In7 -0.01340 -0.01559 0.01523
In8 -0.00317 -0.00127 -0.00035
In9 -0.00085 0.00030 0.00050

Ga7 moved by -0.00302 0.01469 0.00002; energy -182412.425864
Li1 0.00096 -0.00007 -0.00037
Li2 0.00125 0.00007 0.00151
Li3 -0.00059 -0.00013 0.00083
Li4 0.00108 -0.00039 -0.00135
Li5 -0.00083 -0.00019 -0.00056
Li6 0.00020 -0.00005 -0.00021
Li7 -0.00142 0.00196 0.00084
Li8 0.00011 -0.00057 0.00045
Li9 -0.00052 0.00019 0.00082
C1 -0.00014 0.00008 -0.00096
C2 -0.00042 -0.00007 -0.00055
C3 -0.00152 0.00167 0.00084
C4 0.00008 -0.00030 -0.00115
C5 -0.00122 -0.00015 0.00203
C6 -0.00079 -0.00049 0.00079
C7 0.00077 -0.00029 -0.00054
C8 0.00041 -0.00138 -0.00080
C9 0.00051 0.00118 0.00203
C10 0.00098 0.00043 -0.00005
C11 0.00127 -0.00031 -0.00036
C12 0.00059 0.00108 -0.00094
Na1 0.00100 0.00974 -0.00497
Na2 0.00041 -0.00035 -0.00073
Na3 0.00024 -0.00044 0.00079
Na4 -0.00071 -0.00131 0.00081
Na5 0.00037 -0.00051 -0.00039
Na6 0.00040 0.00055 -0.00048
Na7 -0.00090 0.00145 0.00038
Na8 -0.00061 0.00058 -0.00068
Na9 0.00043 0.00337 0.00254
Cu1 -0.00020 0.00061 0.00115
Cu2 -0.00029 0.00013 0.00013
Cu3 0.00116 -0.00017 0.00014
Cu4 -0.00098 0.00003 -0.00005
Cu5 0.00098 0.00046 -0.00065
Cu6 -0.00046 -0.00010 -0.00116
Cu7 0.00122 -0.00029 0.00009
Cu8 -0.00024 0.00098 -0.00120
Cu9 0.00054 -0.00103 0.00127
Cu10 -0.00018 0.00038 0.00069
Cu11 0.00009 -0.00030 -0.00123
Cu12 -0.00038 0.00056 0.00119
Ga1 0.01189 0.00519 0.00996
Ga2 0.00173 -0.00075 -0.00098
Ga3 -0.00099 -0.00119 0.00002
Ga4 -0.00036 -0.00024 0.00095
Ga5 -0.00006 0.00046 0.00029
Ga6 -0.00716 0.00667 0.00981
Ga7 -0.01209 -0.04366 -0.00146
Ga8 -0.00079 0.00171 -0.00133
Ga9 -0.00062 0.00052 -0.00018
In1 -0.00011 0.00077 0.00083
In2 -0.00013 -0.00001 0.00077
In3 -0.00112 -0.00054 0.00049
In4 0.00134 0.00129 -0.00253
In5 0.00027 0.00037 -0.00010
In6 -0.00439 0.00495 -0.00737
In7 0.01073 0.00613 -0.00917
In8 -0.00005 0.00134 0.00005
In9 -0.00073 0.00037 0.00001

Ga7 moved by 0.00302 -0.01469 -0.00002; energy -182412.425875
Li1 0.00114 -0.00028 -0.00077
Li2 0.00135 -0.00011 0.00147
Li3 -0.00064 -0.00016 0.00089
Li4 0.00083 -0.00065 -0.00103
Li5 -0.00104 -0.00032 -0.00116
Li6 -0.00031 0.00061 -0.00039
Li7 -0.00144 0.00189 0.00091
Li8 0.00056 -0.00014 0.00028
Li9 -0.00055 0.00014 0.00049
C1 -0.00017 -0.00175 0.00086
C2 -0.00054 -0.00086 0.00022
C3 -0.00154 0.00189 0.00079
C4 0.00010 -0.00014 -0.00104
C5 -0.00061 0.00042 0.00069
C6 0.00001 -0.00019 0.00231
C7 0.00077 -0.00032 -0.00045
C8 0.00053 -0.00159 -0.00082
C9 0.00082 0.00036 -0.00063
C10 0.00055 -0.00043 0.00009
C11 0.00143 -0.00050 -0.00015
C12 0.00044 0.00102 -0.00064
Na1 -0.00041 -0.00886 0.00571
Na2 0.00024 0.00036 -0.00032
Na3 0.00031 -0.00024 0.00068
Na4 -0.00072 -0.00114 0.00063
Na5 0.00003 0.00031 -0.00082
Na6 0.00074 -0.00026 -0.00090
Na7 0.00029 -0.00158 -0.00076
Na8 -0.00045 0.00033 -0.00049
Na9 -0.00022 -0.00428 -0.00272
Cu1 -0.00046 -0.00100 -0.00122
Cu2 -0.00009 0.00010 -0.00067
Cu3 -0.00043 -0.00007 -0.00037
Cu4 0.00018 0.00012 0.00009
Cu5 0.00077 0.00070 0.00092
Cu6 -0.00014 -0.00130 0.00174
Cu7 0.00093 -0.00081 0.00012
Cu8 -0.00073 -0.00001 0.00039
Cu9 -0.00065 0.00077 -0.00117
Cu10 -0.00020 -0.00037 -0.00170
Cu11 0.00051 0.00021 0.00171
Cu12 -0.00031 0.00046 0.00024
Ga1 -0.01225 -0.00520 -0.01076
Ga2 0.00131 -0.00106 -0.00080
Ga3 0.00131 -0.00047 -0.00019
Ga4 -0.00036 -0.00086 0.00118
Ga5 0.00092 -0.00035 -0.00078
Ga6 0.00672 -0.00501 -0.01048
Ga7 0.01244 0.04501 0.00171
Ga8 -0.00041 0.00207 -0.00175
Ga9 -0.00017 -0.00026 -0.00016
In1 -0.00033 -0.00135 -0.00037
In2 -0.00062 -0.00014 0.00121
In3 -0.00146 -0.00035 0.00103
In4 -0.00084 -0.00160 -0.00014
In5 0.00093 0.00005 -0.00004
In6 0.00487 -0.00567 0.00797
In7 -0.01094 -0.00599 0.00991
In8 -0.00144 -0.00177 -0.00100
In9 -0.00053 0.00060 0.00047

Ga7 moved by -0.00187 -0.00097 0.01485; energy -182412.425655
Li1 0.00107 -0.00005 -0.00089
Li2 0.00144 -0.00007 0.00140
Li3 -0.00054 -0.00017 0.00064
Li4 0.00092 -0.00060 -0.00145
Li5 -0.00097 -0.00011 -0.00117
Li6 -0.00007 0.00027 -0.00049
Li7 -0.00115 0.00191 0.00059
Li8 0.00039 -0.00037 0.00019
Li9 -0.00079 0.00028 0.00048
C1 -0.00016 -0.00137 0.00025
C2 -0.00049 -0.00071 0.00004
C3 -0.00172 0.00183 0.00106
C4 0.00012 -0.00026 -0.00070
C5 -0.00132 0.00047 0.00187
C6 -0.00011 -0.00056 0.00206
C7 0.00062 -0.00033 -0.00033
C8 0.00055 -0.00145 -0.00060
C9 0.00050 0.00116 0.00115
C10 0.00092 0.00016 -0.00001
C11 0.00153 -0.00047 0.00014
C12 0.00040 0.00092 -0.00049
Na1 0.00002 -0.00549 0.00208
Na2 0.00037 -0.00014 -0.00033
Na3 0.00021 -0.00022 0.00059
Na4 -0.00074 -0.00113 0.00047
Na5 0.00011 0.00011 -0.00046
Na6 -0.00093 0.00010 0.00075
Na7 -0.00039 0.00005 0.00924
Na8 -0.00048 0.00035 -0.00081
Na9 0.00052 0.00232 0.00109
Cu1 -0.00024 0.00062 0.00057
Cu2 -0.00015 0.00044 0.00029
Cu3 0.00060 -0.00054 -0.00017
Cu4 -0.00042 0.00011 0.00166
Cu5 0.00053 0.00009 0.00243
Cu6 -0.00051 -0.00073 -0.00011
Cu7 0.00089 -0.00052 -0.00002
Cu8 -0.00036 -0.00001 0.00047
Cu9 -0.00061 0.00036 -0.00069
Cu10 -0.00079 -0.00003 -0.00159
Cu11 -0.00006 -0.00085 0.00003
Cu12 -0.00022 0.00055 0.00099
Ga1 0.01608 0.01155 0.01337
Ga2 0.00115 -0.00110 0.00015
Ga3 0.00070 -0.00120 -0.00001
Ga4 -0.00017 0.00063 0.00317
Ga5 0.00090 0.00074 -0.00073
Ga6 -0.00857 0.01155 0.01776
Ga7 0.00778 0.00528 -0.07997
Ga8 -0.00081 0.00217 -0.00213
Ga9 -0.00016 0.00062 -0.00008
In1 -0.00047 -0.00052 0.00010
In2 -0.00027 -0.00011 0.00159
In3 -0.00055 -0.00074 0.00038
In4 -0.00058 0.00063 -0.00096
In5 0.00034 0.00003 0.00038
In6 0.00662 -0.00839 0.01012
In7 -0.01933 -0.01730 0.01556
In8 -0.00077 -0.00029 0.00017
In9 -0.00041 0.00054 0.00099

Ga7 moved by 0.00187 0.00097 -0.01485; energy -182412.425485
Li1 0.00103 -0.00030 -0.00027
Li2 0.00117 0.00003 0.00157
Li3 -0.00070 -0.00013 0.00106
Li4 0.00099 -0.00045 -0.00094
Li5 -0.00089 -0.00039 -0.00057
Li6 -0.00004 0.00030 -0.00012
Li7 -0.00170 0.00194 0.00116
Li8 0.00028 -0.00034 0.00053
Li9 -0.00029 0.00005 0.00083
C1 -0.00015 -0.00032 -0.00034
C2 -0.00046 -0.00023 -0.00037
C3 -0.00135 0.00172 0.00058
C4 0.00005 -0.00019 -0.00148
C5 -0.00053 -0.00020 0.00086
C6 -0.00065 -0.00011 0.00105
C7 0.00092 -0.00027 -0.00065
C8 0.00040 -0.00151 -0.00101
C9 0.00082 0.00040 0.00028
C10 0.00061 -0.00015 0.00005
C11 0.00118 -0.00033 -0.00064
C12 0.00062 0.00119 -0.00109
Na1 0.00052 0.00606 -0.00109
Na2 0.00028 0.00015 -0.00071
Na3 0.00035 -0.00045 0.00088
Na4 -0.00069 -0.00131 0.00096
Na5 0.00028 -0.00031 -0.00074
Na6 0.00213 0.00017 -0.00211
Na7 -0.00024 -0.00021 -0.01023
Na8 -0.00057 0.00057 -0.00037
Na9 -0.00027 -0.00306 -0.00113
Cu1 -0.00043 -0.00101 -0.00068
Cu2 -0.00022 -0.00021 -0.00082
Cu3 0.00013 0.00027 -0.00009
Cu4 -0.00039 0.00005 -0.00160
Cu5 0.00122 0.00106 -0.00214
Cu6 -0.00011 -0.00067 0.00073
Cu7 0.00125 -0.00058 0.00022
Cu8 -0.00059 0.00097 -0.00131
Cu9 0.00049 -0.00062 0.00079
Cu10 0.00040 0.00004 0.00060
Cu11 0.00067 0.00073 0.00041
Cu12 -0.00047 0.00047 0.00043
Ga1 -0.01627 -0.01126 -0.01431
Ga2 0.00189 -0.00073 -0.00189
Ga3 -0.00038 -0.00046 -0.00017
Ga4 -0.00058 -0.00171 -0.00101
Ga5 -0.00005 -0.00063 0.00027
Ga6 0.00793 -0.00943 -0.01816
Ga7 -0.00712 -0.00375 0.08030
Ga8 -0.00037 0.00163 -0.00099
Ga9 -0.00061 -0.00034 -0.00027
In1 0.00006 -0.00005 0.00037
In2 -0.00046 -0.00003 0.00041
In3 -0.00203 -0.00017 0.00114
In4 0.00107 -0.00091 -0.00176
In5 0.00084 0.00040 -0.00051
In6 -0.00605 0.00750 -0.00959
In7 0.01867 0.01683 -0.01476
In8 -0.00074 -0.00015 -0.00111
In9 -0.00084 0.00043 -0.00049

Ga8 moved by 0.01500 0.00000 -0.00003; energy -182412.425623
Li1 0.00101 -0.00017 -0.00057
Li2 0.01200 -0.00507 0.00843
Li3 0.00043 0.00362 -0.00167
Li4 0.00079 -0.00040 -0.00113
Li5 -0.00092 -0.00024 -0.00097
Li6 -0.00014 0.00019 -0.00034
Li7 -0.00116 0.00165 0.00085
Li8 0.00043 -0.00044 0.00037
Li9 -0.00078 -0.00005 0.00057
C1 -0.00015 -0.00078 -0.00002
C2 -0.00046 -0.00038 -0.00016
C3 0.00067 0.00069 0.00074
C4 0.00003 0.00047 -0.00059
C5 -0.00086 0.00002 0.00134
C6 -0.00035 -0.00036 0.00157
C7 0.00078 0.00017 -0.00061
C8 0.00052 -0.00132 -0.00087
C9 0.00068 0.00074 0.00074
C10 0.00071 0.00006 0.00008
C11 0.00128 -0.00036 0.00011
C12 0.00045 0.00104 -0.00067
Na1 0.00030 0.00019 0.00046
Na2 0.00031 0.00003 -0.00055
Na3 0.00203 0.00413 0.00466
Na4 0.00449 -0.00475 -0.00515
Na5 0.00021 -0.00015 -0.00063
Na6 0.00050 0.00015 -0.00074
Na7 -0.00027 -0.00003 -0.00026
Na8 -0.00021 0.00046 -0.00054
Na9 0.00014 -0.00033 -0.00009
Cu1 -0.00007 -0.00006 0.00009
Cu2 0.00090 0.00086 -0.00117
Cu3 0.00029 -0.00112 -0.00080
Cu4 0.00010 0.00018 -0.00096
Cu5 0.00059 0.00053 0.00270
Cu6 -0.00180 -0.00162 0.00084
Cu7 -0.00099 -0.00781 -0.00373
Cu8 -0.00019 0.00045 -0.00030
Cu9 -0.00052 -0.00019 0.00010
Cu10 -0.00026 -0.00052 0.00089
Cu11 0.00007 -0.00007 -0.00033
Cu12 -0.00025 0.00172 -0.00061
Ga1 -0.00001 0.00025 -0.00076
Ga2 0.00423 -0.01529 0.00687
Ga3 0.00034 -0.00127 -0.00022
Ga4 -0.00026 -0.00032 0.00192
Ga5 0.00053 -0.00062 -0.00225
Ga6 0.00004 0.00057 0.00004
Ga7 0.00039 0.00064 0.00033
Ga8 -0.06754 0.00206 -0.00856
Ga9 -0.00010 0.00051 -0.00010
In1 -0.00011 -0.00068 -0.00014
In2 0.01983 0.01244 -0.00990
In3 -0.00012 0.00026 0.00007
In4 -0.00009 -0.00006 -0.00145
In5 0.02282 0.01077 0.01212
In6 0.00036 -0.00058 0.00036
In7 0.00070 0.00002 0.00015
In8 -0.00085 -0.00060 -0.00049
In9 -0.00047 0.00077 0.00090

Ga8 moved by -0.01500 0.00000 0.00003; energy -182412.425731
Li1 0.00109 -0.00018 -0.00058
Li2 -0.00893 0.00476 -0.00512
Li3 -0.00160 -0.00389 0.00337
Li4 0.00112 -0.00064 -0.00126
Li5 -0.00094 -0.00027 -0.00076
Li6 0.00002 0.00037 -0.00027
Li7 -0.00170 0.00220 0.00090
Li8 0.00024 -0.00026 0.00036
Li9 -0.00029 0.00038 0.00075
C1 -0.00015 -0.00090 -0.00008
C2 -0.00050 -0.00054 -0.00018
C3 -0.00373 0.00285 0.00086
C4 0.00014 -0.00090 -0.00160
C5 -0.00096 0.00025 0.00137
C6 -0.00044 -0.00031 0.00153
C7 0.00076 -0.00078 -0.00039
C8 0.00043 -0.00165 -0.00074
C9 0.00064 0.00080 0.00068
C10 0.00082 -0.00006 -0.00003
C11 0.00142 -0.00045 -0.00062
C12 0.00057 0.00107 -0.00091
Na1 0.00024 0.00026 0.00050
Na2 0.00034 -0.00002 -0.00051
Na3 -0.00151 -0.00474 -0.00314
Na4 -0.00602 0.00244 0.00677
Na5 0.00019 -0.00005 -0.00058
Na6 0.00064 0.00012 -0.00064
Na7 -0.00034 -0.00011 -0.00017
Na8 -0.00085 0.00046 -0.00062
Na9 0.00012 -0.00034 0.00003
Cu1 -0.00061 -0.00035 -0.00020
Cu2 -0.00129 -0.00064 0.00064
Cu3 0.00046 0.00088 0.00056
Cu4 -0.00089 -0.00003 0.00101
Cu5 0.00116 0.00062 -0.00243
Cu6 0.00119 0.00019 -0.00024
Cu7 0.00304 0.00674 0.00397
Cu8 -0.00078 0.00052 -0.00052
Cu9 0.00040 -0.00007 -0.00002
Cu10 -0.00011 0.00052 -0.00179
Cu11 0.00053 -0.00005 0.00080
Cu12 -0.00043 -0.00070 0.00202
Ga1 -0.00053 -0.00019 -0.00015
Ga2 -0.00107 0.01359 -0.00867
Ga3 -0.00003 -0.00040 0.00005
Ga4 -0.00046 -0.00075 0.00021
Ga5 0.00031 0.00072 0.00177
Ga6 -0.00023 0.00096 -0.00113
Ga7 -0.00013 0.00092 0.00072
Ga8 0.06598 0.00156 0.00609
Ga9 -0.00067 -0.00022 -0.00024
In1 -0.00030 0.00010 0.00060
In2 -0.01980 -0.01192 0.01126
In3 -0.00244 -0.00112 0.00145
In4 0.00057 -0.00022 -0.00120
In5 -0.02242 -0.01098 -0.01296
In6 -0.00006 -0.00002 -0.00010
In7 -0.00071 0.00011 0.00043
In8 -0.00064 0.00015 -0.00045
In9 -0.00082 0.00020 -0.00043

Ga8 moved by -0.00302 0.01469 0.00002; energy -182412.425438
Li1 0.00110 -0.00019 -0.00068
Li2 -0.00660 0.00372 -0.00277
Li3 0.00319 0.01274 -0.00442
Li4 0.00090 -0.00040 -0.00110
Li5 -0.00095 -0.00027 -0.00097
Li6 -0.00018 0.00023 -0.00024
Li7 -0.00152 0.00207 0.00088
Li8 0.00046 -0.00048 0.00040
Li9 -0.00054 -0.00004 0.00094
C1 -0.00014 -0.00085 -0.00002
C2 -0.00047 -0.00045 -0.00013
C3 -0.00139 0.00160 0.00107
C4 0.00024 -0.00036 -0.00113
C5 -0.00091 0.00013 0.00134
C6 -0.00040 -0.00030 0.00163
C7 0.00048 0.00008 -0.00065
C8 0.00062 -0.00136 -0.00100
C9 0.00068 0.00077 0.00063
C10 0.00073 0.00001 -0.00005
C11 0.00161 -0.00013 -0.00035
C12 0.00014 0.00144 -0.00060
Na1 0.00023 0.00029 0.00068
Na2 0.00032 0.00002 -0.00036
Na3 0.00446 0.00474 0.00714
Na4 -0.00534 0.00177 0.00632
Na5 0.00021 -0.00004 -0.00064
Na6 0.00058 0.00005 -0.00065
Na7 -0.00031 -0.00012 -0.00021
Na8 -0.00047 0.00071 -0.00028
Na9 0.00010 -0.00029 0.00005
Cu1 -0.00075 0.00013 -0.00022
Cu2 -0.00075 0.00149 -0.00002
Cu3 -0.00070 0.00020 -0.00085
Cu4 -0.00036 0.00053 -0.00038
Cu5 0.00029 0.00136 -0.00051
Cu6 -0.00112 -0.00141 0.00130
Cu7 -0.00664 0.02329 0.01352
Cu8 -0.00041 0.00028 0.00062
Cu9 0.00021 -0.00001 0.00109
Cu10 -0.00053 -0.00127 -0.00068
Cu11 0.00027 -0.00038 0.00053
Cu12 -0.00018 -0.00101 0.00320
Ga1 -0.00053 0.00046 -0.00121
Ga2 -0.01373 0.04072 -0.01756
Ga3 -0.00006 -0.00014 0.00010
Ga4 -0.00019 0.00039 -0.00026
Ga5 0.00077 0.00053 0.00038
Ga6 0.00024 0.00101 -0.00100
Ga7 -0.00014 0.00058 0.00079
Ga8 0.01339 -0.09765 -0.00243
Ga9 0.00001 0.00157 0.00079
In1 -0.00033 0.00004 -0.00014
In2 0.00787 0.00063 -0.00352
In3 -0.00155 0.00146 0.00005
In4 0.00019 -0.00009 -0.00122
In5 0.00832 0.00086 0.00354
In6 -0.00016 0.00040 0.00012
In7 0.00023 0.00023 0.00026
In8 -0.00070 -0.00046 -0.00084
In9 0.00023 0.00116 -0.00026

Ga8 moved by 0.00302 -0.01469 -0.00002; energy -182412.425417
Li1 0.00100 -0.00016 -0.00047
Li2 0.00939 -0.00373 0.00587
Li3 -0.00468 -0.01356 0.00639
Li4 0.00102 -0.00064 -0.00128
Li5 -0.00091 -0.00024 -0.00076
Li6 0.00006 0.00033 -0.00036
Li7 -0.00133 0.00178 0.00087
Li8 0.00021 -0.00023 0.00032
Li9 -0.00054 0.00037 0.00037
C1 -0.00016 -0.00083 -0.00007
C2 -0.00050 -0.00048 -0.00020
C3 -0.00167 0.00196 0.00056
C4 -0.00006 -0.00009 -0.00107
C5 -0.00091 0.00014 0.00138
C6 -0.00038 -0.00037 0.00147
C7 0.00105 -0.00068 -0.00035
C8 0.00032 -0.00161 -0.00060
C9 0.00065 0.00077 0.00079
C10 0.00079 -0.00001 0.00010
C11 0.00109 -0.00067 -0.00016
C12 0.00088 0.00067 -0.00098
Na1 0.00031 0.00015 0.00027
Na2 0.00033 -0.00001 -0.00069
Na3 -0.00380 -0.00535 -0.00552
Na4 0.00382 -0.00421 -0.00475
Na5 0.00018 -0.00016 -0.00056
Na6 0.00056 0.00023 -0.00074
Na7 -0.00030 -0.00002 -0.00022
Na8 -0.00059 0.00021 -0.00090
Na9 0.00015 -0.00038 -0.00011
Cu1 0.00008 -0.00053 0.00011
Cu2 0.00037 -0.00123 -0.00053
Cu3 0.00146 -0.00048 0.00057
Cu4 -0.00044 -0.00038 0.00045
Cu5 0.00146 -0.00022 0.00078
Cu6 0.00050 0.00000 -0.00071
Cu7 0.00923 -0.02590 -0.01458
Cu8 -0.00056 0.00070 -0.00143
Cu9 -0.00033 -0.00024 -0.00100
Cu10 0.00015 0.00126 -0.00022
Cu11 0.00033 0.00027 -0.00008
Cu12 -0.00049 0.00199 -0.00181
Ga1 0.00000 -0.00041 0.00029
Ga2 0.01585 -0.04012 0.01472
Ga3 0.00038 -0.00155 -0.00025
Ga4 -0.00054 -0.00147 0.00237
Ga5 0.00009 -0.00040 -0.00087
Ga6 -0.00045 0.00051 -0.00008
Ga7 0.00040 0.00098 0.00026
Ga8 -0.01410 0.10085 0.00089
Ga9 -0.00081 -0.00129 -0.00117
In1 -0.00009 -0.00061 0.00061
In2 -0.00861 -0.00085 0.00554
In3 -0.00101 -0.00234 0.00147
In4 0.00030 -0.00020 -0.00145
In5 -0.00707 -0.00030 -0.00360
In6 0.00045 -0.00099 0.00012
In7 -0.00024 -0.00008 0.00033
In8 -0.00078 0.00000 -0.00009
In9 -0.00150 -0.00019 0.00077

Ga8 moved by -0.00187 -0.00097 0.01485; energy -182412.425579
Li1 0.00097 -0.00070 -0.00112
Li2 0.00693 -0.00133 0.00530
Li3 -0.00281 -0.00669 0.00420
Li4 0.00110 -0.00002 -0.00191
Li5 -0.00083 -0.00080 -0.00130
Li6 0.00005 0.00033 -0.00044
Li7 -0.00149 0.00217 0.00164
Li8 0.00028 -0.00028 0.00018
Li9 -0.00033 0.00055 0.00169
C1 -0.00014 -0.00061 0.00052
C2 -0.00062 -0.00035 0.00014
C3 0.00048 0.00107 0.00161
C4 -0.00007 0.00066 -0.00028
C5 -0.00082 0.00008 0.00213
C6 -0.00062 -0.00014 0.00211
C7 0.00024 -0.00201 -0.00032
C8 0.00057 -0.00222 -0.00071
C9 0.00065 0.00056 0.00130
C10 0.00084 -0.00007 0.00033
C11 0.00116 -0.00040 -0.00051
C12 0.00046 0.00279 -0.00016
Na1 0.00031 0.00010 -0.00009
Na2 0.00040 0.00008 -0.00104
Na3 0.00289 0.00427 0.00631
Na4 -0.00605 0.00203 0.00745
Na5 0.00012 -0.00020 -0.00114
Na6 0.00077 0.00012 -0.00134
Na7 -0.00040 0.00007 -0.00084
Na8 -0.00107 0.00145 -0.00244
Na9 -0.00004 -0.00027 -0.00047
Cu1 -0.00028 -0.00018 -0.00021
Cu2 -0.00017 -0.00067 -0.00008
Cu3 0.00024 0.00038 0.00035
Cu4 -0.00105 -0.00022 0.00147
Cu5 0.00173 0.00013 -0.00001
Cu6 0.00013 -0.00055 0.00024
Cu7 -0.00364 0.01721 0.00902
Cu8 -0.00037 0.00057 0.00064
Cu9 0.00009 0.00019 0.00032
Cu10 0.00107 -0.00038 0.01917
Cu11 0.00038 0.00019 0.00035
Cu12 -0.00041 0.00140 0.00080
Ga1 0.00012 -0.00081 0.00100
Ga2 0.00926 -0.01762 0.00273
Ga3 0.00043 -0.00043 0.00026
Ga4 -0.00022 -0.00272 0.00194
Ga5 -0.00037 0.00021 0.00212
Ga6 -0.00042 0.00040 -0.00017
Ga7 -0.00121 0.00075 -0.00018
Ga8 0.00022 0.00529 -0.07152
Ga9 -0.00044 0.00096 -0.00001
In1 -0.00059 0.00009 0.00098
In2 -0.01947 -0.01123 0.00971
In3 -0.00183 0.00032 -0.00081
In4 -0.00009 0.00007 -0.00115
In5 0.01471 0.00624 0.00447
In6 -0.00041 0.00008 -0.00103
In7 0.00048 -0.00017 0.00082
In8 -0.00017 -0.00002 -0.00122
In9 -0.00065 0.00026 -0.00080

Ga8 moved by 0.00187 0.00097 -0.01485; energy -182412.425720
Li1 0.00114 0.00036 -0.00002
Li2 -0.00418 0.00121 -0.00242
Li3 0.00151 0.00617 -0.00255
Li4 0.00081 -0.00102 -0.00046
Li5 -0.00103 0.00030 -0.00042
Li6 -0.00017 0.00023 -0.00017
Li7 -0.00137 0.00167 0.00010
Li8 0.00039 -0.00042 0.00055
Li9 -0.00075 -0.00022 -0.00039
C1 -0.00017 -0.00107 -0.00062
C2 -0.00034 -0.00058 -0.00048
C3 -0.00360 0.00250 -0.00001
C4 0.00025 -0.00111 -0.00193
C5 -0.00101 0.00020 0.00057
C6 -0.00017 -0.00054 0.00098
C7 0.00131 0.00143 -0.00068
C8 0.00036 -0.00074 -0.00090
C9 0.00068 0.00099 0.00011
C10 0.00069 0.00007 -0.00030
C11 0.00154 -0.00040 0.00000
C12 0.00057 -0.00070 -0.00143
Na1 0.00022 0.00036 0.00105
Na2 0.00026 -0.00007 0.00000
Na3 -0.00223 -0.00474 -0.00480
Na4 0.00436 -0.00427 -0.00589
Na5 0.00027 0.00000 -0.00005
Na6 0.00037 0.00015 -0.00004
Na7 -0.00021 -0.00020 0.00042
Na8 0.00001 -0.00054 0.00130
Na9 0.00029 -0.00040 0.00041
Cu1 -0.00040 -0.00022 0.00010
Cu2 -0.00020 0.00090 -0.00047
Cu3 0.00050 -0.00063 -0.00060
Cu4 0.00026 0.00038 -0.00141
Cu5 0.00001 0.00101 0.00032
Cu6 -0.00076 -0.00087 0.00033
Cu7 0.00589 -0.01890 -0.00887
Cu8 -0.00056 0.00040 -0.00147
Cu9 -0.00022 -0.00046 -0.00018
Cu10 -0.00160 0.00040 -0.02169
Cu11 0.00023 -0.00031 0.00012
Cu12 -0.00028 -0.00041 0.00061
Ga1 -0.00067 0.00084 -0.00190
Ga2 -0.00631 0.01603 -0.00428
Ga3 -0.00013 -0.00125 -0.00044
Ga4 -0.00049 0.00168 0.00019
Ga5 0.00124 -0.00011 -0.00264
Ga6 0.00022 0.00115 -0.00092
Ga7 0.00148 0.00080 0.00128
Ga8 -0.00165 -0.00152 0.06968
Ga9 -0.00034 -0.00068 -0.00034
In1 0.00020 -0.00066 -0.00052
In2 0.01924 0.01140 -0.00772
In3 -0.00075 -0.00123 0.00234
In4 0.00057 -0.00038 -0.00154
In5 -0.01358 -0.00591 -0.00444
In6 0.00071 -0.00068 0.00121
In7 -0.00050 0.00030 -0.00023
In8 -0.00131 -0.00042 0.00025
In9 -0.00062 0.00074 0.00131

Ga9 moved by 0.01500 0.00000 -0.00003; energy -182412.425306
Li1 0.00106 -0.00016 -0.00057
Li2 0.00130 -0.00017 0.00147
Li3 -0.00057 -0.00026 0.00104
Li4 0.00095 -0.00053 -0.00120
Li5 -0.00094 -0.00023 -0.00086
Li6 -0.00007 0.00027 -0.00032
Li7 -0.00140 0.00196 0.00124
Li8 0.00034 -0.00035 0.00035
Li9 -0.00063 0.00035 0.00071
C1 -0.00012 -0.00087 -0.00009
C2 -0.00044 -0.00047 -0.00018
C3 -0.00160 0.00185 0.00078
C4 0.00010 -0.00022 -0.00108
C5 -0.00093 0.00009 0.00139
C6 -0.00034 -0.00039 0.00153
C7 0.00063 -0.00033 -0.00053
C8 0.00052 -0.00146 -0.00075
C9 0.00063 0.00080 0.00072
C10 0.00074 0.00005 0.00002
C11 0.00156 -0.00042 -0.00038
C12 0.00049 0.00097 -0.00079
Na1 0.00027 0.00028 0.00037
Na2 0.00028 -0.00002 -0.00057
Na3 0.00037 -0.00032 0.00083
Na4 -0.00068 -0.00119 0.00064
Na5 0.00023 -0.00011 -0.00058
Na6 0.00052 0.00020 -0.00074
Na7 -0.00030 -0.00007 -0.00027
Na8 -0.00049 0.00042 -0.00057
Na9 0.00018 -0.00038 -0.00006
Cu1 0.00306 -0.00195 -0.00138
Cu2 0.00888 0.00918 -0.00315
Cu3 0.04194 -0.00926 0.00418
Cu4 0.00025 0.00052 0.00041
Cu5 0.00083 0.00016 0.00006
Cu6 -0.00326 -0.01132 -0.00110
Cu7 0.00218 0.00032 0.00171
Cu8 -0.00005 -0.00654 0.00446
Cu9 0.01943 0.02055 -0.01650
Cu10 0.00061 0.00076 -0.00058
Cu11 0.00345 0.00404 0.00617
Cu12 0.03233 -0.01447 0.01533
Ga1 0.00002 0.00008 -0.00015
Ga2 0.00055 -0.00195 0.00033
Ga3 0.00265 -0.00086 0.00141
Ga4 0.00153 -0.00071 0.00023
Ga5 0.00286 -0.00120 0.00034
Ga6 -0.00015 0.00056 -0.00046
Ga7 0.00014 0.00054 0.00074
Ga8 -0.00031 0.00237 -0.00152
Ga9 -0.11793 0.01693 -0.00553
In1 -0.00115 -0.00027 -0.00145
In2 0.00045 0.00103 0.00058
In3 -0.00264 -0.00155 0.00204
In4 0.00084 -0.00032 -0.00171
In5 -0.00126 -0.00618 -0.00355
In6 0.00035 0.00015 -0.00009
In7 0.00010 0.00022 -0.00010
In8 -0.00057 -0.00054 0.00034
In9 0.00325 0.00042 -0.00261

Ga9 moved by -0.01500 0.00000 0.00003; energy -182412.425282
Li1 0.00104 -0.00019 -0.00057
Li2 0.00130 0.00014 0.00150
Li3 -0.00065 -0.00003 0.00068
Li4 0.00097 -0.00051 -0.00118
Li5 -0.00092 -0.00028 -0.00087
Li6 -0.00005 0.00029 -0.00029
Li7 -0.00146 0.00189 0.00050
Li8 0.00033 -0.00035 0.00038
Li9 -0.00044 -0.00002 0.00061
C1 -0.00018 -0.00081 -0.00001
C2 -0.00052 -0.00046 -0.00016
C3 -0.00146 0.00171 0.00085
C4 0.00008 -0.00022 -0.00112
C5 -0.00089 0.00018 0.00133
C6 -0.00045 -0.00028 0.00157
C7 0.00091 -0.00028 -0.00046
C8 0.00042 -0.00151 -0.00086
C9 0.00070 0.00074 0.00069
C10 0.00078 -0.00004 0.00002
C11 0.00114 -0.00038 -0.00013
C12 0.00054 0.00114 -0.00080
Na1 0.00027 0.00016 0.00058
Na2 0.00037 0.00003 -0.00049
Na3 0.00017 -0.00036 0.00063
Na4 -0.00075 -0.00126 0.00079
Na5 0.00017 -0.00009 -0.00063
Na6 0.00061 0.00008 -0.00064
Na7 -0.00031 -0.00006 -0.00016
Na8 -0.00056 0.00050 -0.00060
Na9 0.00008 -0.00029 0.00000
Cu1 -0.00355 0.00145 0.00109
Cu2 -0.00962 -0.00955 0.00280
Cu3 -0.04415 0.00974 -0.00479
Cu4 -0.00105 -0.00034 -0.00035
Cu5 0.00091 0.00100 0.00023
Cu6 0.00248 0.01018 0.00173
Cu7 0.00004 -0.00128 -0.00139
Cu8 -0.00082 0.00750 -0.00527
Cu9 -0.01890 -0.01981 0.01579
Cu10 -0.00101 -0.00078 -0.00043
Cu11 -0.00296 -0.00432 -0.00595
Cu12 -0.03118 0.01448 -0.01290
Ga1 -0.00055 -0.00005 -0.00077
Ga2 0.00250 0.00009 -0.00209
Ga3 -0.00229 -0.00080 -0.00162
Ga4 -0.00229 -0.00042 0.00189
Ga5 -0.00194 0.00140 -0.00084
Ga6 -0.00007 0.00096 -0.00061
Ga7 0.00012 0.00100 0.00031
Ga8 -0.00089 0.00141 -0.00155
Ga9 0.11785 -0.01697 0.00540
In1 0.00072 -0.00032 0.00193
In2 -0.00116 -0.00119 0.00140
In3 0.00004 0.00071 -0.00062
In4 -0.00036 0.00003 -0.00094
In5 0.00254 0.00660 0.00341
In6 -0.00008 -0.00072 0.00031
In7 -0.00010 -0.00009 0.00068
In8 -0.00092 0.00010 -0.00127
In9 -0.00455 0.00057 0.00323

Ga9 moved by -0.00302 0.01469 0.00002; energy -182412.425142
Li1 0.00104 -0.00017 -0.00058
Li2 0.00098 0.00023 0.00139
Li3 -0.00049 0.00001 0.00083
Li4 0.00100 -0.00053 -0.00121
Li5 -0.00091 -0.00024 -0.00086
Li6 -0.00002 0.00027 -0.00031
Li7 -0.00169 0.00195 0.00098
Li8 0.00029 -0.00035 0.00033
Li9 -0.00025 0.00014 0.00077
C1 -0.00015 -0.00082 -0.00007
C2 -0.00052 -0.00046 -0.00023
C3 -0.00160 0.00186 0.00082
C4 0.00010 -0.00035 -0.00111
C5 -0.00091 0.00015 0.00141
C6 -0.00042 -0.00034 0.00157
C7 0.00092 -0.00024 -0.00049
C8 0.00032 -0.00143 -0.00070
C9 0.00065 0.00076 0.00076
C10 0.00074 0.00004 0.00007
C11 0.00149 -0.00015 -0.00065
C12 0.00043 0.00092 -0.00079
Na1 0.00031 0.00007 0.00045
Na2 0.00032 -0.00005 -0.00060
Na3 0.00006 -0.00045 0.00084
Na4 -0.00053 -0.00138 0.00101
Na5 0.00014 -0.00006 -0.00056
Na6 0.00054 0.00018 -0.00060
Na7 -0.00030 -0.00002 -0.00015
Na8 -0.00059 0.00046 -0.00063
Na9 0.00012 -0.00030 0.00000
Cu1 -0.00136 0.00031 0.00056
Cu2 0.00815 0.00661 -0.00335
Cu3 -0.01833 0.00049 -0.00265
Cu4 -0.00014 0.00209 0.00059
Cu5 0.00012 0.00107 0.00011
Cu6 -0.01003 0.05391 0.00860
Cu7 0.00165 -0.00050 0.00102
Cu8 -0.00689 0.02029 -0.01562
Cu9 0.01514 0.00725 -0.00988
Cu10 -0.00005 0.00208 -0.00022
Cu11 0.00278 0.00104 0.00287
Cu12 -0.01960 0.00758 -0.00732
Ga1 -0.00031 -0.00008 -0.00080
Ga2 0.00074 0.00156 -0.00131
Ga3 -0.00017 -0.00177 -0.00023
Ga4 -0.00101 0.00145 0.00138
Ga5 -0.00084 0.00291 -0.00142
Ga6 -0.00069 0.00156 0.00181
Ga7 0.00001 0.00119 0.00096
Ga8 -0.00030 0.00330 -0.00059
Ga9 0.03983 -0.13651 0.02172
In1 -0.00029 -0.00124 -0.00010
In2 -0.00072 0.00105 0.00046
In3 -0.00098 0.00414 -0.00985
In4 -0.00040 -0.00013 -0.00117
In5 -0.00508 0.01870 0.01233
In6 0.00050 0.00127 -0.00124
In7 0.00043 0.00116 0.00099
In8 -0.00116 -0.00001 -0.00044
In9 -0.00205 -0.00046 0.00110

Ga9 moved by 0.00302 -0.01469 -0.00002; energy -182412.425066
Li1 0.00106 -0.00018 -0.00056
Li2 0.00163 -0.00027 0.00158
Li3 -0.00075 -0.00030 0.00088
Li4 0.00092 -0.00051 -0.00118
Li5 -0.00095 -0.00027 -0.00087
Li6 -0.00010 0.00030 -0.00029
Li7 -0.00117 0.00189 0.00077
Li8 0.00038 -0.00035 0.00039
Li9 -0.00082 0.00019 0.00055
C1 -0.00015 -0.00086 -0.00002
C2 -0.00044 -0.00046 -0.00011
C3 -0.00147 0.00170 0.00081
C4 0.00008 -0.00010 -0.00109
C5 -0.00091 0.00012 0.00131
C6 -0.00037 -0.00033 0.00153
C7 0.00062 -0.00036 -0.00051
C8 0.00063 -0.00153 -0.00091
C9 0.00067 0.00078 0.00066
C10 0.00079 -0.00003 -0.00003
C11 0.00120 -0.00065 0.00013
C12 0.00060 0.00118 -0.00080
Na1 0.00023 0.00038 0.00050
Na2 0.00033 0.00006 -0.00046
Na3 0.00050 -0.00023 0.00063
Na4 -0.00090 -0.00107 0.00042
Na5 0.00025 -0.00014 -0.00065
Na6 0.00059 0.00010 -0.00078
Na7 -0.00031 -0.00012 -0.00028
Na8 -0.00047 0.00045 -0.00054
Na9 0.00014 -0.00037 -0.00006
Cu1 0.00076 -0.00072 -0.00070
Cu2 -0.00880 -0.00654 0.00292
Cu3 0.01872 -0.00091 0.00235
Cu4 -0.00065 -0.00194 -0.00054
Cu5 0.00163 0.00006 0.00015
Cu6 0.01007 -0.05924 -0.00864
Cu7 0.00054 -0.00059 -0.00079
Cu8 0.00554 -0.01821 0.01377
Cu9 -0.01491 -0.00754 0.00977
Cu10 -0.00034 -0.00205 -0.00081
Cu11 -0.00223 -0.00113 -0.00247
Cu12 0.01954 -0.00660 0.00903
Ga1 -0.00022 0.00011 -0.00012
Ga2 0.00232 -0.00339 -0.00041
Ga3 0.00049 0.00009 0.00005
Ga4 0.00030 -0.00258 0.00072
Ga5 0.00169 -0.00276 0.00093
Ga6 0.00050 -0.00003 -0.00294
Ga7 0.00024 0.00037 0.00009
Ga8 -0.00091 0.00048 -0.00249
Ga9 -0.04106 0.13923 -0.02129
In1 -0.00013 0.00064 0.00060
In2 0.00001 -0.00126 0.00158
In3 -0.00161 -0.00511 0.01160
In4 0.00088 -0.00015 -0.00147
In5 0.00599 -0.01741 -0.01185
In6 -0.00019 -0.00184 0.00145
In7 -0.00044 -0.00101 -0.00043
In8 -0.00034 -0.00043 -0.00048
In9 0.00080 0.00142 -0.00063

Ga9 moved by -0.00187 -0.00097 0.01485; energy -182412.425825
Li1 0.00105 -0.00022 -0.00053
Li2 0.00141 0.00000 0.00122
Li3 -0.00123 0.00021 0.00075
Li4 0.00092 -0.00048 -0.00112
Li5 -0.00092 -0.00030 -0.00082
Li6 -0.00010 0.00030 -0.00022
Li7 -0.00125 0.00151 0.00129
Li8 0.00037 -0.00035 0.00047
Li9 -0.00057 -0.00004 0.00074
C1 -0.00015 -0.00082 -0.00008
C2 -0.00053 -0.00042 -0.00022
C3 -0.00158 0.00172 0.00075
C4 0.00011 -0.00011 -0.00116
C5 -0.00089 0.00013 0.00122
C6 -0.00044 -0.00025 0.00145
C7 0.00113 -0.00009 -0.00076
C8 0.00054 -0.00169 -0.00100
C9 0.00073 0.00068 0.00057
C10 0.00081 -0.00005 -0.00010
C11 0.00092 -0.00056 -0.00002
C12 0.00083 0.00135 -0.00082
Na1 0.00026 0.00024 0.00044
Na2 0.00041 0.00008 -0.00040
Na3 0.00046 -0.00018 0.00054
Na4 -0.00081 -0.00105 0.00045
Na5 0.00019 -0.00011 -0.00066
Na6 0.00060 -0.00002 -0.00075
Na7 -0.00032 -0.00014 -0.00009
Na8 -0.00051 0.00052 -0.00048
Na9 0.00006 -0.00020 -0.00003
Cu1 -0.00194 0.00052 0.00051
Cu2 -0.00574 -0.00323 -0.00037
Cu3 -0.00042 -0.00002 -0.00297
Cu4 -0.00020 0.00081 0.00064
Cu5 0.00130 -0.00054 0.00073
Cu6 -0.00012 0.00144 -0.00349
Cu7 0.00059 -0.00026 -0.00133
Cu8 0.00346 -0.01294 0.00592
Cu9 -0.01680 -0.01411 0.00757
Cu10 -0.00011 0.00030 -0.00087
Cu11 0.00551 0.00373 0.00473
Cu12 0.00805 -0.00284 0.00260
Ga1 -0.00069 0.00025 -0.00012
Ga2 0.00199 -0.00140 -0.00039
Ga3 0.00145 -0.00146 0.00120
Ga4 -0.00074 0.00034 0.00085
Ga5 0.00032 -0.00022 0.00020
Ga6 0.00035 0.00246 -0.00019
Ga7 0.00004 0.00075 0.00055
Ga8 -0.00059 0.00274 -0.00136
Ga9 0.00749 0.02712 -0.04302
In1 -0.00071 -0.00094 0.00619
In2 -0.00096 -0.00116 0.00158
In3 -0.00024 -0.00873 0.01361
In4 0.00025 0.00017 -0.00081
In5 -0.00037 0.00856 0.00286
In6 -0.00015 -0.00164 0.00043
In7 -0.00030 0.00007 -0.00013
In8 -0.00039 -0.00044 -0.00067
In9 -0.00177 0.00102 0.00495

Ga9 moved by 0.00187 0.00097 -0.01485; energy -182412.425848
Li1 0.00105 -0.00013 -0.00062
Li2 0.00119 -0.00005 0.00177
Li3 -0.00001 -0.00050 0.00096
Li4 0.00099 -0.00056 -0.00126
Li5 -0.00094 -0.00020 -0.00091
Li6 -0.00001 0.00026 -0.00038
Li7 -0.00160 0.00233 0.00046
Li8 0.00030 -0.00035 0.00026
Li9 -0.00051 0.00036 0.00059
C1 -0.00015 -0.00086 -0.00001
C2 -0.00044 -0.00051 -0.00012
C3 -0.00149 0.00184 0.00088
C4 0.00007 -0.00034 -0.00104
C5 -0.00094 0.00014 0.00150
C6 -0.00035 -0.00043 0.00165
C7 0.00041 -0.00052 -0.00025
C8 0.00040 -0.00127 -0.00061
C9 0.00059 0.00086 0.00085
C10 0.00072 0.00006 0.00015
C11 0.00177 -0.00024 -0.00048
C12 0.00019 0.00075 -0.00076
Na1 0.00028 0.00021 0.00051
Na2 0.00025 -0.00007 -0.00065
Na3 0.00010 -0.00049 0.00093
Na4 -0.00062 -0.00139 0.00100
Na5 0.00020 -0.00009 -0.00055
Na6 0.00054 0.00030 -0.00064
Na7 -0.00029 0.00000 -0.00034
Na8 -0.00055 0.00039 -0.00069
Na9 0.00019 -0.00047 -0.00003
Cu1 0.00142 -0.00098 -0.00066
Cu2 0.00529 0.00338 -0.00020
Cu3 0.00139 -0.00029 0.00273
Cu4 -0.00060 -0.00066 -0.00057
Cu5 0.00044 0.00170 -0.00046
Cu6 -0.00057 -0.00251 0.00415
Cu7 0.00158 -0.00082 0.00152
Cu8 -0.00463 0.01451 -0.00694
Cu9 0.01735 0.01441 -0.00761
Cu10 -0.00029 -0.00030 -0.00015
Cu11 -0.00513 -0.00402 -0.00441
Cu12 -0.00866 0.00384 -0.00128
Ga1 0.00017 -0.00021 -0.00080
Ga2 0.00107 -0.00040 -0.00136
Ga3 -0.00111 -0.00020 -0.00138
Ga4 0.00002 -0.00143 0.00127
Ga5 0.00057 0.00033 -0.00068
Ga6 -0.00057 -0.00097 -0.00090
Ga7 0.00022 0.00081 0.00051
Ga8 -0.00061 0.00104 -0.00171
Ga9 -0.00878 -0.02774 0.04289
In1 0.00032 0.00040 -0.00594
In2 0.00023 0.00101 0.00041
In3 -0.00229 0.00743 -0.01159
In4 0.00022 -0.00047 -0.00187
In5 0.00154 -0.00800 -0.00303
In6 0.00045 0.00108 -0.00018
In7 0.00029 0.00006 0.00072
In8 -0.00109 -0.00001 -0.00027
In9 0.00040 -0.00004 -0.00434

In1 moved by 0.01500 0.00000 -0.00003; energy -182412.425588
Li1 0.00105 -0.00016 -0.00047
Li2 0.00122 0.00004 0.00160
Li3 -0.00073 -0.00031 0.00093
Li4 0.00093 -0.00057 -0.00107
Li5 -0.00093 -0.00024 -0.00075
Li6 -0.00010 0.00033 -0.00017
Li7 -0.00161 0.00177 0.00100
Li8 0.00036 -0.00032 0.00051
Li9 -0.00036 0.00009 0.00083
C1 -0.00012 -0.00080 -0.00021
C2 -0.00038 -0.00050 -0.00020
C3 -0.00161 0.00174 0.00079
C4 0.00010 -0.00025 -0.00124
C5 -0.00093 0.00023 0.00120
C6 -0.00036 -0.00037 0.00148
C7 0.00099 -0.00010 -0.00058
C8 0.00044 -0.00158 -0.00094
C9 0.00077 0.00083 0.00070
C10 0.00091 0.00003 -0.00046
C11 0.00110 -0.00046 -0.00024
C12 0.00072 0.00113 -0.00089
Na1 0.00022 -0.00152 -0.00290
Na2 0.00065 0.00013 -0.00033
Na3 0.00037 -0.00023 0.00077
Na4 -0.00081 -0.00112 0.00074
Na5 0.00030 0.00012 -0.00033
Na6 0.00061 -0.00028 -0.00090
Na7 -0.00029 -0.00013 -0.00020
Na8 -0.00051 0.00042 -0.00041
Na9 -0.00019 -0.00173 0.00204
Cu1 0.00772 -0.01080 0.01184
Cu2 -0.00047 -0.00012 -0.00035
Cu3 0.00221 0.00033 -0.00020
Cu4 -0.00072 -0.00070 0.00000
Cu5 0.00102 0.00040 0.00055
Cu6 -0.00073 -0.00077 0.00013
Cu7 0.00127 -0.00064 0.00040
Cu8 0.00336 -0.00673 -0.00804
Cu9 0.00331 0.00698 0.01873
Cu10 -0.00040 0.00034 0.00046
Cu11 0.00136 0.00174 -0.00072
Cu12 0.00007 0.00056 0.00066
Ga1 -0.00059 -0.00031 -0.00023
Ga2 0.00153 -0.00099 -0.00122
Ga3 0.01636 -0.00363 0.00087
Ga4 -0.00054 -0.00032 0.00121
Ga5 0.00149 -0.00027 0.00008
Ga6 -0.00130 0.00259 -0.00144
Ga7 0.00057 0.00098 0.00032
Ga8 -0.00050 0.00179 -0.00194
Ga9 -0.00132 -0.00014 -0.00085
In1 -0.07105 -0.01620 -0.02770
In2 0.00000 0.00047 0.00148
In3 -0.00173 -0.00054 0.00106
In4 0.02508 0.01864 0.01801
In5 0.00056 0.00012 -0.00010
In6 -0.00167 0.00231 0.00129
In7 0.00133 -0.00082 0.00106
In8 0.01201 0.00927 -0.01559
In9 0.00000 0.00025 -0.00007

In1 moved by -0.01500 0.00000 0.00003; energy -182412.425702
Li1 0.00105 -0.00019 -0.00068
Li2 0.00139 -0.00008 0.00137
Li3 -0.00050 0.00002 0.00078
Li4 0.00099 -0.00047 -0.00132
Li5 -0.00093 -0.00027 -0.00098
Li6 -0.00002 0.00023 -0.00044
Li7 -0.00125 0.00209 0.00075
Li8 0.00031 -0.00038 0.00021
Li9 -0.00072 0.00024 0.00048
C1 -0.00018 -0.00087 0.00012
C2 -0.00058 -0.00043 -0.00013
C3 -0.00145 0.00182 0.00084
C4 0.00008 -0.00020 -0.00096
C5 -0.00089 0.00004 0.00152
C6 -0.00042 -0.00030 0.00162
C7 0.00055 -0.00050 -0.00042
C8 0.00050 -0.00138 -0.00067
C9 0.00055 0.00071 0.00072
C10 0.00061 -0.00002 0.00051
C11 0.00159 -0.00035 -0.00027
C12 0.00031 0.00098 -0.00069
Na1 0.00028 0.00194 0.00384
Na2 0.00000 -0.00011 -0.00073
Na3 0.00018 -0.00045 0.00070
Na4 -0.00062 -0.00133 0.00070
Na5 0.00009 -0.00032 -0.00088
Na6 0.00053 0.00056 -0.00048
Na7 -0.00032 -0.00001 -0.00023
Na8 -0.00054 0.00050 -0.00076
Na9 0.00046 0.00108 -0.00212
Cu1 -0.00823 0.01002 -0.01149
Cu2 0.00009 0.00036 -0.00018
Cu3 -0.00148 -0.00059 -0.00003
Cu4 -0.00010 0.00083 0.00006
Cu5 0.00072 0.00075 -0.00027
Cu6 0.00013 -0.00065 0.00043
Cu7 0.00087 -0.00047 -0.00019
Cu8 -0.00435 0.00789 0.00745
Cu9 -0.00348 -0.00711 -0.01833
Cu10 -0.00001 -0.00033 -0.00148
Cu11 -0.00078 -0.00195 0.00124
Cu12 -0.00076 0.00045 0.00077
Ga1 0.00005 0.00032 -0.00070
Ga2 0.00151 -0.00083 -0.00054
Ga3 -0.01576 0.00207 -0.00080
Ga4 -0.00016 -0.00076 0.00092
Ga5 -0.00062 0.00040 -0.00054
Ga6 0.00109 -0.00103 0.00031
Ga7 -0.00030 0.00058 0.00072
Ga8 -0.00069 0.00199 -0.00115
Ga9 0.00055 0.00040 0.00050
In1 0.07070 0.01608 0.02817
In2 -0.00073 -0.00062 0.00050
In3 -0.00086 -0.00035 0.00046
In4 -0.02530 -0.01977 -0.02143
In5 0.00064 0.00031 -0.00004
In6 0.00193 -0.00295 -0.00103
In7 -0.00132 0.00098 -0.00048
In8 -0.01316 -0.00930 0.01420
In9 -0.00124 0.00072 0.00056

In1 moved by -0.00302 0.01469 0.00002; energy -182412.425808
Li1 0.00108 -0.00020 -0.00054
Li2 0.00126 0.00015 0.00157
Li3 -0.00053 -0.00013 0.00092
Li4 0.00097 -0.00052 -0.00114
Li5 -0.00095 -0.00027 -0.00082
Li6 -0.00008 0.00030 -0.00025
Li7 -0.00142 0.00198 0.00093
Li8 0.00035 -0.00034 0.00042
Li9 -0.00055 0.00016 0.00078
C1 -0.00011 -0.00080 -0.00008
C2 -0.00048 -0.00053 -0.00023
C3 -0.00156 0.00184 0.00082
C4 0.00010 -0.00025 -0.00118
C5 -0.00096 0.00021 0.00126
C6 -0.00034 -0.00036 0.00150
C7 0.00073 -0.00026 -0.00051
C8 0.00046 -0.00155 -0.00088
C9 0.00074 0.00080 0.00076
C10 0.00080 -0.00004 -0.00008
C11 0.00134 -0.00044 -0.00022
C12 0.00050 0.00112 -0.00088
Na1 -0.00191 0.00225 0.00550
Na2 0.00052 0.00006 -0.00041
Na3 0.00020 -0.00039 0.00077
Na4 -0.00066 -0.00129 0.00078
Na5 0.00025 -0.00008 -0.00045
Na6 0.00071 0.00028 -0.00085
Na7 -0.00030 -0.00010 -0.00027
Na8 -0.00055 0.00048 -0.00055
Na9 -0.00137 0.00070 -0.00318
Cu1 -0.01145 0.00841 -0.01157
Cu2 -0.00050 0.00002 -0.00021
Cu3 0.00040 -0.00077 -0.00013
Cu4 -0.00094 -0.00037 -0.00004
Cu5 0.00046 0.00156 0.00070
Cu6 -0.00023 0.00017 -0.00028
Cu7 0.00137 -0.00092 0.00049
Cu8 -0.00886 0.00773 0.01017
Cu9 0.00598 -0.00079 0.01192
Cu10 -0.00040 0.00010 0.00024
Cu11 0.00122 -0.00068 -0.00089
Cu12 -0.00035 0.00098 0.00052
Ga1 -0.00110 0.00189 -0.00071
Ga2 0.00168 -0.00094 -0.00090
Ga3 -0.00254 -0.00225 0.00005
Ga4 -0.00056 0.00050 0.00108
Ga5 0.00084 0.00098 0.00060
Ga6 -0.00153 0.01183 -0.00245
Ga7 0.00023 0.00184 0.00042
Ga8 -0.00100 0.00216 -0.00112
Ga9 -0.00019 -0.00074 -0.00076
In1 -0.00187 -0.05979 -0.01560
In2 -0.00046 -0.00004 0.00058
In3 -0.00159 -0.00005 0.00075
In4 0.01469 0.00388 0.00797
In5 0.00077 0.00072 -0.00056
In6 0.00323 0.01677 0.00272
In7 -0.00120 0.00181 0.00065
In8 0.00663 0.00290 -0.00732
In9 -0.00098 0.00031 0.00018

In1 moved by 0.00302 -0.01469 -0.00002; energy -182412.425674
Li1 0.00102 -0.00015 -0.00061
Li2 0.00134 -0.00019 0.00140
Li3 -0.00071 -0.00016 0.00079
Li4 0.00095 -0.00052 -0.00124
Li5 -0.00091 -0.00024 -0.00091
Li6 -0.00004 0.00026 -0.00035
Li7 -0.00144 0.00186 0.00081
Li8 0.00031 -0.00036 0.00030
Li9 -0.00052 0.00017 0.00053
C1 -0.00019 -0.00088 -0.00002
C2 -0.00048 -0.00040 -0.00011
C3 -0.00150 0.00172 0.00081
C4 0.00007 -0.00019 -0.00102
C5 -0.00087 0.00005 0.00146
C6 -0.00044 -0.00031 0.00160
C7 0.00081 -0.00034 -0.00049
C8 0.00048 -0.00142 -0.00073
C9 0.00059 0.00074 0.00066
C10 0.00072 0.00004 0.00013
C11 0.00136 -0.00036 -0.00029
C12 0.00053 0.00098 -0.00071
Na1 0.00249 -0.00182 -0.00466
Na2 0.00013 -0.00005 -0.00064
Na3 0.00036 -0.00029 0.00069
Na4 -0.00076 -0.00117 0.00066
Na5 0.00014 -0.00012 -0.00076
Na6 0.00042 0.00000 -0.00054
Na7 -0.00031 -0.00004 -0.00017
Na8 -0.00051 0.00044 -0.00062
Na9 0.00161 -0.00136 0.00305
Cu1 0.01129 -0.00912 0.01208
Cu2 0.00011 0.00021 -0.00032
Cu3 0.00034 0.00052 -0.00012
Cu4 0.00013 0.00050 0.00010
Cu5 0.00127 -0.00037 -0.00040
Cu6 -0.00040 -0.00159 0.00087
Cu7 0.00077 -0.00017 -0.00029
Cu8 0.00757 -0.00654 -0.01044
Cu9 -0.00606 0.00037 -0.01183
Cu10 0.00001 -0.00008 -0.00124
Cu11 -0.00065 0.00057 0.00136
Cu12 -0.00033 0.00005 0.00091
Ga1 0.00059 -0.00188 -0.00024
Ga2 0.00136 -0.00087 -0.00086
Ga3 0.00282 0.00058 -0.00025
Ga4 -0.00014 -0.00162 0.00107
Ga5 0.00002 -0.00086 -0.00106
Ga6 0.00125 -0.01095 0.00148
Ga7 0.00003 -0.00028 0.00062
Ga8 -0.00020 0.00163 -0.00195
Ga9 -0.00060 0.00103 0.00040
In1 0.00124 0.05926 0.01490
In2 -0.00029 -0.00012 0.00141
In3 -0.00099 -0.00084 0.00076
In4 -0.01435 -0.00404 -0.01069
In5 0.00042 -0.00031 0.00044
In6 -0.00270 -0.01662 -0.00230
In7 0.00116 -0.00162 -0.00009
In8 -0.00805 -0.00343 0.00635
In9 -0.00027 0.00066 0.00031

In1 moved by -0.00187 -0.00097 0.01485; energy -182412.425481
Li1 0.00100 -0.00015 -0.00065
Li2 0.00127 -0.00001 0.00122
Li3 -0.00047 -0.00002 0.00094
Li4 0.00095 -0.00051 -0.00130
Li5 -0.00089 -0.00023 -0.00090
Li6 -0.00004 0.00024 -0.00031
Li7 -0.00145 0.00204 0.00079
Li8 0.00031 -0.00037 0.00032
Li9 -0.00047 0.00026 0.00066
C1 -0.00004 -0.00105 -0.00048
C2 -0.00030 -0.00054 -0.00001
C3 -0.00154 0.00174 0.00085
C4 0.00010 -0.00021 -0.00099
C5 -0.00084 0.00006 0.00161
C6 -0.00047 -0.00039 0.00166
C7 0.00068 -0.00044 -0.00045
C8 0.00044 -0.00143 -0.00071
C9 0.00045 0.00080 0.00064
C10 0.00062 0.00022 0.00015
C11 0.00152 -0.00027 -0.00044
C12 0.00034 0.00102 -0.00071
Na1 -0.00298 0.00428 0.00654
Na2 -0.00005 -0.00025 -0.00059
Na3 0.00012 -0.00051 0.00071
Na4 -0.00059 -0.00148 0.00071
Na5 0.00050 0.00006 -0.00053
Na6 0.00062 0.00028 -0.00045
Na7 -0.00032 -0.00001 -0.00029
Na8 -0.00053 0.00048 -0.00075
Na9 0.00244 -0.00283 0.00377
Cu1 0.01251 -0.01134 0.01100
Cu2 -0.00038 0.00001 -0.00042
Cu3 0.00017 -0.00028 0.00165
Cu4 -0.00034 -0.00013 0.00013
Cu5 0.00063 0.00104 -0.00030
Cu6 -0.00026 -0.00102 0.00102
Cu7 0.00127 -0.00016 0.00098
Cu8 -0.01090 0.01212 0.01292
Cu9 0.01680 0.01267 0.03157
Cu10 0.00009 0.00041 0.00000
Cu11 -0.00052 -0.00134 0.00020
Cu12 -0.00019 0.00053 0.00188
Ga1 0.00112 0.00054 -0.00021
Ga2 0.00176 -0.00130 -0.00077
Ga3 -0.00019 0.00043 -0.00248
Ga4 -0.00010 -0.00147 0.00101
Ga5 0.00102 0.00098 0.00008
Ga6 -0.00091 -0.00276 -0.00084
Ga7 0.00011 0.00129 0.00047
Ga8 -0.00095 0.00143 -0.00085
Ga9 -0.00196 -0.00049 0.00588
In1 -0.01876 -0.01572 -0.09024
In2 -0.00061 -0.00017 0.00070
In3 -0.00147 -0.00067 0.00057
In4 0.01427 0.00960 0.00511
In5 0.00069 0.00043 0.00009
In6 0.00164 0.00230 -0.00238
In7 -0.00075 -0.00029 0.00017
In8 -0.01278 -0.00813 0.01210
In9 -0.00138 0.00070 -0.00001

In1 moved by 0.00187 0.00097 -0.01485; energy -182412.425593
Li1 0.00111 -0.00020 -0.00050
Li2 0.00134 -0.00003 0.00174
Li3 -0.00077 -0.00027 0.00077
Li4 0.00097 -0.00053 -0.00109
Li5 -0.00097 -0.00028 -0.00083
Li6 -0.00008 0.00032 -0.00030
Li7 -0.00142 0.00181 0.00096
Li8 0.00036 -0.00034 0.00040
Li9 -0.00059 0.00007 0.00064
C1 -0.00026 -0.00063 0.00038
C2 -0.00066 -0.00038 -0.00031
C3 -0.00153 0.00182 0.00077
C4 0.00008 -0.00023 -0.00120
C5 -0.00098 0.00021 0.00111
C6 -0.00032 -0.00028 0.00144
C7 0.00086 -0.00016 -0.00054
C8 0.00050 -0.00153 -0.00090
C9 0.00087 0.00074 0.00078
C10 0.00090 -0.00021 -0.00010
C11 0.00118 -0.00053 -0.00008
C12 0.00069 0.00109 -0.00088
Na1 0.00362 -0.00401 -0.00578
Na2 0.00070 0.00027 -0.00047
Na3 0.00043 -0.00017 0.00075
Na4 -0.00084 -0.00098 0.00073
Na5 -0.00010 -0.00025 -0.00068
Na6 0.00052 -0.00001 -0.00093
Na7 -0.00029 -0.00013 -0.00014
Na8 -0.00052 0.00044 -0.00042
Na9 -0.00226 0.00226 -0.00396
Cu1 -0.01270 0.01056 -0.01087
Cu2 -0.00001 0.00021 -0.00010
Cu3 0.00056 0.00003 -0.00189
Cu4 -0.00047 0.00027 -0.00008
Cu5 0.00112 0.00012 0.00057
Cu6 -0.00036 -0.00039 -0.00045
Cu7 0.00087 -0.00094 -0.00074
Cu8 0.00945 -0.01053 -0.01320
Cu9 -0.01598 -0.01219 -0.03006
Cu10 -0.00048 -0.00041 -0.00101
Cu11 0.00107 0.00118 0.00027
Cu12 -0.00049 0.00048 -0.00043
Ga1 -0.00161 -0.00048 -0.00071
Ga2 0.00128 -0.00050 -0.00100
Ga3 0.00046 -0.00210 0.00224
Ga4 -0.00059 0.00037 0.00111
Ga5 -0.00014 -0.00083 -0.00055
Ga6 0.00069 0.00429 -0.00031
Ga7 0.00015 0.00026 0.00058
Ga8 -0.00025 0.00234 -0.00225
Ga9 0.00113 0.00072 -0.00600
In1 0.01710 0.01403 0.08884
In2 -0.00013 0.00002 0.00127
In3 -0.00110 -0.00021 0.00094
In4 -0.01393 -0.00998 -0.00760
In5 0.00049 0.00000 -0.00021
In6 -0.00136 -0.00295 0.00259
In7 0.00074 0.00040 0.00039
In8 0.01185 0.00808 -0.01323
In9 0.00011 0.00030 0.00047

In2 moved by 0.01500 0.00000 -0.00003; energy -182412.425719
Li1 0.00100 -0.00022 -0.00056
Li2 0.00182 0.00017 0.00139
Li3 -0.00065 -0.00123 0.00089
Li4 0.00091 -0.00049 -0.00123
Li5 -0.00089 -0.00030 -0.00089
Li6 -0.00006 0.00031 -0.00029
Li7 -0.00149 0.00220 0.00071
Li8 0.00034 -0.00031 0.00037
Li9 -0.00054 0.00038 0.00066
C1 -0.00017 -0.00086 -0.00004
C2 -0.00044 -0.00044 -0.00014
C3 -0.00146 0.00151 0.00102
C4 0.00011 -0.00005 -0.00096
C5 -0.00090 0.00011 0.00137
C6 -0.00037 -0.00029 0.00163
C7 0.00084 -0.00010 -0.00025
C8 0.00047 -0.00158 -0.00077
C9 0.00066 0.00079 0.00075
C10 0.00075 -0.00001 0.00002
C11 0.00124 -0.00047 -0.00027
C12 0.00058 0.00113 -0.00090
Na1 0.00029 0.00025 0.00048
Na2 0.00032 0.00002 -0.00053
Na3 0.00063 -0.00086 -0.00188
Na4 -0.00057 -0.00113 0.00136
Na5 0.00020 -0.00007 -0.00058
Na6 0.00051 0.00010 -0.00069
Na7 -0.00028 -0.00008 -0.00030
Na8 -0.00046 0.00045 -0.00057
Na9 0.00013 -0.00038 -0.00004
Cu1 -0.00069 -0.00068 0.00052
Cu2 0.00052 -0.00679 0.00172
Cu3 0.00052 0.00095 -0.00023
Cu4 -0.00060 -0.00011 0.00203
Cu5 0.00661 -0.00150 -0.00873
Cu6 0.00231 0.00500 -0.00511
Cu7 0.00065 0.00192 -0.00002
Cu8 -0.00097 0.00007 -0.00074
Cu9 0.00012 0.00007 -0.00009
Cu10 0.00738 0.00283 0.00357
Cu11 0.00034 -0.00018 0.00061
Cu12 0.00064 0.00076 0.00102
Ga1 -0.00038 0.00000 -0.00093
Ga2 0.01361 -0.00413 -0.00299
Ga3 -0.00012 -0.00152 0.00008
Ga4 0.00245 -0.00054 0.00240
Ga5 -0.00377 0.00131 0.00040
Ga6 0.00052 0.00100 -0.00067
Ga7 0.00062 0.00113 0.00071
Ga8 0.01880 0.01406 -0.01747
Ga9 0.00040 -0.00007 -0.00068
In1 0.00016 -0.00031 0.00003
In2 -0.05862 -0.00869 0.01825
In3 -0.00023 0.00870 0.00544
In4 0.00023 0.00036 -0.00147
In5 0.00867 -0.01124 0.00141
In6 -0.00003 0.00020 0.00116
In7 -0.00005 0.00019 0.00006
In8 -0.00055 -0.00032 -0.00037
In9 -0.00105 -0.00105 0.00031

In2 moved by -0.01500 0.00000 0.00003; energy -182412.425751
Li1 0.00111 -0.00013 -0.00058
Li2 0.00079 -0.00022 0.00158
Li3 -0.00059 0.00094 0.00082
Li4 0.00101 -0.00055 -0.00115
Li5 -0.00097 -0.00021 -0.00084
Li6 -0.00006 0.00025 -0.00031
Li7 -0.00137 0.00165 0.00104
Li8 0.00033 -0.00039 0.00035
Li9 -0.00053 -0.00005 0.00065
C1 -0.00013 -0.00081 -0.00006
C2 -0.00052 -0.00049 -0.00020
C3 -0.00161 0.00206 0.00061
C4 0.00006 -0.00040 -0.00124
C5 -0.00092 0.00016 0.00134
C6 -0.00041 -0.00038 0.00146
C7 0.00069 -0.00050 -0.00075
C8 0.00048 -0.00138 -0.00084
C9 0.00067 0.00076 0.00066
C10 0.00078 0.00001 0.00002
C11 0.00145 -0.00033 -0.00025
C12 0.00045 0.00097 -0.00069
Na1 0.00025 0.00019 0.00048
Na2 0.00033 -0.00001 -0.00052
Na3 -0.00005 0.00019 0.00336
Na4 -0.00085 -0.00133 0.00011
Na5 0.00019 -0.00013 -0.00062
Na6 0.00063 0.00017 -0.00069
Na7 -0.00033 -0.00006 -0.00013
Na8 -0.00059 0.00047 -0.00060
Na9 0.00012 -0.00028 -0.00002
Cu1 0.00001 0.00026 -0.00064
Cu2 -0.00086 0.00715 -0.00226
Cu3 0.00020 -0.00120 -0.00002
Cu4 -0.00017 0.00023 -0.00194
Cu5 -0.00470 0.00255 0.00858
Cu6 -0.00290 -0.00625 0.00555
Cu7 0.00150 -0.00300 0.00022
Cu8 0.00003 0.00091 -0.00007
Cu9 -0.00025 -0.00034 0.00017
Cu10 -0.00816 -0.00309 -0.00491
Cu11 0.00027 0.00005 -0.00014
Cu12 -0.00132 0.00028 0.00042
Ga1 -0.00016 0.00005 0.00001
Ga2 -0.01092 0.00263 0.00128
Ga3 0.00044 -0.00014 -0.00024
Ga4 -0.00317 -0.00053 -0.00033
Ga5 0.00465 -0.00107 -0.00076
Ga6 -0.00073 0.00052 -0.00043
Ga7 -0.00037 0.00042 0.00035
Ga8 -0.02081 -0.01099 0.01503
Ga9 -0.00120 0.00035 0.00035
In1 -0.00057 -0.00029 0.00043
In2 0.05909 0.00929 -0.01620
In3 -0.00244 -0.00957 -0.00390
In4 0.00025 -0.00063 -0.00119
In5 -0.00730 0.01119 -0.00155
In6 0.00032 -0.00080 -0.00093
In7 0.00003 -0.00006 0.00051
In8 -0.00093 -0.00013 -0.00057
In9 -0.00022 0.00203 0.00018

In2 moved by -0.00302 0.01469 0.00002; energy -182412.425430
Li1 0.00103 -0.00022 -0.00049
Li2 0.00128 0.00130 0.00011
Li3 -0.00079 -0.00056 0.00036
Li4 0.00093 -0.00049 -0.00118
Li5 -0.00092 -0.00030 -0.00079
Li6 -0.00006 0.00029 -0.00024
Li7 -0.00139 0.00216 0.00058
Li8 0.00033 -0.00032 0.00043
Li9 -0.00054 0.00043 0.00066
C1 -0.00017 -0.00077 -0.00014
C2 -0.00045 -0.00042 -0.00025
C3 -0.00154 0.00178 0.00091
C4 0.00013 -0.00007 -0.00106
C5 -0.00090 0.00010 0.00133
C6 -0.00039 -0.00035 0.00145
C7 0.00100 -0.00012 -0.00032
C8 0.00039 -0.00151 -0.00091
C9 0.00069 0.00079 0.00072
C10 0.00075 0.00001 -0.00006
C11 0.00146 -0.00065 -0.00023
C12 0.00045 0.00117 -0.00103
Na1 0.00021 0.00020 0.00057
Na2 0.00034 0.00003 -0.00052
Na3 -0.00034 -0.00060 0.00325
Na4 -0.00090 -0.00130 0.00044
Na5 0.00022 -0.00014 -0.00048
Na6 0.00059 0.00024 -0.00058
Na7 -0.00031 -0.00001 -0.00019
Na8 -0.00050 0.00049 -0.00054
Na9 0.00011 -0.00040 0.00002
Cu1 -0.00068 -0.00027 0.00060
Cu2 -0.00925 0.02012 -0.00668
Cu3 0.00040 -0.00067 0.00058
Cu4 -0.00034 -0.00126 -0.00234
Cu5 -0.00309 -0.00022 0.00575
Cu6 0.00634 0.00714 -0.00841
Cu7 0.00201 0.00040 0.00000
Cu8 -0.00083 0.00191 -0.00001
Cu9 -0.00012 0.00093 0.00107
Cu10 0.00133 0.00024 0.00027
Cu11 0.00044 0.00072 -0.00072
Cu12 -0.00078 0.00122 0.00008
Ga1 0.00017 0.00035 -0.00005
Ga2 -0.00268 -0.00174 0.00045
Ga3 -0.00014 -0.00095 -0.00081
Ga4 -0.00159 -0.00132 -0.00083
Ga5 0.00330 0.01547 0.01977
Ga6 -0.00073 0.00099 -0.00132
Ga7 0.00008 0.00078 0.00046
Ga8 0.00729 0.00261 -0.00773
Ga9 0.00052 0.00158 -0.00092
In1 0.00026 -0.00015 0.00025
In2 0.00241 -0.08978 -0.01328
In3 0.00857 0.02248 0.01462
In4 0.00026 -0.00023 -0.00120
In5 -0.01201 0.01624 -0.00202
In6 0.00007 -0.00007 0.00006
In7 0.00003 0.00007 0.00002
In8 -0.00089 -0.00014 -0.00010
In9 -0.00106 0.00278 0.00062

In2 moved by 0.00302 -0.01469 -0.00002; energy -182412.425604
Li1 0.00107 -0.00013 -0.00065
Li2 0.00132 -0.00139 0.00294
Li3 -0.00045 0.00026 0.00136
Li4 0.00098 -0.00055 -0.00121
Li5 -0.00094 -0.00021 -0.00093
Li6 -0.00006 0.00027 -0.00036
Li7 -0.00147 0.00170 0.00117
Li8 0.00034 -0.00038 0.00029
Li9 -0.00053 -0.00009 0.00066
C1 -0.00013 -0.00090 0.00005
C2 -0.00051 -0.00051 -0.00008
C3 -0.00152 0.00177 0.00071
C4 0.00004 -0.00038 -0.00114
C5 -0.00092 0.00017 0.00139
C6 -0.00040 -0.00032 0.00165
C7 0.00055 -0.00048 -0.00067
C8 0.00055 -0.00146 -0.00071
C9 0.00064 0.00075 0.00070
C10 0.00077 -0.00001 0.00011
C11 0.00123 -0.00015 -0.00028
C12 0.00058 0.00094 -0.00056
Na1 0.00033 0.00025 0.00038
Na2 0.00031 -0.00002 -0.00053
Na3 0.00089 -0.00011 -0.00179
Na4 -0.00053 -0.00115 0.00099
Na5 0.00017 -0.00006 -0.00073
Na6 0.00055 0.00003 -0.00081
Na7 -0.00030 -0.00012 -0.00024
Na8 -0.00056 0.00043 -0.00063
Na9 0.00015 -0.00027 -0.00008
Cu1 0.00000 -0.00015 -0.00070
Cu2 0.00825 -0.01857 0.00562
Cu3 0.00033 0.00040 -0.00086
Cu4 -0.00045 0.00138 0.00243
Cu5 0.00483 0.00146 -0.00551
Cu6 -0.00669 -0.00834 0.00867
Cu7 0.00013 -0.00149 0.00020
Cu8 -0.00012 -0.00093 -0.00084
Cu9 0.00000 -0.00119 -0.00100
Cu10 -0.00172 -0.00021 -0.00127
Cu11 0.00017 -0.00085 0.00118
Cu12 0.00009 -0.00018 0.00136
Ga1 -0.00072 -0.00031 -0.00086
Ga2 0.00559 -0.00007 -0.00222
Ga3 0.00046 -0.00071 0.00066
Ga4 0.00085 0.00024 0.00292
Ga5 -0.00251 -0.01575 -0.02094
Ga6 0.00054 0.00052 0.00022
Ga7 0.00019 0.00077 0.00060
Ga8 -0.00852 0.00127 0.00467
Ga9 -0.00133 -0.00126 0.00057
In1 -0.00066 -0.00045 0.00021
In2 -0.00376 0.08827 0.01626
In3 -0.01065 -0.02255 -0.01258
In4 0.00022 -0.00006 -0.00146
In5 0.01395 -0.01657 0.00189
In6 0.00024 -0.00052 0.00019
In7 -0.00006 0.00007 0.00055
In8 -0.00060 -0.00030 -0.00085
In9 -0.00019 -0.00181 -0.00011

In2 moved by -0.00187 -0.00097 0.01485; energy -182412.425577
Li1 0.00098 -0.00025 -0.00075
Li2 0.00147 -0.00064 0.00312
Li3 -0.00064 -0.00027 0.00115
Li4 0.00094 -0.00046 -0.00139
Li5 -0.00087 -0.00035 -0.00101
Li6 0.00000 0.00034 -0.00042
Li7 -0.00172 0.00219 0.00089
Li8 0.00029 -0.00028 0.00022
Li9 -0.00031 0.00043 0.00089
C1 -0.00014 -0.00087 0.00014
C2 -0.00046 -0.00047 0.00003
C3 -0.00184 0.00110 0.00158
C4 0.00014 -0.00004 -0.00089
C5 -0.00092 0.00018 0.00159
C6 -0.00041 -0.00030 0.00174
C7 0.00110 -0.00031 -0.00021
C8 0.00018 -0.00158 -0.00062
C9 0.00065 0.00075 0.00092
C10 0.00076 -0.00006 0.00021
C11 0.00152 -0.00043 -0.00034
C12 0.00040 0.00106 -0.00085
Na1 0.00024 0.00033 0.00039
Na2 0.00032 0.00005 -0.00068
Na3 -0.00182 0.00105 0.00814
Na4 -0.00066 -0.00163 0.00152
Na5 0.00023 -0.00013 -0.00075
Na6 0.00057 0.00006 -0.00085
Na7 -0.00032 -0.00013 -0.00053
Na8 -0.00055 0.00049 -0.00083
Na9 0.00016 -0.00034 -0.00017
Cu1 -0.00014 0.00039 -0.00030
Cu2 0.00346 -0.00695 0.00018
Cu3 -0.00004 -0.00051 -0.00007
Cu4 0.00241 -0.00248 0.01187
Cu5 -0.00959 0.00342 0.01124
Cu6 -0.00708 -0.01118 0.00793
Cu7 0.00034 -0.00055 -0.00061
Cu8 -0.00058 0.00045 -0.00012
Cu9 -0.00008 -0.00055 0.00038
Cu10 0.00249 0.00134 0.00091
Cu11 0.00032 -0.00072 0.00096
Cu12 -0.00074 0.00065 0.00114
Ga1 -0.00085 0.00043 -0.00023
Ga2 -0.00139 0.00018 -0.00281
Ga3 0.00024 -0.00053 0.00032
Ga4 -0.00003 -0.00081 0.00229
Ga5 0.00234 0.01835 0.01363
Ga6 0.00020 0.00036 0.00106
Ga7 -0.00008 0.00048 0.00105
Ga8 -0.01457 -0.00679 0.00810
Ga9 -0.00097 -0.00058 0.00045
In1 0.00019 -0.00062 0.00001
In2 0.02448 -0.00412 -0.07057
In3 0.00208 0.00761 0.00308
In4 0.00006 -0.00034 -0.00102
In5 -0.00101 0.00225 -0.00186
In6 0.00051 -0.00005 0.00022
In7 0.00017 0.00034 0.00109
In8 -0.00127 -0.00002 -0.00075
In9 -0.00014 0.00105 0.00019

In2 moved by 0.00187 0.00097 -0.01485; energy -182412.425658
Li1 0.00112 -0.00010 -0.00040
Li2 0.00115 0.00051 -0.00006
Li3 -0.00060 -0.00004 0.00056
Li4 0.00097 -0.00058 -0.00100
Li5 -0.00099 -0.00017 -0.00072
Li6 -0.00011 0.00022 -0.00018
Li7 -0.00114 0.00167 0.00086
Li8 0.00038 -0.00042 0.00051
Li9 -0.00076 -0.00009 0.00042
C1 -0.00016 -0.00081 -0.00023
C2 -0.00050 -0.00045 -0.00036
C3 -0.00123 0.00243 0.00006
C4 0.00003 -0.00039 -0.00130
C5 -0.00091 0.00008 0.00112
C6 -0.00038 -0.00036 0.00136
C7 0.00044 -0.00030 -0.00079
C8 0.00076 -0.00138 -0.00099
C9 0.00067 0.00080 0.00049
C10 0.00076 0.00007 -0.00017
C11 0.00118 -0.00037 -0.00017
C12 0.00062 0.00105 -0.00074
Na1 0.00030 0.00012 0.00057
Na2 0.00033 -0.00003 -0.00037
Na3 0.00227 -0.00164 -0.00635
Na4 -0.00075 -0.00082 -0.00004
Na5 0.00017 -0.00007 -0.00045
Na6 0.00056 0.00021 -0.00054
Na7 -0.00029 -0.00001 0.00010
Na8 -0.00050 0.00042 -0.00034
Na9 0.00010 -0.00033 0.00011
Cu1 -0.00053 -0.00080 0.00019
Cu2 -0.00385 0.00720 -0.00062
Cu3 0.00077 0.00023 -0.00018
Cu4 -0.00339 0.00278 -0.01263
Cu5 0.01197 -0.00248 -0.01161
Cu6 0.00679 0.01031 -0.00770
Cu7 0.00181 -0.00054 0.00080
Cu8 -0.00038 0.00051 -0.00073
Cu9 -0.00002 0.00028 -0.00028
Cu10 -0.00292 -0.00135 -0.00189
Cu11 0.00029 0.00062 -0.00050
Cu12 0.00005 0.00034 0.00031
Ga1 0.00030 -0.00039 -0.00069
Ga2 0.00445 -0.00198 0.00101
Ga3 0.00008 -0.00112 -0.00049
Ga4 -0.00070 -0.00025 -0.00017
Ga5 -0.00155 -0.01887 -0.01445
Ga6 -0.00039 0.00119 -0.00217
Ga7 0.00033 0.00108 -0.00001
Ga8 0.01286 0.01024 -0.01112
Ga9 0.00019 0.00085 -0.00077
In1 -0.00061 0.00003 0.00044
In2 -0.02523 0.00436 0.07427
In3 -0.00467 -0.00853 -0.00166
In4 0.00041 0.00007 -0.00164
In5 0.00215 -0.00172 0.00178
In6 -0.00022 -0.00055 0.00002
In7 -0.00017 -0.00023 -0.00057
In8 -0.00021 -0.00041 -0.00019
In9 -0.00110 -0.00009 0.00030

In3 moved by 0.01500 0.00000 -0.00003; energy -182412.425675
Li1 0.00112 -0.00013 -0.00061
Li2 0.00170 -0.00009 0.00146
Li3 -0.00124 0.00032 0.00148
Li4 0.00103 -0.00062 -0.00127
Li5 -0.00100 -0.00018 -0.00086
Li6 -0.00002 0.00026 -0.00041
Li7 0.00301 0.00463 0.00678
Li8 0.00030 -0.00027 0.00020
Li9 0.00073 -0.00052 -0.00274
C1 -0.00012 -0.00086 -0.00004
C2 -0.00045 -0.00047 -0.00011
C3 -0.00171 0.00200 0.00067
C4 0.00010 -0.00007 -0.00114
C5 -0.00095 0.00015 0.00149
C6 -0.00032 -0.00041 0.00167
C7 0.00194 0.00052 0.00000
C8 -0.00001 -0.00159 -0.00050
C9 0.00061 0.00085 0.00082
C10 0.00075 0.00004 0.00019
C11 0.00206 -0.00049 -0.00049
C12 0.00032 0.00063 -0.00064
Na1 0.00022 0.00024 0.00060
Na2 0.00027 -0.00003 -0.00070
Na3 0.00295 0.00323 -0.00331
Na4 0.00015 -0.00308 0.00211
Na5 0.00025 -0.00011 -0.00060
Na6 0.00053 0.00023 -0.00056
Na7 -0.00028 -0.00001 -0.00032
Na8 -0.00060 0.00032 -0.00067
Na9 0.00020 -0.00047 0.00011
Cu1 -0.00031 -0.00008 -0.00112
Cu2 0.00931 -0.00006 0.00882
Cu3 0.00099 -0.00093 0.00086
Cu4 -0.00008 0.00015 0.00045
Cu5 0.00127 -0.00007 -0.00068
Cu6 -0.00089 -0.00137 0.00001
Cu7 0.00017 0.00097 -0.00032
Cu8 -0.00018 0.00062 -0.00075
Cu9 -0.00026 -0.00015 -0.00036
Cu10 -0.00140 0.00024 -0.00092
Cu11 0.00039 -0.00029 0.00054
Cu12 0.01831 0.01018 -0.01474
Ga1 0.00022 0.00019 -0.00051
Ga2 0.01521 -0.01228 -0.00415
Ga3 0.00064 -0.00062 0.00025
Ga4 0.00109 -0.00071 -0.00010
Ga5 0.00029 -0.00008 0.00010
Ga6 0.00009 0.00102 -0.00071
Ga7 0.00032 0.00099 0.00131
Ga8 0.00057 0.00183 -0.00193
Ga9 -0.00173 0.00018 0.00068
In1 -0.00065 -0.00069 -0.00003
In2 0.00076 0.00991 0.00518
In3 -0.07084 -0.00099 0.00580
In4 0.00072 -0.00018 -0.00135
In5 0.00075 -0.00028 -0.00028
In6 0.00020 -0.00042 0.00011
In7 -0.00023 0.00018 0.00000
In8 -0.00078 -0.00019 0.00030
In9 0.01447 -0.01109 0.00090

In3 moved by -0.01500 0.00000 0.00003; energy -182412.425640
Li1 0.00099 -0.00022 -0.00054
Li2 0.00090 0.00006 0.00152
Li3 0.00000 -0.00064 0.00023
Li4 0.00088 -0.00042 -0.00111
Li5 -0.00086 -0.00033 -0.00087
Li6 -0.00010 0.00030 -0.00020
Li7 -0.00577 -0.00069 -0.00481
Li8 0.00036 -0.00044 0.00052
Li9 -0.00177 0.00086 0.00410
C1 -0.00019 -0.00081 -0.00005
C2 -0.00052 -0.00046 -0.00022
C3 -0.00135 0.00156 0.00096
C4 0.00007 -0.00037 -0.00106
C5 -0.00087 0.00012 0.00123
C6 -0.00047 -0.00026 0.00143
C7 -0.00039 -0.00112 -0.00100
C8 0.00094 -0.00137 -0.00111
C9 0.00071 0.00069 0.00059
C10 0.00078 -0.00004 -0.00014
C11 0.00064 -0.00030 -0.00001
C12 0.00070 0.00147 -0.00094
Na1 0.00032 0.00020 0.00035
Na2 0.00038 0.00004 -0.00036
Na3 -0.00243 -0.00400 0.00489
Na4 -0.00159 0.00062 -0.00066
Na5 0.00014 -0.00009 -0.00061
Na6 0.00060 0.00005 -0.00083
Na7 -0.00033 -0.00013 -0.00011
Na8 -0.00046 0.00060 -0.00050
Na9 0.00006 -0.00020 -0.00017
Cu1 -0.00035 -0.00033 0.00102
Cu2 -0.01006 0.00024 -0.00993
Cu3 -0.00024 0.00068 -0.00113
Cu4 -0.00071 0.00001 -0.00040
Cu5 0.00046 0.00124 0.00095
Cu6 0.00029 -0.00002 0.00061
Cu7 0.00199 -0.00208 0.00055
Cu8 -0.00078 0.00036 -0.00007
Cu9 0.00015 -0.00011 0.00044
Cu10 0.00100 -0.00022 -0.00008
Cu11 0.00020 0.00017 -0.00009
Cu12 -0.01828 -0.00872 0.01525
Ga1 -0.00077 -0.00015 -0.00040
Ga2 -0.01157 0.00991 0.00213
Ga3 -0.00032 -0.00103 -0.00041
Ga4 -0.00183 -0.00040 0.00219
Ga5 0.00057 0.00017 -0.00059
Ga6 -0.00030 0.00049 -0.00037
Ga7 -0.00006 0.00057 -0.00026
Ga8 -0.00175 0.00190 -0.00113
Ga9 0.00095 0.00005 -0.00101
In1 0.00023 0.00010 0.00051
In2 -0.00145 -0.01011 -0.00323
In3 0.06780 -0.00023 -0.00290
In4 -0.00024 -0.00009 -0.00129
In5 0.00045 0.00070 0.00013
In6 0.00008 -0.00018 0.00012
In7 0.00024 -0.00006 0.00058
In8 -0.00070 -0.00025 -0.00124
In9 -0.01637 0.01269 -0.00043

In3 moved by -0.00302 0.01469 0.00002; energy -182412.425770
Li1 0.00106 -0.00030 -0.00033
Li2 0.00082 0.00073 0.00134
Li3 0.00121 0.00458 0.00421
Li4 0.00108 -0.00068 -0.00115
Li5 -0.00093 -0.00036 -0.00068
Li6 0.00003 0.00053 -0.00031
Li7 -0.00129 0.00278 0.00164
Li8 0.00025 -0.00003 0.00036
Li9 -0.00151 0.00261 0.00456
C1 -0.00014 -0.00090 -0.00008
C2 -0.00050 -0.00056 -0.00026
C3 -0.00131 0.00197 0.00061
C4 0.00014 0.00035 -0.00123
C5 -0.00091 0.00031 0.00125
C6 -0.00040 -0.00020 0.00142
C7 0.00275 0.00061 0.00023
C8 -0.00105 -0.00152 -0.00027
C9 0.00061 0.00078 0.00060
C10 0.00087 -0.00015 -0.00002
C11 0.00193 -0.00095 -0.00097
C12 0.00002 0.00125 -0.00135
Na1 0.00027 0.00018 0.00047
Na2 0.00034 0.00010 -0.00049
Na3 0.00200 0.00071 -0.00174
Na4 -0.00196 0.00125 -0.00200
Na5 0.00019 -0.00005 -0.00061
Na6 0.00053 -0.00004 -0.00080
Na7 -0.00029 -0.00019 -0.00006
Na8 -0.00066 0.00025 -0.00067
Na9 0.00012 -0.00019 -0.00013
Cu1 -0.00005 -0.00022 0.00004
Cu2 -0.00132 -0.00119 -0.00094
Cu3 -0.00012 0.00005 -0.00115
Cu4 -0.00035 0.00047 0.00045
Cu5 0.00029 0.00194 0.00111
Cu6 -0.00061 -0.00191 0.00267
Cu7 0.00232 -0.00088 0.00041
Cu8 -0.00039 0.00002 0.00086
Cu9 -0.00016 0.00002 -0.00061
Cu10 0.00006 -0.00101 -0.00059
Cu11 0.00051 -0.00055 0.00027
Cu12 0.00245 -0.00062 0.00016
Ga1 -0.00086 -0.00015 -0.00026
Ga2 -0.00895 0.00433 0.00130
Ga3 0.00006 0.00005 0.00014
Ga4 -0.00090 -0.00086 0.00140
Ga5 0.00010 -0.00085 -0.00129
Ga6 0.00035 0.00056 -0.00048
Ga7 0.00021 0.00067 0.00009
Ga8 -0.00015 0.00391 -0.00047
Ga9 -0.00125 0.00455 -0.00829
In1 -0.00021 0.00016 0.00007
In2 0.00814 0.02186 0.01061
In3 0.01262 -0.05572 -0.00742
In4 0.00010 0.00005 -0.00095
In5 -0.00065 0.00204 -0.00092
In6 0.00002 -0.00102 0.00078
In7 0.00027 -0.00011 0.00050
In8 -0.00075 -0.00030 -0.00126
In9 -0.01403 0.01182 0.00024

In3 moved by 0.00302 -0.01469 -0.00002; energy -182412.425725
Li1 0.00105 -0.00005 -0.00081
Li2 0.00177 -0.00077 0.00164
Li3 -0.00236 -0.00465 -0.00239
Li4 0.00084 -0.00036 -0.00123
Li5 -0.00093 -0.00015 -0.00105
Li6 -0.00014 0.00003 -0.00029
Li7 -0.00161 0.00105 0.00006
Li8 0.00042 -0.00067 0.00037
Li9 0.00041 -0.00227 -0.00317
C1 -0.00017 -0.00078 -0.00001
C2 -0.00046 -0.00037 -0.00007
C3 -0.00175 0.00158 0.00101
C4 0.00003 -0.00080 -0.00097
C5 -0.00091 -0.00004 0.00147
C6 -0.00039 -0.00047 0.00168
C7 -0.00118 -0.00121 -0.00123
C8 0.00197 -0.00144 -0.00133
C9 0.00072 0.00076 0.00082
C10 0.00066 0.00016 0.00006
C11 0.00077 0.00015 0.00045
C12 0.00100 0.00085 -0.00024
Na1 0.00027 0.00027 0.00049
Na2 0.00031 -0.00009 -0.00056
Na3 -0.00149 -0.00139 0.00325
Na4 0.00061 -0.00382 0.00356
Na5 0.00021 -0.00015 -0.00060
Na6 0.00061 0.00031 -0.00059
Na7 -0.00032 0.00006 -0.00037
Na8 -0.00040 0.00066 -0.00050
Na9 0.00014 -0.00047 0.00007
Cu1 -0.00062 -0.00019 -0.00013
Cu2 0.00100 0.00141 0.00047
Cu3 0.00085 -0.00031 0.00089
Cu4 -0.00045 -0.00031 -0.00039
Cu5 0.00145 -0.00078 -0.00086
Cu6 0.00000 0.00053 -0.00209
Cu7 -0.00016 -0.00024 -0.00016
Cu8 -0.00058 0.00096 -0.00168
Cu9 0.00004 -0.00027 0.00070
Cu10 -0.00045 0.00102 -0.00040
Cu11 0.00009 0.00044 0.00019
Cu12 -0.00321 0.00155 0.00133
Ga1 0.00032 0.00020 -0.00065
Ga2 0.01247 -0.00635 -0.00324
Ga3 0.00025 -0.00170 -0.00030
Ga4 0.00019 -0.00023 0.00072
Ga5 0.00077 0.00094 0.00082
Ga6 -0.00055 0.00095 -0.00062
Ga7 0.00005 0.00089 0.00096
Ga8 -0.00104 -0.00018 -0.00261
Ga9 0.00046 -0.00422 0.00772
In1 -0.00020 -0.00075 0.00040
In2 -0.00936 -0.02282 -0.00913
In3 -0.01459 0.05552 0.00939
In4 0.00038 -0.00035 -0.00170
In5 0.00187 -0.00164 0.00076
In6 0.00028 0.00043 -0.00055
In7 -0.00027 0.00023 0.00008
In8 -0.00074 -0.00014 0.00031
In9 0.01212 -0.01053 0.00024

In3 moved by -0.00187 -0.00097 0.01485; energy -182412.425556
Li1 0.00099 0.00005 -0.00113
Li2 0.00144 0.00050 0.00183
Li3 0.00001 0.00145 0.00153
Li4 0.00094 -0.00050 -0.00139
Li5 -0.00086 -0.00010 -0.00136
Li6 -0.00006 0.00013 -0.00075
Li7 0.00162 0.00278 0.00624
Li8 0.00031 -0.00062 -0.00014
Li9 -0.00233 0.00105 0.00723
C1 -0.00013 -0.00080 0.00055
C2 -0.00052 -0.00040 0.00031
C3 -0.00172 0.00129 0.00119
C4 -0.00006 -0.00131 -0.00074
C5 -0.00084 0.00000 0.00173
C6 -0.00037 -0.00038 0.00196
C7 0.00233 0.00185 0.00001
C8 -0.00048 -0.00132 -0.00039
C9 0.00078 0.00070 0.00104
C10 0.00070 0.00005 0.00033
C11 0.00008 0.00093 -0.00007
C12 0.00175 0.00031 0.00037
Na1 0.00032 0.00021 0.00022
Na2 0.00038 -0.00003 -0.00103
Na3 -0.00277 -0.00342 0.00530
Na4 -0.00026 -0.00243 0.00313
Na5 0.00019 -0.00009 -0.00109
Na6 0.00048 0.00021 -0.00107
Na7 -0.00024 -0.00011 -0.00054
Na8 -0.00051 0.00041 -0.00056
Na9 0.00007 -0.00027 -0.00030
Cu1 -0.00093 -0.00046 0.00130
Cu2 0.01066 0.00015 0.00842
Cu3 0.00070 -0.00006 -0.00019
Cu4 -0.00023 0.00073 0.00064
Cu5 0.00018 0.00138 0.00010
Cu6 -0.00018 0.00335 0.01163
Cu7 0.00158 -0.00147 0.00115
Cu8 -0.00040 0.00069 -0.00032
Cu9 0.00011 -0.00001 0.00016
Cu10 -0.00011 -0.00014 -0.00013
Cu11 0.00028 -0.00051 0.00153
Cu12 -0.01969 -0.00733 0.01411
Ga1 -0.00111 0.00034 -0.00017
Ga2 -0.00445 0.00548 -0.00057
Ga3 -0.00050 -0.00133 0.00038
Ga4 -0.00165 0.00052 0.00211
Ga5 0.00007 -0.00046 -0.00037
Ga6 0.00035 0.00047 -0.00054
Ga7 0.00042 0.00055 0.00010
Ga8 -0.00148 0.00090 -0.00326
Ga9 0.00116 -0.01050 0.01203
In1 0.00014 -0.00022 0.00015
In2 0.00351 0.01173 0.00373
In3 0.01128 -0.00444 -0.07162
In4 0.00037 -0.00010 -0.00126
In5 0.00093 0.00014 0.00050
In6 0.00038 -0.00007 0.00052
In7 -0.00015 0.00078 0.00049
In8 -0.00042 -0.00062 0.00041
In9 -0.00207 0.00037 -0.00343

In3 moved by 0.00187 0.00097 -0.01485; energy -182412.425692
Li1 0.00111 -0.00040 -0.00001
Li2 0.00116 -0.00053 0.00113
Li3 -0.00125 -0.00171 0.00014
Li4 0.00097 -0.00053 -0.00099
Li5 -0.00101 -0.00041 -0.00036
Li6 -0.00006 0.00043 0.00016
Li7 -0.00427 0.00113 -0.00442
Li8 0.00036 -0.00009 0.00087
Li9 0.00105 -0.00054 -0.00563
C1 -0.00017 -0.00087 -0.00065
C2 -0.00045 -0.00052 -0.00066
C3 -0.00134 0.00226 0.00044
C4 0.00023 0.00087 -0.00145
C5 -0.00098 0.00027 0.00097
C6 -0.00042 -0.00029 0.00114
C7 -0.00081 -0.00251 -0.00105
C8 0.00143 -0.00164 -0.00122
C9 0.00054 0.00083 0.00037
C10 0.00083 -0.00004 -0.00030
C11 0.00264 -0.00171 -0.00044
C12 -0.00075 0.00179 -0.00195
Na1 0.00022 0.00024 0.00073
Na2 0.00027 0.00004 -0.00001
Na3 0.00316 0.00259 -0.00374
Na4 -0.00111 -0.00012 -0.00166
Na5 0.00020 -0.00011 -0.00011
Na6 0.00065 0.00007 -0.00031
Na7 -0.00037 -0.00003 0.00012
Na8 -0.00054 0.00052 -0.00061
Na9 0.00019 -0.00039 0.00025
Cu1 0.00027 0.00006 -0.00142
Cu2 -0.01145 0.00003 -0.00919
Cu3 0.00003 -0.00019 -0.00005
Cu4 -0.00056 -0.00059 -0.00058
Cu5 0.00157 -0.00024 0.00018
Cu6 -0.00038 -0.00498 -0.01183
Cu7 0.00058 0.00037 -0.00094
Cu8 -0.00055 0.00027 -0.00050
Cu9 -0.00023 -0.00024 -0.00007
Cu10 -0.00028 0.00014 -0.00087
Cu11 0.00032 0.00040 -0.00109
Cu12 0.01993 0.00868 -0.01317
Ga1 0.00058 -0.00029 -0.00073
Ga2 0.00753 -0.00732 -0.00111
Ga3 0.00083 -0.00034 -0.00054
Ga4 0.00091 -0.00162 0.00000
Ga5 0.00081 0.00059 -0.00013
Ga6 -0.00055 0.00104 -0.00060
Ga7 -0.00017 0.00101 0.00096
Ga8 0.00028 0.00288 0.00020
Ga9 -0.00201 0.01125 -0.01294
In1 -0.00057 -0.00038 0.00034
In2 -0.00427 -0.01192 -0.00164
In3 -0.01443 0.00320 0.07459
In4 0.00011 -0.00019 -0.00143
In5 0.00025 0.00029 -0.00064
In6 -0.00008 -0.00052 -0.00028
In7 0.00014 -0.00064 0.00010
In8 -0.00107 0.00018 -0.00136
In9 0.00098 0.00050 0.00398

In4 moved by 0.01500 0.00000 -0.00003; energy -182412.425858
Li1 0.00110 -0.00021 -0.00051
Li2 0.00143 -0.00003 0.00144
Li3 -0.00072 -0.00028 0.00080
Li4 0.00099 -0.00050 -0.00112
Li5 -0.00100 -0.00027 -0.00074
Li6 -0.00008 0.00025 -0.00022
Li7 -0.00142 0.00192 0.00089
Li8 0.00034 -0.00036 0.00038
Li9 -0.00051 0.00013 0.00067
C1 0.00021 -0.00066 -0.00098
C2 0.00009 -0.00049 0.00047
C3 -0.00163 0.00183 0.00081
C4 0.00011 -0.00029 -0.00124
C5 -0.00100 0.00010 0.00133
C6 -0.00035 -0.00051 0.00104
C7 0.00076 -0.00025 -0.00052
C8 0.00045 -0.00147 -0.00087
C9 0.00065 0.00078 0.00066
C10 0.00072 0.00001 0.00004
C11 0.00136 -0.00041 -0.00030
C12 0.00051 0.00107 -0.00087
Na1 0.01176 0.00053 0.00234
Na2 0.00026 0.00009 -0.00057
Na3 0.00033 -0.00027 0.00076
Na4 -0.00077 -0.00116 0.00071
Na5 0.00000 -0.00055 -0.00152
Na6 0.00044 0.00106 -0.00042
Na7 -0.00044 0.00000 -0.00015
Na8 -0.00055 0.00049 -0.00046
Na9 0.00018 0.00094 -0.00070
Cu1 0.00091 -0.00034 -0.00014
Cu2 -0.00026 0.00004 -0.00071
Cu3 0.00115 0.00033 -0.00038
Cu4 -0.00087 -0.00031 0.00079
Cu5 0.00080 0.00018 -0.00011
Cu6 0.00012 -0.00025 0.00003
Cu7 0.00128 -0.00074 0.00018
Cu8 -0.00006 0.00079 -0.00027
Cu9 -0.00126 -0.00006 -0.00006
Cu10 -0.00002 0.00041 -0.00040
Cu11 -0.00169 -0.00036 -0.00077
Cu12 -0.00049 0.00079 0.00082
Ga1 0.01245 0.01610 -0.01277
Ga2 0.00128 -0.00037 -0.00054
Ga3 0.00116 -0.00830 -0.01097
Ga4 0.00022 -0.00047 0.00212
Ga5 0.00027 -0.00016 -0.00017
Ga6 0.00111 -0.00209 0.00183
Ga7 0.00217 0.00231 0.00004
Ga8 -0.00093 0.00177 -0.00192
Ga9 0.00020 -0.00039 -0.00011
In1 0.02533 0.02007 0.01933
In2 -0.00038 -0.00006 0.00081
In3 -0.00082 -0.00049 0.00095
In4 -0.05692 -0.02997 -0.00132
In5 0.00040 -0.00022 0.00029
In6 0.00051 -0.00142 -0.00015
In7 -0.00084 0.00066 -0.00025
In8 0.00260 0.00084 0.00237
In9 -0.00063 0.00026 0.00033

In4 moved by -0.01500 0.00000 0.00003; energy -182412.425639
Li1 0.00100 -0.00014 -0.00063
Li2 0.00117 -0.00001 0.00154
Li3 -0.00052 -0.00001 0.00091
Li4 0.00092 -0.00054 -0.00126
Li5 -0.00086 -0.00024 -0.00099
Li6 -0.00004 0.00031 -0.00038
Li7 -0.00143 0.00193 0.00086
Li8 0.00033 -0.00034 0.00034
Li9 -0.00056 0.00020 0.00064
C1 -0.00051 -0.00101 0.00088
C2 -0.00104 -0.00044 -0.00080
C3 -0.00143 0.00173 0.00082
C4 0.00007 -0.00015 -0.00096
C5 -0.00082 0.00017 0.00139
C6 -0.00043 -0.00016 0.00206
C7 0.00078 -0.00036 -0.00047
C8 0.00049 -0.00150 -0.00074
C9 0.00067 0.00076 0.00075
C10 0.00080 0.00000 0.00001
C11 0.00133 -0.00039 -0.00021
C12 0.00051 0.00104 -0.00072
Na1 -0.01136 -0.00013 -0.00166
Na2 0.00039 -0.00008 -0.00049
Na3 0.00022 -0.00041 0.00071
Na4 -0.00066 -0.00129 0.00073
Na5 0.00038 0.00034 0.00039
Na6 0.00071 -0.00076 -0.00095
Na7 -0.00017 -0.00014 -0.00028
Na8 -0.00051 0.00043 -0.00071
Na9 0.00007 -0.00161 0.00064
Cu1 -0.00157 -0.00007 0.00004
Cu2 -0.00012 0.00020 0.00018
Cu3 -0.00042 -0.00058 0.00014
Cu4 0.00006 0.00048 -0.00076
Cu5 0.00094 0.00096 0.00040
Cu6 -0.00073 -0.00117 0.00055
Cu7 0.00086 -0.00036 0.00002
Cu8 -0.00091 0.00018 -0.00057
Cu9 0.00116 -0.00019 0.00016
Cu10 -0.00036 -0.00039 -0.00061
Cu11 0.00229 0.00025 0.00117
Cu12 -0.00018 0.00023 0.00061
Ga1 -0.01319 -0.01657 0.01232
Ga2 0.00176 -0.00143 -0.00124
Ga3 -0.00078 0.00678 0.01095
Ga4 -0.00095 -0.00062 0.00000
Ga5 0.00058 0.00028 -0.00031
Ga6 -0.00127 0.00350 -0.00280
Ga7 -0.00191 -0.00076 0.00099
Ga8 -0.00027 0.00202 -0.00116
Ga9 -0.00099 0.00066 -0.00022
In1 -0.02505 -0.01988 -0.01811
In2 -0.00036 -0.00009 0.00117
In3 -0.00178 -0.00040 0.00056
In4 0.05701 0.02932 -0.00254
In5 0.00080 0.00063 -0.00043
In6 -0.00021 0.00082 0.00041
In7 0.00084 -0.00052 0.00084
In8 -0.00411 -0.00120 -0.00334
In9 -0.00062 0.00071 0.00016

In4 moved by -0.00302 0.01469 0.00002; energy -182412.425924
Li1 0.00097 -0.00009 -0.00073
Li2 0.00124 -0.00007 0.00148
Li3 -0.00065 -0.00005 0.00074
Li4 0.00081 -0.00065 -0.00124
Li5 -0.00084 -0.00018 -0.00103
Li6 -0.00013 0.00039 -0.00032
Li7 -0.00140 0.00191 0.00084
Li8 0.00040 -0.00027 0.00036
Li9 -0.00057 0.00021 0.00066
C1 -0.00025 -0.00122 0.00046
C2 -0.00075 -0.00058 -0.00035
C3 -0.00142 0.00181 0.00080
C4 0.00008 -0.00019 -0.00095
C5 -0.00073 0.00035 0.00147
C6 -0.00058 -0.00002 0.00245
C7 0.00075 -0.00032 -0.00044
C8 0.00054 -0.00147 -0.00076
C9 0.00074 0.00093 0.00067
C10 0.00073 0.00017 -0.00048
C11 0.00134 -0.00044 -0.00017
C12 0.00055 0.00098 -0.00068
Na1 -0.00074 -0.00059 0.00050
Na2 0.00039 -0.00019 -0.00041
Na3 0.00023 -0.00031 0.00074
Na4 -0.00066 -0.00119 0.00065
Na5 -0.00013 -0.00002 -0.00063
Na6 0.00065 0.00457 0.00239
Na7 -0.00024 -0.00030 -0.00030
Na8 -0.00043 0.00033 -0.00066
Na9 0.00135 0.00249 -0.00203
Cu1 -0.00126 -0.00045 -0.00025
Cu2 -0.00024 0.00000 0.00025
Cu3 0.00029 0.00016 -0.00037
Cu4 -0.00004 0.00095 -0.00139
Cu5 0.00090 0.00053 0.00025
Cu6 -0.00021 -0.00044 0.00109
Cu7 0.00102 -0.00045 -0.00041
Cu8 0.00013 0.00084 0.00085
Cu9 0.00003 -0.00046 -0.00166
Cu10 0.00033 0.00025 -0.00075
Cu11 -0.00003 -0.00173 -0.00218
Cu12 -0.00017 0.00052 0.00049
Ga1 0.01385 0.01201 -0.01211
Ga2 0.00166 -0.00059 -0.00083
Ga3 -0.00782 0.00626 0.01597
Ga4 -0.00180 0.00013 0.00111
Ga5 0.00099 -0.00024 -0.00060
Ga6 -0.00291 0.00164 -0.00209
Ga7 0.00182 0.00234 0.00175
Ga8 -0.00046 0.00198 -0.00122
Ga9 -0.00069 0.00021 0.00011
In1 0.01360 0.00347 0.00907
In2 0.00011 -0.00006 0.00088
In3 -0.00143 -0.00024 0.00077
In4 -0.01706 -0.03757 -0.00896
In5 0.00071 0.00018 0.00010
In6 -0.00100 -0.00027 0.00002
In7 -0.00024 0.00206 0.00036
In8 -0.00096 0.00264 -0.00374
In9 -0.00043 0.00029 0.00042

In4 moved by 0.00302 -0.01469 -0.00002; energy -182412.425932
Li1 0.00113 -0.00027 -0.00042
Li2 0.00136 0.00003 0.00149
Li3 -0.00058 -0.00024 0.00097
Li4 0.00110 -0.00039 -0.00114
Li5 -0.00102 -0.00033 -0.00070
Li6 0.00001 0.00018 -0.00029
Li7 -0.00146 0.00194 0.00090
Li8 0.00027 -0.00043 0.00036
Li9 -0.00051 0.00012 0.00066
C1 -0.00006 -0.00045 -0.00055
C2 -0.00022 -0.00035 0.00002
C3 -0.00164 0.00175 0.00082
C4 0.00009 -0.00025 -0.00125
C5 -0.00109 -0.00009 0.00125
C6 -0.00021 -0.00065 0.00064
C7 0.00079 -0.00029 -0.00056
C8 0.00040 -0.00150 -0.00086
C9 0.00059 0.00061 0.00074
C10 0.00079 -0.00016 0.00053
C11 0.00135 -0.00037 -0.00034
C12 0.00047 0.00113 -0.00091
Na1 0.00130 0.00103 0.00047
Na2 0.00026 0.00021 -0.00064
Na3 0.00032 -0.00037 0.00073
Na4 -0.00077 -0.00126 0.00079
Na5 0.00052 -0.00018 -0.00050
Na6 0.00046 -0.00453 -0.00390
Na7 -0.00037 0.00016 -0.00013
Na8 -0.00063 0.00059 -0.00051
Na9 -0.00104 -0.00304 0.00190
Cu1 0.00059 0.00004 0.00010
Cu2 -0.00014 0.00023 -0.00078
Cu3 0.00045 -0.00041 0.00012
Cu4 -0.00077 -0.00078 0.00146
Cu5 0.00083 0.00063 0.00001
Cu6 -0.00040 -0.00098 -0.00052
Cu7 0.00112 -0.00065 0.00062
Cu8 -0.00108 0.00012 -0.00168
Cu9 -0.00013 0.00021 0.00177
Cu10 -0.00073 -0.00024 -0.00026
Cu11 0.00062 0.00164 0.00260
Cu12 -0.00051 0.00050 0.00094
Ga1 -0.01477 -0.01211 0.01150
Ga2 0.00139 -0.00122 -0.00096
Ga3 0.00787 -0.00770 -0.01557
Ga4 0.00108 -0.00121 0.00102
Ga5 -0.00013 0.00034 0.00010
Ga6 0.00285 -0.00017 0.00115
Ga7 -0.00156 -0.00079 -0.00074
Ga8 -0.00075 0.00179 -0.00185
Ga9 -0.00010 0.00006 -0.00045
In1 -0.01392 -0.00414 -0.00855
In2 -0.00086 -0.00009 0.00110
In3 -0.00115 -0.00064 0.00074
In4 0.01803 0.03726 0.00546
In5 0.00049 0.00024 -0.00024
In6 0.00131 -0.00034 0.00024
In7 0.00023 -0.00191 0.00022
In8 -0.00063 -0.00293 0.00277
In9 -0.00083 0.00068 0.00006

In4 moved by -0.00187 -0.00097 0.01485; energy -182412.425717
Li1 0.00105 -0.00025 -0.00100
Li2 0.00117 -0.00022 0.00138
Li3 -0.00060 -0.00016 0.00073
Li4 0.00096 -0.00055 -0.00148
Li5 -0.00095 -0.00034 -0.00133
Li6 -0.00003 0.00041 -0.00077
Li7 -0.00132 0.00199 0.00068
Li8 0.00034 -0.00026 -0.00011
Li9 -0.00069 0.00016 0.00033
C1 -0.00004 -0.00098 0.00100
C2 -0.00083 -0.00048 0.00062
C3 -0.00165 0.00178 0.00108
C4 0.00014 -0.00019 -0.00074
C5 -0.00073 0.00031 0.00156
C6 -0.00065 0.00009 0.00243
C7 0.00089 -0.00022 -0.00006
C8 0.00043 -0.00150 -0.00037
C9 0.00052 0.00055 0.00078
C10 0.00086 -0.00028 0.00081
C11 0.00137 -0.00051 0.00042
C12 0.00045 0.00103 -0.00025
Na1 0.00092 0.00040 0.00214
Na2 0.00020 0.00016 -0.00068
Na3 0.00026 -0.00018 0.00055
Na4 -0.00065 -0.00115 0.00038
Na5 -0.00103 0.00011 0.01381
Na6 0.00071 0.00215 0.00044
Na7 -0.00024 -0.00023 -0.00019
Na8 -0.00053 0.00041 -0.00093
Na9 -0.00048 -0.00214 0.00112
Cu1 -0.00092 -0.00006 0.00071
Cu2 -0.00009 0.00074 -0.00120
Cu3 -0.00001 -0.00045 0.00060
Cu4 0.00005 -0.00019 0.00056
Cu5 0.00113 0.00091 -0.00035
Cu6 -0.00068 -0.00111 0.00071
Cu7 0.00087 -0.00042 0.00061
Cu8 -0.00053 0.00133 -0.00002
Cu9 0.00065 -0.00077 -0.00020
Cu10 -0.00053 -0.00049 -0.00127
Cu11 0.00006 -0.00232 0.01622
Cu12 -0.00027 0.00077 0.00032
Ga1 -0.01683 -0.01984 0.01058
Ga2 0.00166 -0.00078 -0.00021
Ga3 -0.00750 0.01266 0.01562
Ga4 0.00028 -0.00023 0.00117
Ga5 0.00022 -0.00006 -0.00066
Ga6 0.00339 -0.00172 0.00275
Ga7 -0.00029 -0.00075 0.00081
Ga8 -0.00068 0.00200 -0.00130
Ga9 -0.00085 0.00028 0.00031
In1 0.01500 0.01019 0.00667
In2 -0.00055 0.00002 0.00132
In3 -0.00139 -0.00008 0.00084
In4 0.01000 -0.00057 -0.07793
In5 0.00062 -0.00006 -0.00017
In6 0.00018 -0.00039 -0.00016
In7 0.00043 0.00005 0.00011
In8 -0.00267 0.00090 0.00000
In9 -0.00056 0.00050 0.00117

In4 moved by 0.00187 0.00097 -0.01485; energy -182412.425488
Li1 0.00105 -0.00010 -0.00016
Li2 0.00143 0.00018 0.00160
Li3 -0.00063 -0.00012 0.00097
Li4 0.00095 -0.00049 -0.00092
Li5 -0.00091 -0.00017 -0.00041
Li6 -0.00009 0.00016 0.00015
Li7 -0.00153 0.00186 0.00107
Li8 0.00032 -0.00044 0.00082
Li9 -0.00039 0.00017 0.00098
C1 -0.00028 -0.00070 -0.00108
C2 -0.00012 -0.00045 -0.00093
C3 -0.00141 0.00178 0.00055
C4 0.00003 -0.00025 -0.00145
C5 -0.00109 -0.00004 0.00116
C6 -0.00014 -0.00075 0.00069
C7 0.00065 -0.00039 -0.00093
C8 0.00052 -0.00147 -0.00124
C9 0.00081 0.00099 0.00063
C10 0.00067 0.00027 -0.00076
C11 0.00133 -0.00029 -0.00092
C12 0.00057 0.00108 -0.00132
Na1 -0.00033 0.00004 -0.00113
Na2 0.00045 -0.00015 -0.00037
Na3 0.00029 -0.00051 0.00091
Na4 -0.00077 -0.00131 0.00106
Na5 0.00147 -0.00031 -0.01575
Na6 0.00043 -0.00192 -0.00180
Na7 -0.00037 0.00009 -0.00024
Na8 -0.00052 0.00051 -0.00025
Na9 0.00075 0.00153 -0.00117
Cu1 0.00026 -0.00035 -0.00083
Cu2 -0.00028 -0.00051 0.00068
Cu3 0.00074 0.00019 -0.00081
Cu4 -0.00084 0.00034 -0.00050
Cu5 0.00061 0.00024 0.00064
Cu6 0.00006 -0.00031 -0.00011
Cu7 0.00126 -0.00069 -0.00041
Cu8 -0.00042 -0.00036 -0.00084
Cu9 -0.00077 0.00052 0.00030
Cu10 0.00013 0.00050 0.00026
Cu11 0.00051 0.00202 -0.01470
Cu12 -0.00040 0.00024 0.00108
Ga1 0.01579 0.01929 -0.01138
Ga2 0.00140 -0.00103 -0.00155
Ga3 0.00748 -0.01371 -0.01537
Ga4 -0.00099 -0.00086 0.00097
Ga5 0.00065 0.00016 0.00016
Ga6 -0.00348 0.00315 -0.00380
Ga7 0.00053 0.00230 0.00021
Ga8 -0.00051 0.00180 -0.00174
Ga9 0.00004 0.00000 -0.00062
In1 -0.01528 -0.01067 -0.00639
In2 -0.00021 -0.00018 0.00066
In3 -0.00121 -0.00080 0.00069
In4 -0.00901 0.00049 0.07425
In5 0.00058 0.00046 0.00002
In6 0.00011 -0.00019 0.00041
In7 -0.00045 0.00007 0.00048
In8 0.00125 -0.00140 -0.00095
In9 -0.00068 0.00047 -0.00063

In5 moved by 0.01500 0.00000 -0.00003; energy -182412.425579
Li1 0.00102 -0.00024 -0.00048
Li2 0.00402 0.00007 -0.00230
Li3 0.00159 -0.00287 0.00596
Li4 0.00092 -0.00051 -0.00116
Li5 -0.00089 -0.00033 -0.00078
Li6 -0.00005 0.00035 -0.00024
Li7 -0.00178 0.00197 0.00132
Li8 0.00031 -0.00027 0.00044
Li9 -0.00031 0.00055 0.00055
C1 -0.00018 -0.00076 -0.00004
C2 -0.00049 -0.00043 -0.00024
C3 -0.00138 0.00195 0.00111
C4 0.00008 -0.00015 -0.00112
C5 -0.00088 0.00014 0.00123
C6 -0.00043 -0.00026 0.00143
C7 0.00107 -0.00020 -0.00048
C8 0.00051 -0.00160 -0.00085
C9 0.00071 0.00072 0.00063
C10 0.00079 -0.00005 -0.00010
C11 0.00118 -0.00036 -0.00052
C12 0.00062 0.00100 -0.00094
Na1 0.00030 0.00010 0.00058
Na2 0.00039 0.00008 -0.00051
Na3 0.00039 -0.00074 0.00045
Na4 -0.00070 -0.00136 0.00064
Na5 0.00017 -0.00008 -0.00055
Na6 0.00057 0.00007 -0.00071
Na7 -0.00031 -0.00009 -0.00009
Na8 -0.00049 0.00045 -0.00053
Na9 0.00002 -0.00025 0.00004
Cu1 -0.00070 -0.00058 -0.00013
Cu2 0.00003 0.00080 0.00005
Cu3 0.00001 0.00140 0.00149
Cu4 -0.00087 -0.00021 0.00053
Cu5 -0.00024 -0.00132 0.00190
Cu6 0.00052 -0.00004 0.00038
Cu7 0.01247 -0.00597 -0.00038
Cu8 -0.00250 0.00128 -0.00066
Cu9 0.00152 -0.00015 -0.00058
Cu10 0.01413 0.01037 -0.01209
Cu11 0.00052 -0.00018 0.00067
Cu12 0.00058 0.00071 0.00046
Ga1 -0.00045 0.00009 -0.00001
Ga2 0.00067 0.00175 -0.00084
Ga3 0.00083 -0.00108 0.00041
Ga4 0.00073 0.00072 -0.00012
Ga5 0.01466 -0.00340 0.01295
Ga6 -0.00004 0.00037 -0.00078
Ga7 0.00012 0.00043 0.00025
Ga8 0.02245 0.01469 0.01675
Ga9 -0.00232 -0.00590 -0.00177
In1 -0.00025 -0.00012 0.00033
In2 0.00752 -0.01144 -0.00035
In3 -0.00114 -0.00169 0.00105
In4 0.00004 -0.00008 -0.00132
In5 -0.08192 -0.01032 -0.01205
In6 0.00051 0.00003 -0.00100
In7 0.00021 0.00071 -0.00016
In8 -0.00026 0.00010 -0.00063
In9 0.00639 0.01213 -0.00708

In5 moved by -0.01500 0.00000 0.00003; energy -182412.425550
Li1 0.00109 -0.00011 -0.00066
Li2 -0.00146 -0.00011 0.00541
Li3 -0.00282 0.00252 -0.00416
Li4 0.00099 -0.00053 -0.00122
Li5 -0.00097 -0.00018 -0.00095
Li6 -0.00006 0.00022 -0.00037
Li7 -0.00108 0.00188 0.00043
Li8 0.00036 -0.00043 0.00029
Li9 -0.00077 -0.00022 0.00076
C1 -0.00013 -0.00092 -0.00005
C2 -0.00047 -0.00050 -0.00010
C3 -0.00168 0.00160 0.00052
C4 0.00010 -0.00029 -0.00107
C5 -0.00094 0.00013 0.00149
C6 -0.00036 -0.00041 0.00167
C7 0.00047 -0.00041 -0.00052
C8 0.00044 -0.00137 -0.00076
C9 0.00061 0.00082 0.00078
C10 0.00074 0.00006 0.00014
C11 0.00151 -0.00044 0.00001
C12 0.00040 0.00110 -0.00064
Na1 0.00023 0.00034 0.00038
Na2 0.00027 -0.00007 -0.00054
Na3 0.00017 0.00006 0.00102
Na4 -0.00073 -0.00109 0.00080
Na5 0.00023 -0.00012 -0.00065
Na6 0.00056 0.00020 -0.00068
Na7 -0.00030 -0.00004 -0.00034
Na8 -0.00057 0.00047 -0.00064
Na9 0.00023 -0.00042 -0.00010
Cu1 0.00002 0.00017 0.00003
Cu2 -0.00040 -0.00056 -0.00057
Cu3 0.00068 -0.00178 -0.00184
Cu4 0.00007 0.00036 -0.00045
Cu5 0.00200 0.00244 -0.00159
Cu6 -0.00113 -0.00139 0.00020
Cu7 -0.00948 0.00456 0.00057
Cu8 0.00154 -0.00029 -0.00006
Cu9 -0.00166 -0.00011 0.00065
Cu10 -0.01394 -0.00982 0.01049
Cu11 0.00009 0.00007 -0.00022
Cu12 -0.00127 0.00029 0.00097
Ga1 -0.00009 -0.00003 -0.00090
Ga2 0.00237 -0.00356 -0.00094
Ga3 -0.00053 -0.00058 -0.00058
Ga4 -0.00145 -0.00179 0.00224
Ga5 -0.01412 0.00363 -0.01402
Ga6 -0.00016 0.00115 -0.00031
Ga7 0.00014 0.00112 0.00080
Ga8 -0.02281 -0.01029 -0.01916
Ga9 0.00147 0.00622 0.00144
In1 -0.00017 -0.00046 0.00012
In2 -0.00844 0.01174 0.00234
In3 -0.00144 0.00081 0.00049
In4 0.00044 -0.00021 -0.00133
In5 0.08153 0.00977 0.01197
In6 -0.00020 -0.00063 0.00125
In7 -0.00022 -0.00059 0.00075
In8 -0.00123 -0.00054 -0.00031
In9 -0.00768 -0.01147 0.00773

In5 moved by -0.00302 0.01469 0.00002; energy -182412.425724
Li1 0.00103 -0.00016 -0.00058
Li2 0.00061 -0.00063 0.00244
Li3 -0.00443 0.00154 -0.00445
Li4 0.00093 -0.00057 -0.00119
Li5 -0.00092 -0.00024 -0.00087
Li6 -0.00007 0.00032 -0.00031
Li7 -0.00169 0.00198 0.00117
Li8 0.00034 -0.00033 0.00037
Li9 -0.00048 0.00043 0.00041
C1 -0.00015 -0.00089 -0.00005
C2 -0.00046 -0.00050 -0.00015
C3 -0.00171 0.00213 0.00078
C4 0.00014 -0.00031 -0.00113
C5 -0.00093 0.00017 0.00136
C6 -0.00037 -0.00033 0.00158
C7 0.00081 -0.00031 -0.00034
C8 0.00065 -0.00147 -0.00077
C9 0.00065 0.00081 0.00069
C10 0.00080 -0.00001 -0.00002
C11 0.00117 -0.00037 -0.00033
C12 0.00064 0.00100 -0.00073
Na1 0.00031 0.00030 0.00034
Na2 0.00034 0.00001 -0.00049
Na3 0.00038 -0.00012 0.00088
Na4 -0.00078 -0.00106 0.00093
Na5 0.00021 -0.00005 -0.00060
Na6 0.00057 0.00009 -0.00072
Na7 -0.00030 -0.00011 -0.00029
Na8 -0.00047 0.00039 -0.00053
Na9 0.00006 -0.00039 -0.00013
Cu1 -0.00011 -0.00021 -0.00017
Cu2 0.00043 0.00019 -0.00011
Cu3 0.00424 0.00141 0.00215
Cu4 -0.00099 0.00033 0.00033
Cu5 0.00102 0.00639 -0.00807
Cu6 -0.00024 -0.00086 -0.00078
Cu7 -0.00190 0.00054 -0.00064
Cu8 0.00009 -0.00137 0.00397
Cu9 -0.00059 -0.00090 0.00142
Cu10 0.00654 0.00157 -0.00439
Cu11 -0.00025 -0.00021 -0.00040
Cu12 -0.00140 0.00118 0.00126
Ga1 0.00026 0.00023 -0.00065
Ga2 0.00337 0.00245 0.00096
Ga3 -0.00022 -0.00053 0.00020
Ga4 -0.00105 0.00149 -0.00049
Ga5 -0.00601 -0.00214 -0.00754
Ga6 -0.00009 0.00071 0.00075
Ga7 -0.00019 0.00093 0.00037
Ga8 0.00548 0.00207 0.00236
Ga9 -0.00613 0.01770 0.00837
In1 -0.00030 0.00017 0.00045
In2 -0.01333 0.01678 0.00278
In3 -0.00181 0.00155 0.00068
In4 -0.00014 -0.00027 -0.00164
In5 0.00762 -0.06217 0.01074
In6 0.00034 -0.00034 0.00005
In7 0.00001 -0.00071 0.00000
In8 -0.00054 0.00014 -0.00051
In9 0.00903 0.01255 -0.00872

In5 moved by 0.00302 -0.01469 -0.00002; energy -182412.425689
Li1 0.00107 -0.00019 -0.00057
Li2 0.00201 0.00058 0.00052
Li3 0.00326 -0.00182 0.00628
Li4 0.00098 -0.00047 -0.00119
Li5 -0.00095 -0.00027 -0.00086
Li6 -0.00005 0.00025 -0.00029
Li7 -0.00116 0.00187 0.00058
Li8 0.00033 -0.00038 0.00036
Li9 -0.00059 -0.00010 0.00090
C1 -0.00015 -0.00079 -0.00004
C2 -0.00050 -0.00043 -0.00018
C3 -0.00136 0.00143 0.00084
C4 0.00004 -0.00013 -0.00107
C5 -0.00090 0.00009 0.00136
C6 -0.00042 -0.00034 0.00151
C7 0.00073 -0.00030 -0.00066
C8 0.00029 -0.00150 -0.00084
C9 0.00068 0.00073 0.00073
C10 0.00073 0.00002 0.00007
C11 0.00152 -0.00043 -0.00019
C12 0.00038 0.00110 -0.00086
Na1 0.00023 0.00015 0.00061
Na2 0.00031 0.00000 -0.00056
Na3 0.00017 -0.00055 0.00059
Na4 -0.00064 -0.00139 0.00052
Na5 0.00018 -0.00015 -0.00061
Na6 0.00056 0.00019 -0.00067
Na7 -0.00031 -0.00003 -0.00014
Na8 -0.00059 0.00053 -0.00064
Na9 0.00020 -0.00027 0.00007
Cu1 -0.00056 -0.00020 0.00008
Cu2 -0.00080 -0.00001 -0.00041
Cu3 -0.00362 -0.00174 -0.00249
Cu4 0.00018 -0.00017 -0.00028
Cu5 0.00070 -0.00500 0.00795
Cu6 -0.00038 -0.00052 0.00135
Cu7 0.00425 -0.00163 0.00086
Cu8 -0.00108 0.00242 -0.00473
Cu9 0.00050 0.00064 -0.00134
Cu10 -0.00688 -0.00164 0.00335
Cu11 0.00085 0.00008 0.00086
Cu12 0.00073 -0.00019 0.00017
Ga1 -0.00080 -0.00018 -0.00027
Ga2 -0.00030 -0.00420 -0.00272
Ga3 0.00054 -0.00113 -0.00037
Ga4 0.00034 -0.00255 0.00258
Ga5 0.00690 0.00212 0.00703
Ga6 -0.00011 0.00080 -0.00184
Ga7 0.00046 0.00061 0.00069
Ga8 -0.00673 0.00156 -0.00547
Ga9 0.00561 -0.01828 -0.00929
In1 -0.00012 -0.00075 0.00002
In2 0.01186 -0.01617 -0.00077
In3 -0.00079 -0.00244 0.00084
In4 0.00062 -0.00002 -0.00101
In5 -0.00572 0.06314 -0.01018
In6 -0.00004 -0.00027 0.00019
In7 -0.00002 0.00084 0.00057
In8 -0.00094 -0.00058 -0.00042
In9 -0.01071 -0.01193 0.00948

In5 moved by -0.00187 -0.00097 0.01485; energy -182412.425638
Li1 0.00102 -0.00021 -0.00078
Li2 -0.00279 0.00087 0.00707
Li3 0.00470 -0.00392 0.00759
Li4 0.00093 -0.00040 -0.00139
Li5 -0.00094 -0.00030 -0.00108
Li6 -0.00007 0.00022 -0.00046
Li7 -0.00127 0.00183 0.00049
Li8 0.00036 -0.00042 0.00019
Li9 -0.00051 -0.00026 0.00088
C1 -0.00014 -0.00080 0.00016
C2 -0.00043 -0.00041 0.00008
C3 -0.00165 0.00125 0.00120
C4 0.00018 0.00002 -0.00082
C5 -0.00089 0.00006 0.00158
C6 -0.00037 -0.00035 0.00181
C7 0.00067 -0.00017 -0.00071
C8 0.00027 -0.00144 -0.00070
C9 0.00066 0.00073 0.00090
C10 0.00067 0.00005 0.00029
C11 0.00154 -0.00032 0.00001
C12 0.00041 0.00101 -0.00061
Na1 0.00025 0.00018 0.00044
Na2 0.00027 0.00006 -0.00077
Na3 0.00033 -0.00036 0.00078
Na4 -0.00078 -0.00126 0.00085
Na5 0.00024 -0.00015 -0.00073
Na6 0.00048 0.00022 -0.00078
Na7 -0.00029 -0.00008 -0.00047
Na8 -0.00047 0.00055 -0.00078
Na9 0.00021 -0.00034 -0.00006
Cu1 -0.00014 -0.00045 -0.00012
Cu2 0.00019 -0.00040 -0.00031
Cu3 0.00303 0.00273 0.00110
Cu4 -0.00010 0.00046 -0.00026
Cu5 0.00151 -0.00692 0.00705
Cu6 -0.00031 -0.00084 0.00015
Cu7 -0.00137 -0.00037 -0.00103
Cu8 -0.00146 0.00416 0.01972
Cu9 -0.00117 0.00013 0.00065
Cu10 -0.01190 -0.00728 0.00628
Cu11 0.00024 0.00016 0.00012
Cu12 -0.00044 0.00010 0.00028
Ga1 -0.00096 -0.00033 -0.00047
Ga2 0.00173 -0.00196 -0.00110
Ga3 -0.00014 -0.00110 0.00008
Ga4 -0.00148 -0.00154 0.00161
Ga5 0.01287 -0.00278 0.01001
Ga6 0.00025 0.00136 -0.00006
Ga7 0.00080 0.00091 0.00111
Ga8 0.00830 0.00631 0.00207
Ga9 -0.00318 0.01120 0.00275
In1 -0.00022 -0.00087 0.00030
In2 0.00086 -0.00130 -0.00068
In3 -0.00148 -0.00128 0.00121
In4 0.00065 0.00010 -0.00133
In5 -0.00052 0.01396 -0.07205
In6 -0.00019 -0.00059 0.00271
In7 0.00008 0.00044 0.00133
In8 -0.00082 -0.00044 0.00009
In9 -0.00722 -0.00943 0.00461

In5 moved by 0.00187 0.00097 -0.01485; energy -182412.425624
Li1 0.00108 -0.00014 -0.00037
Li2 0.00517 -0.00088 -0.00387
Li3 -0.00573 0.00348 -0.00569
Li4 0.00098 -0.00064 -0.00099
Li5 -0.00093 -0.00021 -0.00065
Li6 -0.00005 0.00034 -0.00014
Li7 -0.00160 0.00201 0.00125
Li8 0.00030 -0.00028 0.00053
Li9 -0.00055 0.00060 0.00043
C1 -0.00017 -0.00088 -0.00025
C2 -0.00053 -0.00052 -0.00041
C3 -0.00144 0.00229 0.00042
C4 0.00000 -0.00046 -0.00137
C5 -0.00093 0.00021 0.00114
C6 -0.00042 -0.00032 0.00129
C7 0.00087 -0.00043 -0.00028
C8 0.00068 -0.00153 -0.00091
C9 0.00067 0.00081 0.00052
C10 0.00085 -0.00005 -0.00024
C11 0.00115 -0.00048 -0.00052
C12 0.00062 0.00110 -0.00097
Na1 0.00029 0.00027 0.00052
Na2 0.00038 -0.00005 -0.00028
Na3 0.00022 -0.00032 0.00069
Na4 -0.00064 -0.00118 0.00060
Na5 0.00015 -0.00005 -0.00048
Na6 0.00066 0.00005 -0.00060
Na7 -0.00032 -0.00006 0.00003
Na8 -0.00059 0.00036 -0.00039
Na9 0.00005 -0.00033 0.00000
Cu1 -0.00053 0.00004 0.00001
Cu2 -0.00057 0.00063 -0.00022
Cu3 -0.00234 -0.00303 -0.00135
Cu4 -0.00071 -0.00031 0.00031
Cu5 0.00015 0.00854 -0.00718
Cu6 -0.00030 -0.00057 0.00043
Cu7 0.00346 -0.00069 0.00128
Cu8 0.00050 -0.00349 -0.02191
Cu9 0.00107 -0.00040 -0.00057
Cu10 0.01201 0.00761 -0.00745
Cu11 0.00035 -0.00028 0.00032
Cu12 -0.00024 0.00091 0.00115
Ga1 0.00043 0.00038 -0.00044
Ga2 0.00132 0.00015 -0.00068
Ga3 0.00044 -0.00058 -0.00027
Ga4 0.00077 0.00049 0.00053
Ga5 -0.01240 0.00296 -0.01067
Ga6 -0.00047 0.00016 -0.00103
Ga7 -0.00054 0.00063 -0.00005
Ga8 -0.00947 -0.00251 -0.00529
Ga9 0.00240 -0.01110 -0.00306
In1 -0.00018 0.00026 0.00014
In2 -0.00153 0.00102 0.00268
In3 -0.00110 0.00041 0.00031
In4 -0.00017 -0.00039 -0.00131
In5 0.00182 -0.01347 0.07379
In6 0.00052 0.00001 -0.00249
In7 -0.00010 -0.00030 -0.00079
In8 -0.00066 0.00000 -0.00103
In9 0.00581 0.01017 -0.00418

In6 moved by 0.01500 0.00000 -0.00003; energy -182412.425721
Li1 0.00104 -0.00017 -0.00054
Li2 0.00139 0.00012 0.00145
Li3 -0.00067 -0.00024 0.00098
Li4 0.00093 -0.00051 -0.00114
Li5 -0.00092 -0.00025 -0.00082
Li6 -0.00008 0.00027 -0.00026
Li7 -0.00150 0.00180 0.00089
Li8 0.00035 -0.00037 0.00041
Li9 -0.00048 0.00005 0.00072
C1 -0.00013 -0.00068 -0.00014
C2 -0.00042 -0.00036 -0.00018
C3 -0.00162 0.00164 0.00086
C4 0.00010 -0.00025 -0.00116
C5 -0.00092 0.00006 0.00137
C6 -0.00040 -0.00029 0.00150
C7 0.00082 -0.00025 -0.00068
C8 0.00047 -0.00148 -0.00086
C9 0.00070 0.00068 0.00057
C10 0.00078 0.00001 -0.00005
C11 0.00126 -0.00037 -0.00024
C12 0.00061 0.00108 -0.00074
Na1 0.00020 0.00024 0.00034
Na2 0.00040 0.00002 -0.00050
Na3 0.00038 -0.00029 0.00073
Na4 -0.00085 -0.00119 0.00069
Na5 0.00028 -0.00013 -0.00066
Na6 0.00050 0.00029 -0.00138
Na7 -0.00029 -0.00004 -0.00014
Na8 -0.00051 0.00046 -0.00050
Na9 0.00000 -0.00009 0.00051
Cu1 -0.00003 -0.00061 0.00006
Cu2 -0.00012 -0.00013 -0.00040
Cu3 0.00012 -0.00106 0.00068
Cu4 0.00452 0.00549 0.00407
Cu5 0.00465 -0.00091 -0.00215
Cu6 -0.00051 -0.00152 -0.00056
Cu7 0.00142 -0.00061 0.00060
Cu8 0.00572 0.00841 -0.00724
Cu9 -0.00140 -0.00165 0.00114
Cu10 -0.00249 0.00027 0.00082
Cu11 0.00091 0.00045 0.00055
Cu12 -0.00084 0.00012 0.00062
Ga1 -0.00298 0.00144 -0.00113
Ga2 0.00157 -0.00070 -0.00079
Ga3 0.00290 -0.00129 0.00049
Ga4 -0.00164 -0.00087 0.00097
Ga5 0.00704 -0.00205 0.00442
Ga6 0.00233 -0.00019 -0.00077
Ga7 0.00123 -0.00366 0.00667
Ga8 -0.00038 0.00163 -0.00209
Ga9 -0.00017 0.00053 -0.00042
In1 -0.00200 0.00242 0.00170
In2 -0.00055 -0.00021 0.00133
In3 -0.00123 -0.00057 0.00098
In4 0.00060 -0.00125 -0.00132
In5 0.00095 0.00048 -0.00037
In6 -0.05533 0.00020 -0.00298
In7 0.03393 0.00005 0.00139
In8 0.00081 -0.00448 -0.00730
In9 -0.00044 0.00047 -0.00001

In6 moved by -0.01500 0.00000 0.00003; energy -182412.425799
Li1 0.00106 -0.00018 -0.00061
Li2 0.00121 -0.00016 0.00152
Li3 -0.00057 -0.00004 0.00073
Li4 0.00099 -0.00053 -0.00124
Li5 -0.00094 -0.00026 -0.00091
Li6 -0.00003 0.00029 -0.00034
Li7 -0.00136 0.00205 0.00086
Li8 0.00032 -0.00033 0.00031
Li9 -0.00060 0.00028 0.00059
C1 -0.00017 -0.00100 0.00005
C2 -0.00054 -0.00057 -0.00015
C3 -0.00143 0.00192 0.00077
C4 0.00008 -0.00020 -0.00104
C5 -0.00090 0.00021 0.00134
C6 -0.00039 -0.00038 0.00160
C7 0.00072 -0.00036 -0.00031
C8 0.00047 -0.00149 -0.00075
C9 0.00062 0.00086 0.00084
C10 0.00075 0.00000 0.00009
C11 0.00144 -0.00044 -0.00027
C12 0.00041 0.00102 -0.00084
Na1 0.00034 0.00020 0.00062
Na2 0.00025 -0.00001 -0.00055
Na3 0.00017 -0.00039 0.00074
Na4 -0.00058 -0.00126 0.00075
Na5 0.00012 -0.00007 -0.00054
Na6 0.00064 -0.00001 -0.00001
Na7 -0.00032 -0.00009 -0.00029
Na8 -0.00055 0.00046 -0.00067
Na9 0.00026 -0.00059 -0.00058
Cu1 -0.00064 0.00019 -0.00016
Cu2 -0.00026 0.00036 -0.00013
Cu3 0.00061 0.00080 -0.00092
Cu4 -0.00511 -0.00503 -0.00378
Cu5 -0.00306 0.00216 0.00269
Cu6 -0.00010 0.00011 0.00116
Cu7 0.00072 -0.00049 -0.00040
Cu8 -0.00692 -0.00784 0.00673
Cu9 0.00125 0.00144 -0.00108
Cu10 0.00209 -0.00026 -0.00194
Cu11 -0.00032 -0.00056 -0.00009
Cu12 0.00016 0.00089 0.00081
Ga1 0.00243 -0.00157 0.00023
Ga2 0.00146 -0.00111 -0.00098
Ga3 -0.00256 -0.00041 -0.00068
Ga4 0.00092 -0.00028 0.00112
Ga5 -0.00606 0.00210 -0.00470
Ga6 -0.00254 0.00174 -0.00032
Ga7 -0.00096 0.00532 -0.00576
Ga8 -0.00080 0.00217 -0.00098
Ga9 -0.00060 -0.00026 0.00009
In1 0.00160 -0.00288 -0.00123
In2 -0.00020 0.00004 0.00064
In3 -0.00135 -0.00032 0.00053
In4 -0.00012 0.00097 -0.00134
In5 0.00024 -0.00006 0.00023
In6 0.05605 -0.00073 0.00304
In7 -0.03426 0.00013 -0.00118
In8 -0.00229 0.00391 0.00620
In9 -0.00082 0.00051 0.00050

In6 moved by -0.00302 0.01469 0.00002; energy -182412.425645
Li1 0.00102 -0.00014 -0.00065
Li2 0.00120 -0.00012 0.00144
Li3 -0.00066 0.00000 0.00079
Li4 0.00093 -0.00055 -0.00127
Li5 -0.00090 -0.00022 -0.00095
Li6 -0.00005 0.00029 -0.00032
Li7 -0.00152 0.00194 0.00089
Li8 0.00033 -0.00033 0.00033
Li9 -0.00044 0.00017 0.00065
C1 -0.00020 -0.00094 0.00001
C2 -0.00051 -0.00052 -0.00016
C3 -0.00141 0.00177 0.00086
C4 0.00008 -0.00022 -0.00096
C5 -0.00087 0.00021 0.00147
C6 -0.00030 -0.00043 0.00184
C7 0.00084 -0.00026 -0.00037
C8 0.00041 -0.00147 -0.00074
C9 0.00063 0.00090 0.00076
C10 0.00077 0.00007 -0.00008
C11 0.00138 -0.00037 -0.00042
C12 0.00049 0.00107 -0.00075
Na1 0.00030 0.00020 0.00073
Na2 0.00025 -0.00003 -0.00064
Na3 0.00020 -0.00040 0.00064
Na4 -0.00061 -0.00121 0.00068
Na5 0.00011 0.00008 -0.00048
Na6 0.00070 0.00012 -0.00101
Na7 -0.00019 -0.00007 -0.00033
Na8 -0.00051 0.00044 -0.00068
Na9 0.00052 -0.00067 0.00014
Cu1 -0.00010 -0.00024 0.00009
Cu2 -0.00058 -0.00014 -0.00058
Cu3 -0.00058 0.00012 0.00001
Cu4 0.00456 0.00277 0.00219
Cu5 -0.00027 0.00070 0.00098
Cu6 -0.00087 -0.00013 0.00035
Cu7 0.00046 0.00002 -0.00089
Cu8 0.00666 0.00492 -0.00451
Cu9 -0.00222 0.00811 -0.00816
Cu10 0.00034 -0.00302 -0.00029
Cu11 0.00087 0.00108 0.00037
Cu12 -0.00053 -0.00024 0.00138
Ga1 0.00235 0.02420 -0.00527
Ga2 0.00169 -0.00081 -0.00061
Ga3 -0.00089 0.00222 -0.00026
Ga4 -0.00174 0.00571 0.00689
Ga5 -0.00181 -0.00050 -0.00230
Ga6 -0.00049 0.00361 -0.00153
Ga7 -0.00601 0.00587 -0.00924
Ga8 -0.00092 0.00258 -0.00103
Ga9 -0.00002 0.00169 -0.00129
In1 0.00263 0.01602 0.00390
In2 0.00015 0.00027 0.00125
In3 -0.00143 -0.00117 0.00087
In4 -0.00094 -0.00011 -0.00159
In5 0.00085 0.00019 -0.00026
In6 0.01186 -0.07158 0.01065
In7 -0.00876 -0.00436 -0.00008
In8 -0.00552 0.00219 0.00762
In9 -0.00075 0.00074 -0.00007

In6 moved by 0.00302 -0.01469 -0.00002; energy -182412.425626
Li1 0.00109 -0.00021 -0.00050
Li2 0.00140 0.00008 0.00154
Li3 -0.00058 -0.00028 0.00093
Li4 0.00098 -0.00049 -0.00112
Li5 -0.00096 -0.00029 -0.00078
Li6 -0.00006 0.00027 -0.00028
Li7 -0.00134 0.00191 0.00086
Li8 0.00033 -0.00037 0.00039
Li9 -0.00063 0.00016 0.00067
C1 -0.00010 -0.00073 -0.00010
C2 -0.00045 -0.00041 -0.00018
C3 -0.00165 0.00178 0.00077
C4 0.00009 -0.00022 -0.00123
C5 -0.00095 0.00006 0.00125
C6 -0.00049 -0.00024 0.00126
C7 0.00070 -0.00035 -0.00062
C8 0.00054 -0.00150 -0.00087
C9 0.00069 0.00065 0.00066
C10 0.00076 -0.00006 0.00013
C11 0.00132 -0.00044 -0.00010
C12 0.00054 0.00104 -0.00084
Na1 0.00024 0.00024 0.00022
Na2 0.00040 0.00004 -0.00041
Na3 0.00035 -0.00028 0.00083
Na4 -0.00082 -0.00124 0.00076
Na5 0.00028 -0.00028 -0.00073
Na6 0.00044 0.00016 -0.00037
Na7 -0.00042 -0.00006 -0.00010
Na8 -0.00054 0.00048 -0.00049
Na9 -0.00027 0.00000 -0.00020
Cu1 -0.00057 -0.00017 -0.00019
Cu2 0.00020 0.00037 0.00005
Cu3 0.00133 -0.00039 -0.00024
Cu4 -0.00521 -0.00257 -0.00203
Cu5 0.00197 0.00044 -0.00068
Cu6 0.00024 -0.00126 0.00024
Cu7 0.00169 -0.00111 0.00109
Cu8 -0.00778 -0.00400 0.00380
Cu9 0.00224 -0.00892 0.00881
Cu10 -0.00073 0.00301 -0.00083
Cu11 -0.00028 -0.00118 0.00010
Cu12 -0.00015 0.00124 0.00003
Ga1 -0.00268 -0.02297 0.00410
Ga2 0.00135 -0.00100 -0.00117
Ga3 0.00124 -0.00390 0.00009
Ga4 0.00099 -0.00662 -0.00457
Ga5 0.00269 0.00065 0.00182
Ga6 0.00026 -0.00204 0.00044
Ga7 0.00605 -0.00418 0.00991
Ga8 -0.00029 0.00119 -0.00202
Ga9 -0.00078 -0.00144 0.00098
In1 -0.00326 -0.01735 -0.00361
In2 -0.00090 -0.00043 0.00073
In3 -0.00117 0.00028 0.00065
In4 0.00139 -0.00018 -0.00108
In5 0.00035 0.00023 0.00012
In6 -0.01157 0.07085 -0.01025
In7 0.00878 0.00447 0.00067
In8 0.00422 -0.00272 -0.00885
In9 -0.00049 0.00023 0.00055

In6 moved by -0.00187 -0.00097 0.01485; energy -182412.425711
Li1 0.00108 -0.00017 -0.00068
Li2 0.00157 -0.00015 0.00136
Li3 -0.00072 -0.00055 0.00088
Li4 0.00096 -0.00054 -0.00127
Li5 -0.00098 -0.00025 -0.00099
Li6 -0.00007 0.00029 -0.00048
Li7 -0.00148 0.00198 0.00066
Li8 0.00034 -0.00034 0.00019
Li9 -0.00050 0.00008 0.00042
C1 -0.00019 -0.00079 0.00021
C2 -0.00040 -0.00042 0.00002
C3 -0.00171 0.00178 0.00091
C4 0.00010 -0.00026 -0.00100
C5 -0.00091 0.00012 0.00135
C6 -0.00030 -0.00038 0.00158
C7 0.00086 -0.00017 -0.00030
C8 0.00041 -0.00141 -0.00060
C9 0.00062 0.00080 0.00071
C10 0.00055 0.00001 0.00030
C11 0.00130 -0.00036 -0.00011
C12 0.00053 0.00089 -0.00072
Na1 0.00016 0.00050 0.00083
Na2 0.00008 0.00024 -0.00087
Na3 0.00048 -0.00010 0.00059
Na4 -0.00094 -0.00106 0.00060
Na5 0.00022 -0.00017 -0.00050
Na6 0.00012 -0.00003 0.00027
Na7 -0.00021 -0.00027 -0.00049
Na8 -0.00050 0.00038 -0.00061
Na9 0.00075 -0.00012 0.00067
Cu1 -0.00007 -0.00079 0.00024
Cu2 -0.00044 0.00024 -0.00027
Cu3 0.00062 0.00023 -0.00008
Cu4 0.00392 0.00309 0.00170
Cu5 -0.00277 0.00232 0.00342
Cu6 -0.00060 -0.00069 0.00061
Cu7 0.00178 -0.00069 0.00096
Cu8 -0.00938 -0.00717 0.00464
Cu9 0.00252 -0.00861 0.00477
Cu10 0.00099 0.00090 0.02254
Cu11 0.00025 -0.00035 0.00050
Cu12 -0.00069 0.00086 0.00121
Ga1 -0.00094 -0.00723 -0.00277
Ga2 0.00133 -0.00002 -0.00038
Ga3 -0.00005 -0.00107 -0.00112
Ga4 -0.00143 0.00559 0.00432
Ga5 0.00440 -0.00190 0.00259
Ga6 -0.00084 0.00074 -0.00087
Ga7 0.00659 -0.00523 0.01039
Ga8 -0.00038 0.00194 -0.00255
Ga9 -0.00066 -0.00143 0.00013
In1 0.00099 0.00106 -0.00236
In2 0.00065 0.00006 0.00118
In3 -0.00130 0.00029 0.00116
In4 0.00000 -0.00016 -0.00165
In5 -0.00059 -0.00014 0.00244
In6 0.00405 0.01449 -0.06000
In7 -0.00274 -0.00003 -0.00252
In8 -0.00593 0.00426 0.00818
In9 -0.00050 -0.00011 0.00065

In6 moved by 0.00187 0.00097 -0.01485; energy -182412.425747
Li1 0.00102 -0.00018 -0.00047
Li2 0.00103 0.00011 0.00163
Li3 -0.00051 0.00028 0.00084
Li4 0.00095 -0.00049 -0.00111
Li5 -0.00088 -0.00026 -0.00074
Li6 -0.00005 0.00028 -0.00012
Li7 -0.00137 0.00187 0.00109
Li8 0.00032 -0.00036 0.00054
Li9 -0.00058 0.00025 0.00090
C1 -0.00011 -0.00089 -0.00030
C2 -0.00057 -0.00050 -0.00036
C3 -0.00135 0.00177 0.00072
C4 0.00008 -0.00018 -0.00120
C5 -0.00092 0.00014 0.00137
C6 -0.00049 -0.00029 0.00151
C7 0.00067 -0.00044 -0.00069
C8 0.00054 -0.00155 -0.00102
C9 0.00071 0.00074 0.00071
C10 0.00098 -0.00001 -0.00026
C11 0.00140 -0.00044 -0.00040
C12 0.00049 0.00122 -0.00087
Na1 0.00038 -0.00006 0.00012
Na2 0.00058 -0.00023 -0.00019
Na3 0.00007 -0.00059 0.00088
Na4 -0.00048 -0.00140 0.00084
Na5 0.00017 -0.00003 -0.00070
Na6 0.00104 0.00032 -0.00170
Na7 -0.00041 0.00014 0.00006
Na8 -0.00056 0.00054 -0.00057
Na9 -0.00052 -0.00056 -0.00076
Cu1 -0.00060 0.00036 -0.00035
Cu2 0.00007 0.00000 -0.00027
Cu3 0.00013 -0.00049 -0.00016
Cu4 -0.00469 -0.00290 -0.00167
Cu5 0.00425 -0.00107 -0.00293
Cu6 -0.00002 -0.00073 -0.00002
Cu7 0.00036 -0.00041 -0.00074
Cu8 0.00809 0.00780 -0.00536
Cu9 -0.00253 0.00798 -0.00449
Cu10 -0.00127 -0.00080 -0.02199
Cu11 0.00035 0.00024 -0.00006
Cu12 0.00001 0.00016 0.00022
Ga1 0.00041 0.00724 0.00193
Ga2 0.00172 -0.00179 -0.00137
Ga3 0.00035 -0.00058 0.00093
Ga4 0.00071 -0.00654 -0.00213
Ga5 -0.00342 0.00198 -0.00304
Ga6 0.00065 0.00078 -0.00023
Ga7 -0.00663 0.00710 -0.00962
Ga8 -0.00081 0.00186 -0.00046
Ga9 -0.00015 0.00169 -0.00047
In1 -0.00140 -0.00154 0.00287
In2 -0.00139 -0.00022 0.00083
In3 -0.00129 -0.00118 0.00035
In4 0.00049 -0.00013 -0.00101
In5 0.00176 0.00055 -0.00255
In6 -0.00360 -0.01476 0.05843
In7 0.00288 0.00016 0.00319
In8 0.00472 -0.00502 -0.00940
In9 -0.00075 0.00107 -0.00016

In7 moved by 0.01500 0.00000 -0.00003; energy -182412.425688
Li1 0.00107 -0.00023 -0.00054
Li2 0.00116 -0.00004 0.00168
Li3 -0.00061 -0.00013 0.00086
Li4 0.00099 -0.00049 -0.00120
Li5 -0.00094 -0.00030 -0.00085
Li6 -0.00003 0.00030 -0.00031
Li7 -0.00138 0.00206 0.00092
Li8 0.00031 -0.00032 0.00034
Li9 -0.00061 0.00037 0.00065
C1 -0.00016 -0.00078 -0.00004
C2 -0.00046 -0.00044 -0.00014
C3 -0.00126 0.00179 0.00081
C4 0.00006 -0.00012 -0.00107
C5 -0.00089 0.00022 0.00116
C6 -0.00038 -0.00032 0.00152
C7 0.00073 -0.00039 -0.00035
C8 0.00049 -0.00151 -0.00079
C9 0.00066 0.00079 0.00083
C10 0.00081 -0.00003 0.00006
C11 0.00146 -0.00046 -0.00034
C12 0.00043 0.00101 -0.00091
Na1 0.00031 -0.00036 0.00048
Na2 0.00040 0.00022 -0.00047
Na3 0.00021 -0.00047 0.00078
Na4 -0.00058 -0.00130 0.00077
Na5 0.00021 -0.00017 -0.00060
Na6 0.00088 -0.00111 0.00171
Na7 -0.00020 0.00007 -0.00024
Na8 -0.00055 0.00048 -0.00063
Na9 0.00042 -0.00137 -0.00213
Cu1 -0.00089 -0.00174 -0.00036
Cu2 -0.00035 0.00047 -0.00022
Cu3 0.00035 0.00022 -0.00080
Cu4 0.00254 -0.00572 -0.00611
Cu5 0.00032 0.00238 0.00632
Cu6 -0.00068 -0.00077 0.00092
Cu7 0.00076 -0.00104 0.00034
Cu8 0.00132 -0.00346 0.00393
Cu9 0.00195 -0.00016 -0.00117
Cu10 0.00069 0.00013 -0.00071
Cu11 0.00046 -0.00092 0.00014
Cu12 -0.00013 0.00122 0.00068
Ga1 0.00246 0.00083 -0.00038
Ga2 0.00199 -0.00147 -0.00130
Ga3 -0.00099 0.00263 -0.00235
Ga4 0.00070 -0.00081 0.00155
Ga5 0.00027 0.00279 -0.00737
Ga6 -0.00131 0.00517 0.00177
Ga7 0.01350 0.01488 -0.01638
Ga8 0.00011 0.00227 -0.00093
Ga9 -0.00030 0.00060 -0.00042
In1 0.00111 -0.00125 -0.00042
In2 -0.00041 -0.00003 0.00115
In3 -0.00153 -0.00022 0.00059
In4 -0.00060 -0.00055 -0.00101
In5 0.00082 0.00025 0.00005
In6 0.03441 -0.00226 0.00166
In7 -0.06749 -0.02330 0.00479
In8 0.00899 0.01228 0.01348
In9 -0.00060 0.00062 0.00060

In7 moved by -0.01500 0.00000 0.00003; energy -182412.425656
Li1 0.00103 -0.00012 -0.00060
Li2 0.00144 0.00000 0.00129
Li3 -0.00062 -0.00016 0.00085
Li4 0.00092 -0.00054 -0.00119
Li5 -0.00092 -0.00021 -0.00088
Li6 -0.00009 0.00026 -0.00029
Li7 -0.00148 0.00179 0.00083
Li8 0.00036 -0.00038 0.00038
Li9 -0.00046 -0.00004 0.00066
C1 -0.00015 -0.00090 -0.00005
C2 -0.00050 -0.00049 -0.00019
C3 -0.00180 0.00176 0.00082
C4 0.00012 -0.00032 -0.00113
C5 -0.00093 0.00005 0.00156
C6 -0.00041 -0.00035 0.00158
C7 0.00081 -0.00022 -0.00064
C8 0.00045 -0.00146 -0.00083
C9 0.00067 0.00075 0.00058
C10 0.00072 0.00004 -0.00002
C11 0.00124 -0.00034 -0.00017
C12 0.00060 0.00109 -0.00068
Na1 0.00023 0.00081 0.00048
Na2 0.00025 -0.00021 -0.00058
Na3 0.00034 -0.00021 0.00069
Na4 -0.00084 -0.00115 0.00067
Na5 0.00018 -0.00003 -0.00060
Na6 0.00026 0.00140 -0.00312
Na7 -0.00041 -0.00021 -0.00019
Na8 -0.00051 0.00044 -0.00055
Na9 -0.00017 0.00068 0.00204
Cu1 0.00022 0.00134 0.00025
Cu2 -0.00004 -0.00023 -0.00031
Cu3 0.00040 -0.00048 0.00055
Cu4 -0.00336 0.00604 0.00637
Cu5 0.00138 -0.00120 -0.00596
Cu6 0.00005 -0.00064 -0.00034
Cu7 0.00139 -0.00006 -0.00014
Cu8 -0.00227 0.00433 -0.00464
Cu9 -0.00205 -0.00012 0.00129
Cu10 -0.00110 -0.00012 -0.00027
Cu11 0.00015 0.00083 0.00032
Cu12 -0.00055 -0.00020 0.00074
Ga1 -0.00296 -0.00075 -0.00054
Ga2 0.00104 -0.00034 -0.00048
Ga3 0.00134 -0.00425 0.00212
Ga4 -0.00141 -0.00025 0.00059
Ga5 0.00068 -0.00269 0.00691
Ga6 0.00105 -0.00373 -0.00291
Ga7 -0.01297 -0.01277 0.01692
Ga8 -0.00131 0.00150 -0.00215
Ga9 -0.00049 -0.00033 0.00009
In1 -0.00154 0.00062 0.00087
In2 -0.00034 -0.00010 0.00081
In3 -0.00106 -0.00067 0.00091
In4 0.00108 0.00027 -0.00164
In5 0.00039 0.00014 -0.00018
In6 -0.03378 0.00162 -0.00102
In7 0.06693 0.02324 -0.00401
In8 -0.01058 -0.01312 -0.01475
In9 -0.00064 0.00037 -0.00012

In7 moved by -0.00302 0.01469 0.00002; energy -182412.425759
Li1 0.00104 -0.00014 -0.00058
Li2 0.00132 0.00000 0.00150
Li3 -0.00076 -0.00030 0.00096
Li4 0.00095 -0.00055 -0.00118
Li5 -0.00092 -0.00023 -0.00086
Li6 -0.00004 0.00029 -0.00027
Li7 -0.00169 0.00178 0.00085
Li8 0.00031 -0.00035 0.00037
Li9 -0.00032 0.00008 0.00065
C1 -0.00015 -0.00078 -0.00014
C2 -0.00037 -0.00044 -0.00013
C3 -0.00152 0.00170 0.00084
C4 0.00007 -0.00024 -0.00110
C5 -0.00099 0.00023 0.00138
C6 -0.00036 -0.00033 0.00162
C7 0.00092 -0.00016 -0.00055
C8 0.00039 -0.00144 -0.00081
C9 0.00058 0.00083 0.00068
C10 0.00082 0.00002 -0.00006
C11 0.00129 -0.00032 -0.00037
C12 0.00060 0.00098 -0.00077
Na1 0.00024 0.00013 0.00031
Na2 0.00033 0.00009 -0.00051
Na3 0.00043 -0.00026 0.00074
Na4 -0.00084 -0.00106 0.00072
Na5 0.00028 -0.00007 -0.00063
Na6 -0.00099 0.00074 -0.00394
Na7 -0.00029 0.00004 -0.00024
Na8 -0.00052 0.00042 -0.00053
Na9 -0.00111 0.00029 0.00277
Cu1 -0.00123 -0.00102 -0.00041
Cu2 0.00006 -0.00046 -0.00068
Cu3 0.00054 0.00036 -0.00110
Cu4 -0.00777 0.00699 0.00921
Cu5 0.00269 -0.00114 0.00335
Cu6 -0.00021 -0.00009 0.00129
Cu7 0.00056 -0.00047 0.00016
Cu8 -0.00559 0.00528 -0.00534
Cu9 -0.00039 0.00015 -0.00132
Cu10 0.00036 -0.00020 -0.00059
Cu11 0.00000 0.00047 0.00096
Cu12 0.00013 0.00058 0.00069
Ga1 -0.00082 0.00254 -0.00026
Ga2 0.00112 -0.00061 -0.00116
Ga3 0.00229 0.01147 -0.00371
Ga4 -0.00047 -0.00046 0.00198
Ga5 0.00309 -0.00169 -0.00616
Ga6 0.00306 0.02024 0.00430
Ga7 0.01261 0.00713 -0.01058
Ga8 -0.00079 0.00196 -0.00189
Ga9 -0.00026 0.00115 -0.00002
In1 -0.00135 0.00141 0.00001
In2 -0.00025 -0.00006 0.00126
In3 -0.00113 -0.00063 0.00150
In4 0.00098 0.00203 -0.00120
In5 0.00119 -0.00044 0.00032
In6 -0.00676 -0.00432 -0.00055
In7 -0.00920 -0.05957 -0.00177
In8 0.00930 0.00790 0.01122
In9 -0.00046 0.00055 -0.00023

In7 moved by 0.00302 -0.01469 -0.00002; energy -182412.425750
Li1 0.00106 -0.00021 -0.00057
Li2 0.00128 -0.00004 0.00147
Li3 -0.00047 0.00001 0.00075
Li4 0.00096 -0.00049 -0.00121
Li5 -0.00094 -0.00028 -0.00087
Li6 -0.00008 0.00028 -0.00033
Li7 -0.00117 0.00207 0.00090
Li8 0.00036 -0.00035 0.00035
Li9 -0.00075 0.00025 0.00066
C1 -0.00016 -0.00090 0.00005
C2 -0.00059 -0.00049 -0.00020
C3 -0.00154 0.00186 0.00079
C4 0.00010 -0.00020 -0.00109
C5 -0.00083 0.00004 0.00134
C6 -0.00043 -0.00035 0.00148
C7 0.00062 -0.00044 -0.00045
C8 0.00055 -0.00152 -0.00080
C9 0.00075 0.00071 0.00074
C10 0.00071 -0.00001 0.00011
C11 0.00141 -0.00048 -0.00014
C12 0.00043 0.00112 -0.00082
Na1 0.00030 0.00032 0.00065
Na2 0.00032 -0.00008 -0.00055
Na3 0.00012 -0.00042 0.00073
Na4 -0.00059 -0.00139 0.00073
Na5 0.00012 -0.00013 -0.00058
Na6 0.00210 -0.00047 0.00251
Na7 -0.00032 -0.00018 -0.00019
Na8 -0.00054 0.00050 -0.00065
Na9 0.00138 -0.00096 -0.00288
Cu1 0.00055 0.00063 0.00028
Cu2 -0.00044 0.00069 0.00015
Cu3 0.00019 -0.00062 0.00087
Cu4 0.00665 -0.00656 -0.00862
Cu5 -0.00095 0.00222 -0.00313
Cu6 -0.00040 -0.00132 -0.00071
Cu7 0.00160 -0.00063 0.00004
Cu8 0.00487 -0.00456 0.00490
Cu9 0.00029 -0.00040 0.00142
Cu10 -0.00075 0.00021 -0.00043
Cu11 0.00059 -0.00055 -0.00050
Cu12 -0.00081 0.00043 0.00076
Ga1 0.00029 -0.00247 -0.00067
Ga2 0.00192 -0.00119 -0.00062
Ga3 -0.00214 -0.01376 0.00374
Ga4 -0.00026 -0.00062 0.00016
Ga5 -0.00220 0.00188 0.00563
Ga6 -0.00303 -0.01782 -0.00517
Ga7 -0.01212 -0.00562 0.01145
Ga8 -0.00042 0.00182 -0.00119
Ga9 -0.00053 -0.00090 -0.00032
In1 0.00094 -0.00204 0.00045
In2 -0.00051 -0.00009 0.00072
In3 -0.00146 -0.00024 0.00002
In4 -0.00051 -0.00234 -0.00147
In5 0.00001 0.00086 -0.00044
In6 0.00705 0.00375 0.00078
In7 0.00926 0.05944 0.00164
In8 -0.01104 -0.00836 -0.01238
In9 -0.00080 0.00041 0.00071

In7 moved by -0.00187 -0.00097 0.01485; energy -182412.425519
Li1 0.00113 -0.00024 -0.00074
Li2 0.00149 0.00013 0.00151
Li3 -0.00066 0.00002 0.00071
Li4 0.00096 -0.00053 -0.00128
Li5 -0.00101 -0.00030 -0.00103
Li6 -0.00013 0.00036 -0.00048
Li7 -0.00136 0.00197 0.00080
Li8 0.00040 -0.00030 0.00023
Li9 -0.00057 0.00014 0.00063
C1 -0.00014 -0.00082 0.00034
C2 -0.00043 -0.00048 0.00007
C3 -0.00163 0.00181 0.00092
C4 0.00011 -0.00016 -0.00095
C5 -0.00104 0.00038 0.00146
C6 -0.00050 -0.00030 0.00154
C7 0.00081 -0.00033 -0.00047
C8 0.00044 -0.00151 -0.00065
C9 0.00081 0.00050 0.00065
C10 0.00094 -0.00002 -0.00010
C11 0.00146 -0.00040 -0.00007
C12 0.00037 0.00104 -0.00070
Na1 0.00005 0.00027 0.00076
Na2 0.00066 0.00032 -0.00057
Na3 0.00026 -0.00043 0.00067
Na4 -0.00076 -0.00140 0.00075
Na5 0.00021 -0.00008 -0.00064
Na6 0.00341 -0.00211 0.00325
Na7 -0.00062 -0.00046 -0.00038
Na8 -0.00054 0.00046 -0.00070
Na9 -0.00226 0.00189 0.00367
Cu1 -0.00016 0.00013 0.00068
Cu2 0.00005 -0.00037 -0.00049
Cu3 0.00001 -0.00079 0.00087
Cu4 -0.00822 0.01043 0.01057
Cu5 0.00898 0.00585 0.01701
Cu6 -0.00002 0.00030 0.00125
Cu7 0.00126 -0.00040 -0.00017
Cu8 0.00557 -0.00653 0.00609
Cu9 0.00004 -0.00029 0.00059
Cu10 -0.00041 0.00011 0.00187
Cu11 0.00088 0.00023 0.00015
Cu12 -0.00022 0.00057 0.00074
Ga1 -0.00077 0.00003 -0.00056
Ga2 0.00147 -0.00075 -0.00091
Ga3 -0.00108 -0.00627 -0.00142
Ga4 0.00003 -0.00006 0.00078
Ga5 -0.00951 -0.00826 0.02400
Ga6 0.00076 0.00271 -0.00343
Ga7 -0.01666 -0.01389 0.01594
Ga8 -0.00082 0.00176 -0.00111
Ga9 -0.00080 0.00064 -0.00057
In1 0.00045 0.00026 0.00035
In2 -0.00060 -0.00039 0.00175
In3 -0.00156 -0.00031 0.00090
In4 -0.00023 -0.00027 -0.00164
In5 0.00008 -0.00015 0.00089
In6 -0.00291 0.00013 -0.00277
In7 0.01398 0.00626 -0.08851
In8 0.00915 0.00934 0.00746
In9 -0.00053 0.00058 0.00048

In7 moved by 0.00187 0.00097 -0.01485; energy -182412.425501
Li1 0.00098 -0.00011 -0.00040
Li2 0.00112 -0.00017 0.00146
Li3 -0.00057 -0.00031 0.00100
Li4 0.00096 -0.00051 -0.00110
Li5 -0.00085 -0.00021 -0.00070
Li6 0.00002 0.00021 -0.00013
Li7 -0.00150 0.00188 0.00094
Li8 0.00026 -0.00040 0.00049
Li9 -0.00050 0.00020 0.00068
C1 -0.00017 -0.00086 -0.00043
C2 -0.00053 -0.00044 -0.00040
C3 -0.00143 0.00174 0.00072
C4 0.00006 -0.00028 -0.00124
C5 -0.00078 -0.00012 0.00125
C6 -0.00028 -0.00037 0.00156
C7 0.00074 -0.00027 -0.00052
C8 0.00050 -0.00145 -0.00096
C9 0.00052 0.00104 0.00077
C10 0.00059 0.00002 0.00014
C11 0.00123 -0.00040 -0.00044
C12 0.00066 0.00107 -0.00089
Na1 0.00049 0.00018 0.00020
Na2 -0.00001 -0.00031 -0.00049
Na3 0.00029 -0.00024 0.00079
Na4 -0.00068 -0.00105 0.00069
Na5 0.00018 -0.00012 -0.00057
Na6 -0.00237 0.00246 -0.00474
Na7 0.00001 0.00032 -0.00006
Na8 -0.00051 0.00045 -0.00047
Na9 0.00260 -0.00265 -0.00385
Cu1 -0.00051 -0.00054 -0.00079
Cu2 -0.00044 0.00060 -0.00004
Cu3 0.00074 0.00052 -0.00111
Cu4 0.00705 -0.00974 -0.01008
Cu5 -0.00679 -0.00440 -0.01582
Cu6 -0.00060 -0.00172 -0.00067
Cu7 0.00089 -0.00070 0.00036
Cu8 -0.00627 0.00719 -0.00666
Cu9 -0.00016 0.00002 -0.00050
Cu10 0.00002 -0.00010 -0.00287
Cu11 -0.00028 -0.00035 0.00030
Cu12 -0.00046 0.00043 0.00069
Ga1 0.00021 0.00000 -0.00037
Ga2 0.00158 -0.00105 -0.00088
Ga3 0.00140 0.00459 0.00117
Ga4 -0.00075 -0.00100 0.00135
Ga5 0.00998 0.00798 -0.02335
Ga6 -0.00098 -0.00128 0.00229
Ga7 0.01760 0.01604 -0.01513
Ga8 -0.00037 0.00201 -0.00200
Ga9 0.00002 -0.00038 0.00025
In1 -0.00086 -0.00083 0.00010
In2 -0.00015 0.00024 0.00027
In3 -0.00104 -0.00058 0.00062
In4 0.00071 -0.00001 -0.00103
In5 0.00111 0.00055 -0.00098
In6 0.00307 -0.00071 0.00292
In7 -0.01420 -0.00652 0.08702
In8 -0.01082 -0.00996 -0.00835
In9 -0.00071 0.00040 0.00000

In8 moved by 0.01500 0.00000 -0.00003; energy -182412.425788
Li1 0.00104 -0.00015 -0.00062
Li2 0.00133 -0.00004 0.00155
Li3 -0.00067 -0.00010 0.00097
Li4 0.00086 -0.00060 -0.00127
Li5 -0.00091 -0.00025 -0.00090
Li6 -0.00016 0.00036 -0.00038
Li7 -0.00158 0.00188 0.00094
Li8 0.00039 -0.00030 0.00042
Li9 -0.00038 0.00013 0.00064
C1 -0.00015 -0.00072 0.00009
C2 -0.00052 -0.00049 -0.00007
C3 -0.00152 0.00182 0.00075
C4 0.00013 -0.00023 -0.00103
C5 -0.00091 0.00013 0.00177
C6 -0.00061 -0.00041 0.00140
C7 0.00085 -0.00026 -0.00056
C8 0.00051 -0.00149 -0.00080
C9 0.00147 0.00047 0.00107
C10 0.00155 0.00009 -0.00120
C11 0.00117 -0.00038 -0.00031
C12 0.00067 0.00112 -0.00068
Na1 0.00042 0.00292 0.00128
Na2 0.00033 -0.00030 0.00038
Na3 0.00031 -0.00036 0.00072
Na4 -0.00070 -0.00120 0.00070
Na5 0.00003 0.00021 -0.00046
Na6 0.00053 0.00056 -0.00088
Na7 -0.00059 -0.00004 -0.00032
Na8 -0.00048 0.00042 -0.00058
Na9 0.01243 0.00001 -0.00102
Cu1 -0.00062 -0.00021 0.00016
Cu2 -0.00037 0.00004 0.00020
Cu3 0.00093 0.00025 -0.00076
Cu4 -0.00068 -0.00024 -0.00015
Cu5 0.00035 0.00049 -0.00047
Cu6 -0.00032 -0.00001 0.00030
Cu7 0.00108 -0.00030 0.00007
Cu8 0.00048 0.00039 0.00056
Cu9 0.00023 0.00018 -0.00079
Cu10 0.00040 0.00048 -0.00027
Cu11 -0.00007 -0.00008 -0.00056
Cu12 0.00001 0.00020 0.00081
Ga1 0.00041 0.00052 -0.00029
Ga2 0.00153 -0.00086 -0.00043
Ga3 0.00069 -0.00741 0.01244
Ga4 -0.00042 -0.00104 0.00113
Ga5 0.00096 0.00019 -0.00024
Ga6 -0.00031 -0.00053 -0.00070
Ga7 0.00256 0.00199 0.00088
Ga8 -0.00070 0.00191 -0.00098
Ga9 -0.00022 -0.00024 0.00017
In1 0.01222 0.00962 -0.00975
In2 -0.00018 -0.00019 0.00047
In3 -0.00133 -0.00046 0.00107
In4 0.00360 0.00035 -0.00286
In5 0.00108 0.00051 -0.00007
In6 0.00170 -0.00490 -0.00530
In7 0.00986 0.01262 0.01261
In8 -0.04714 -0.01657 -0.00871
In9 -0.00054 0.00048 -0.00015

In8 moved by -0.01500 0.00000 0.00003; energy -182412.425869
Li1 0.00107 -0.00020 -0.00052
Li2 0.00127 -0.00001 0.00143
Li3 -0.00057 -0.00019 0.00074
Li4 0.00105 -0.00044 -0.00112
Li5 -0.00096 -0.00027 -0.00083
Li6 0.00004 0.00021 -0.00022
Li7 -0.00128 0.00197 0.00081
Li8 0.00028 -0.00040 0.00031
Li9 -0.00069 0.00020 0.00068
C1 -0.00015 -0.00096 -0.00018
C2 -0.00044 -0.00043 -0.00026
C3 -0.00154 0.00174 0.00087
C4 0.00005 -0.00021 -0.00117
C5 -0.00091 0.00014 0.00094
C6 -0.00018 -0.00026 0.00170
C7 0.00069 -0.00035 -0.00044
C8 0.00043 -0.00147 -0.00082
C9 -0.00014 0.00108 0.00034
C10 -0.00003 -0.00009 0.00124
C11 0.00152 -0.00043 -0.00021
C12 0.00036 0.00098 -0.00090
Na1 0.00015 -0.00247 -0.00032
Na2 0.00033 0.00031 -0.00134
Na3 0.00024 -0.00032 0.00075
Na4 -0.00073 -0.00125 0.00074
Na5 0.00036 -0.00041 -0.00075
Na6 0.00059 -0.00032 -0.00049
Na7 -0.00002 -0.00011 -0.00011
Na8 -0.00057 0.00050 -0.00059
Na9 -0.01214 -0.00062 0.00068
Cu1 -0.00004 -0.00020 -0.00028
Cu2 -0.00001 0.00019 -0.00073
Cu3 -0.00020 -0.00050 0.00051
Cu4 -0.00013 0.00038 0.00019
Cu5 0.00141 0.00065 0.00074
Cu6 -0.00028 -0.00141 0.00029
Cu7 0.00106 -0.00081 0.00013
Cu8 -0.00143 0.00058 -0.00134
Cu9 -0.00033 -0.00044 0.00087
Cu10 -0.00079 -0.00047 -0.00073
Cu11 0.00070 -0.00003 0.00102
Cu12 -0.00069 0.00082 0.00062
Ga1 -0.00094 -0.00048 -0.00062
Ga2 0.00151 -0.00094 -0.00135
Ga3 -0.00044 0.00567 -0.01246
Ga4 -0.00031 -0.00005 0.00100
Ga5 -0.00010 -0.00008 -0.00025
Ga6 0.00009 0.00205 -0.00038
Ga7 -0.00229 -0.00043 0.00014
Ga8 -0.00050 0.00187 -0.00210
Ga9 -0.00057 0.00052 -0.00052
In1 -0.01298 -0.01061 0.01068
In2 -0.00056 0.00003 0.00151
In3 -0.00126 -0.00043 0.00044
In4 -0.00309 -0.00071 0.00019
In5 0.00012 -0.00010 -0.00006
In6 -0.00141 0.00442 0.00570
In7 -0.00970 -0.01211 -0.01162
In8 0.04578 0.01617 0.00681
In9 -0.00071 0.00051 0.00064

In8 moved by -0.00302 0.01469 0.00002; energy -182412.425911
Li1 0.00125 -0.00046 -0.00054
Li2 0.00122 -0.00005 0.00147
Li3 -0.00062 -0.00014 0.00074
Li4 0.00108 -0.00036 -0.00105
Li5 -0.00112 -0.00049 -0.00087
Li6 -0.00010 0.00035 -0.00040
Li7 -0.00135 0.00205 0.00081
Li8 0.00038 -0.00030 0.00024
Li9 -0.00060 0.00029 0.00069
C1 -0.00005 -0.00036 0.00049
C2 -0.00037 0.00009 0.00029
C3 -0.00153 0.00170 0.00086
C4 0.00007 0.00000 -0.00116
C5 -0.00102 0.00068 0.00017
C6 -0.00031 0.00003 0.00142
C7 0.00071 -0.00036 -0.00050
C8 0.00049 -0.00165 -0.00080
C9 0.00033 0.00051 0.00023
C10 0.00047 -0.00014 0.00070
C11 0.00148 -0.00046 -0.00024
C12 0.00041 0.00122 -0.00089
Na1 0.00283 0.00696 0.00354
Na2 0.00013 0.00025 -0.00152
Na3 0.00022 -0.00046 0.00075
Na4 -0.00065 -0.00137 0.00068
Na5 0.00043 -0.00054 -0.00089
Na6 0.00099 0.00586 -0.00379
Na7 -0.00019 -0.00038 -0.00002
Na8 -0.00061 0.00060 -0.00049
Na9 -0.00196 -0.00079 -0.00028
Cu1 -0.00022 0.00044 -0.00160
Cu2 -0.00037 0.00005 -0.00061
Cu3 0.00071 0.00025 0.00078
Cu4 -0.00049 0.00070 0.00098
Cu5 0.00077 0.00026 -0.00133
Cu6 0.00053 -0.00045 -0.00025
Cu7 0.00115 -0.00057 0.00024
Cu8 -0.00131 0.00056 -0.00006
Cu9 0.00016 -0.00076 -0.00015
Cu10 -0.00005 -0.00020 -0.00124
Cu11 0.00032 -0.00040 0.00041
Cu12 -0.00047 0.00113 0.00079
Ga1 -0.00015 -0.00011 -0.00027
Ga2 0.00156 -0.00085 -0.00104
Ga3 -0.00579 0.00463 -0.01662
Ga4 0.00006 0.00034 0.00093
Ga5 0.00005 0.00004 0.00056
Ga6 -0.00152 0.00079 -0.00105
Ga7 0.00066 0.00230 0.00062
Ga8 -0.00094 0.00158 -0.00152
Ga9 -0.00075 0.00036 -0.00048
In1 0.00629 0.00271 -0.00423
In2 -0.00050 0.00000 0.00128
In3 -0.00125 -0.00052 0.00029
In4 0.00061 0.00268 0.00045
In5 0.00081 0.00056 -0.00022
In6 -0.00435 0.00231 0.00556
In7 0.01060 0.00828 0.00977
In8 -0.00747 -0.03876 0.00808
In9 -0.00067 0.00035 0.00031

In8 moved by 0.00302 -0.01469 -0.00002; energy -182412.425898
Li1 0.00085 0.00011 -0.00061
Li2 0.00138 0.00000 0.00150
Li3 -0.00062 -0.00015 0.00097
Li4 0.00083 -0.00068 -0.00133
Li5 -0.00074 -0.00002 -0.00086
Li6 -0.00002 0.00021 -0.00021
Li7 -0.00150 0.00180 0.00094
Li8 0.00028 -0.00040 0.00048
Li9 -0.00047 0.00004 0.00063
C1 -0.00026 -0.00132 -0.00059
C2 -0.00060 -0.00102 -0.00062
C3 -0.00153 0.00185 0.00077
C4 0.00011 -0.00044 -0.00103
C5 -0.00080 -0.00042 0.00254
C6 -0.00047 -0.00070 0.00168
C7 0.00082 -0.00024 -0.00049
C8 0.00045 -0.00132 -0.00081
C9 0.00099 0.00103 0.00119
C10 0.00105 0.00015 -0.00065
C11 0.00122 -0.00034 -0.00028
C12 0.00061 0.00089 -0.00070
Na1 -0.00241 -0.00679 -0.00270
Na2 0.00052 -0.00025 0.00055
Na3 0.00033 -0.00022 0.00072
Na4 -0.00078 -0.00108 0.00076
Na5 -0.00003 0.00034 -0.00032
Na6 0.00018 -0.00530 0.00229
Na7 -0.00041 0.00025 -0.00041
Na8 -0.00045 0.00032 -0.00068
Na9 0.00220 0.00010 0.00024
Cu1 -0.00045 -0.00085 0.00151
Cu2 0.00000 0.00019 0.00008
Cu3 0.00001 -0.00050 -0.00102
Cu4 -0.00030 -0.00055 -0.00090
Cu5 0.00098 0.00090 0.00160
Cu6 -0.00113 -0.00097 0.00085
Cu7 0.00099 -0.00053 -0.00004
Cu8 0.00036 0.00042 -0.00080
Cu9 -0.00027 0.00051 0.00024
Cu10 -0.00034 0.00021 0.00023
Cu11 0.00030 0.00026 0.00006
Cu12 -0.00021 -0.00011 0.00064
Ga1 -0.00035 0.00018 -0.00064
Ga2 0.00149 -0.00095 -0.00073
Ga3 0.00626 -0.00632 0.01686
Ga4 -0.00078 -0.00146 0.00118
Ga5 0.00082 0.00007 -0.00105
Ga6 0.00130 0.00073 -0.00004
Ga7 -0.00039 -0.00075 0.00041
Ga8 -0.00025 0.00220 -0.00155
Ga9 -0.00005 -0.00009 0.00014
In1 -0.00677 -0.00328 0.00473
In2 -0.00024 -0.00016 0.00070
In3 -0.00133 -0.00038 0.00122
In4 -0.00005 -0.00309 -0.00309
In5 0.00039 -0.00016 0.00008
In6 0.00449 -0.00280 -0.00503
In7 -0.01039 -0.00812 -0.00900
In8 0.00581 0.03832 -0.00980
In9 -0.00059 0.00063 0.00018

In8 moved by -0.00187 -0.00097 0.01485; energy -182412.425653
Li1 0.00098 -0.00011 -0.00079
Li2 0.00146 -0.00001 0.00154
Li3 -0.00062 -0.00041 0.00069
Li4 0.00100 -0.00041 -0.00156
Li5 -0.00090 -0.00020 -0.00108
Li6 0.00004 0.00006 -0.00068
Li7 -0.00173 0.00185 0.00066
Li8 0.00024 -0.00049 0.00001
Li9 -0.00037 -0.00002 0.00020
C1 0.00003 -0.00045 0.00005
C2 -0.00052 -0.00018 0.00019
C3 -0.00161 0.00160 0.00125
C4 0.00011 -0.00030 -0.00079
C5 -0.00063 -0.00047 0.00205
C6 -0.00055 -0.00060 0.00158
C7 0.00092 -0.00013 -0.00016
C8 0.00027 -0.00131 -0.00033
C9 0.00062 0.00038 0.00127
C10 0.00031 0.00046 0.00107
C11 0.00141 -0.00026 -0.00020
C12 0.00053 0.00082 -0.00046
Na1 0.00103 0.00253 0.00050
Na2 0.00086 -0.00108 0.01568
Na3 0.00049 -0.00017 0.00058
Na4 -0.00093 -0.00101 0.00046
Na5 0.00032 -0.00046 -0.00053
Na6 0.00011 -0.00289 0.00048
Na7 -0.00026 0.00022 -0.00015
Na8 -0.00053 0.00049 -0.00091
Na9 -0.00152 -0.00071 0.00164
Cu1 -0.00043 -0.00083 0.00126
Cu2 -0.00002 0.00004 -0.00005
Cu3 0.00035 -0.00025 -0.00131
Cu4 -0.00029 0.00023 0.00027
Cu5 0.00107 0.00035 -0.00026
Cu6 -0.00067 -0.00082 0.00017
Cu7 0.00108 -0.00064 0.00065
Cu8 -0.00051 0.00071 0.00077
Cu9 -0.00087 -0.00099 0.00153
Cu10 -0.00028 -0.00010 -0.00105
Cu11 -0.00061 0.00050 -0.00059
Cu12 -0.00050 0.00040 0.00112
Ga1 -0.00023 -0.00025 -0.00012
Ga2 0.00127 -0.00104 -0.00074
Ga3 0.01306 -0.01563 0.02733
Ga4 -0.00004 -0.00053 0.00049
Ga5 0.00073 0.00047 0.00126
Ga6 -0.00017 0.00111 -0.00037
Ga7 -0.00036 0.00101 0.00111
Ga8 -0.00058 0.00152 -0.00238
Ga9 0.00040 0.00037 -0.00028
In1 -0.01738 -0.01203 0.01217
In2 -0.00029 0.00033 0.00080
In3 -0.00052 -0.00107 0.00169
In4 0.00257 -0.00312 -0.00060
In5 0.00037 0.00006 0.00048
In6 -0.00658 0.00729 0.00907
In7 0.01204 0.01272 0.00860
In8 -0.00178 0.01232 -0.08292
In9 -0.00137 0.00111 -0.00037

In8 moved by 0.00187 0.00097 -0.01485; energy -182412.425474
Li1 0.00112 -0.00024 -0.00037
Li2 0.00114 -0.00004 0.00144
Li3 -0.00062 0.00012 0.00101
Li4 0.00092 -0.00063 -0.00085
Li5 -0.00096 -0.00031 -0.00066
Li6 -0.00016 0.00050 0.00006
Li7 -0.00113 0.00200 0.00108
Li8 0.00043 -0.00022 0.00070
Li9 -0.00070 0.00035 0.00109
C1 -0.00033 -0.00121 -0.00013
C2 -0.00043 -0.00073 -0.00051
C3 -0.00144 0.00196 0.00039
C4 0.00007 -0.00014 -0.00139
C5 -0.00119 0.00071 0.00068
C6 -0.00024 -0.00007 0.00152
C7 0.00062 -0.00048 -0.00082
C8 0.00067 -0.00166 -0.00126
C9 0.00073 0.00115 0.00016
C10 0.00119 -0.00046 -0.00100
C11 0.00129 -0.00054 -0.00030
C12 0.00049 0.00128 -0.00112
Na1 -0.00049 -0.00210 0.00050
Na2 -0.00026 0.00113 -0.01755
Na3 0.00006 -0.00051 0.00088
Na4 -0.00049 -0.00144 0.00097
Na5 0.00008 0.00025 -0.00067
Na6 0.00102 0.00324 -0.00183
Na7 -0.00035 -0.00036 -0.00028
Na8 -0.00053 0.00043 -0.00027
Na9 0.00186 0.00005 -0.00164
Cu1 -0.00023 0.00041 -0.00137
Cu2 -0.00035 0.00019 -0.00048
Cu3 0.00039 -0.00003 0.00108
Cu4 -0.00051 -0.00007 -0.00021
Cu5 0.00068 0.00080 0.00055
Cu6 0.00005 -0.00060 0.00040
Cu7 0.00105 -0.00047 -0.00046
Cu8 -0.00046 0.00027 -0.00160
Cu9 0.00076 0.00074 -0.00146
Cu10 -0.00012 0.00012 0.00006
Cu11 0.00119 -0.00060 0.00104
Cu12 -0.00018 0.00062 0.00030
Ga1 -0.00029 0.00029 -0.00079
Ga2 0.00176 -0.00077 -0.00104
Ga3 -0.01203 0.01328 -0.02641
Ga4 -0.00067 -0.00056 0.00162
Ga5 0.00013 -0.00035 -0.00172
Ga6 -0.00004 0.00041 -0.00073
Ga7 0.00062 0.00054 -0.00008
Ga8 -0.00061 0.00225 -0.00069
Ga9 -0.00119 -0.00008 -0.00005
In1 0.01641 0.01105 -0.01154
In2 -0.00046 -0.00048 0.00118
In3 -0.00205 0.00018 -0.00016
In4 -0.00211 0.00283 -0.00209
In5 0.00084 0.00035 -0.00061
In6 0.00661 -0.00755 -0.00854
In7 -0.01183 -0.01236 -0.00807
In8 0.00019 -0.01233 0.08114
In9 0.00011 -0.00012 0.00088

In9 moved by 0.01500 0.00000 -0.00003; energy -182412.425621
Li1 0.00098 -0.00029 -0.00052
Li2 0.00015 -0.00230 0.00045
Li3 -0.00038 0.00054 0.00119
Li4 0.00092 -0.00049 -0.00118
Li5 -0.00084 -0.00038 -0.00076
Li6 -0.00003 0.00040 -0.00015
Li7 0.00254 0.00399 -0.00541
Li8 0.00025 -0.00024 0.00055
Li9 0.00222 -0.00044 0.00680
C1 -0.00017 -0.00082 -0.00012
C2 -0.00046 -0.00047 -0.00027
C3 -0.00138 0.00167 0.00086
C4 0.00006 -0.00016 -0.00107
C5 -0.00088 0.00016 0.00122
C6 -0.00043 -0.00021 0.00140
C7 0.00170 -0.00036 -0.00016
C8 0.00092 -0.00180 -0.00100
C9 0.00069 0.00074 0.00061
C10 0.00083 -0.00010 -0.00014
C11 0.00116 0.00005 -0.00126
C12 0.00092 0.00113 -0.00078
Na1 0.00026 0.00025 0.00055
Na2 0.00038 0.00007 -0.00038
Na3 0.00025 -0.00102 0.00083
Na4 -0.00071 -0.00109 0.00064
Na5 0.00018 -0.00010 -0.00048
Na6 0.00058 0.00002 -0.00071
Na7 -0.00030 -0.00014 -0.00014
Na8 -0.00056 0.00057 -0.00050
Na9 0.00010 -0.00027 0.00001
Cu1 0.00008 -0.00018 0.00052
Cu2 -0.00123 -0.00250 -0.00315
Cu3 -0.00210 -0.00078 0.00103
Cu4 -0.00057 -0.00018 0.00034
Cu5 0.00131 0.00067 0.00087
Cu6 -0.00042 -0.00189 -0.00036
Cu7 0.01530 -0.01219 0.00719
Cu8 -0.00019 0.00059 -0.00096
Cu9 -0.00007 -0.00050 0.00168
Cu10 -0.00029 -0.00087 -0.00024
Cu11 0.00101 -0.00014 0.00066
Cu12 0.01765 0.01156 0.01711
Ga1 -0.00095 -0.00012 -0.00029
Ga2 0.00208 0.00019 -0.00045
Ga3 0.00034 -0.00096 -0.00050
Ga4 0.00032 0.00040 0.00171
Ga5 0.00035 -0.00026 -0.00019
Ga6 0.00054 0.00121 -0.00120
Ga7 0.00035 0.00073 0.00076
Ga8 -0.00042 0.00280 -0.00148
Ga9 0.00353 -0.00052 -0.00088
In1 0.00042 -0.00053 -0.00046
In2 -0.00078 -0.00061 0.00139
In3 0.01444 -0.01092 0.00052
In4 0.00023 0.00006 -0.00126
In5 0.00768 0.01192 -0.00509
In6 0.00034 -0.00039 0.00027
In7 0.00001 0.00024 0.00040
In8 -0.00065 -0.00025 -0.00121
In9 -0.06727 0.00450 -0.01681

In9 moved by -0.01500 0.00000 0.00003; energy -182412.425728
Li1 0.00113 -0.00006 -0.00063
Li2 0.00249 0.00217 0.00248
Li3 -0.00079 -0.00076 0.00058
Li4 0.00099 -0.00054 -0.00121
Li5 -0.00102 -0.00013 -0.00096
Li6 -0.00009 0.00017 -0.00045
Li7 -0.00546 -0.00022 0.00734
Li8 0.00042 -0.00046 0.00017
Li9 -0.00331 0.00076 -0.00540
C1 -0.00013 -0.00085 0.00002
C2 -0.00050 -0.00046 -0.00006
C3 -0.00169 0.00188 0.00077
C4 0.00011 -0.00028 -0.00112
C5 -0.00094 0.00011 0.00149
C6 -0.00036 -0.00046 0.00170
C7 -0.00016 -0.00026 -0.00083
C8 0.00002 -0.00117 -0.00061
C9 0.00063 0.00080 0.00081
C10 0.00069 0.00010 0.00019
C11 0.00153 -0.00085 0.00074
C12 0.00011 0.00098 -0.00081
Na1 0.00028 0.00020 0.00040
Na2 0.00027 -0.00006 -0.00067
Na3 0.00030 0.00034 0.00064
Na4 -0.00072 -0.00137 0.00080
Na5 0.00022 -0.00010 -0.00072
Na6 0.00055 0.00025 -0.00068
Na7 -0.00031 0.00000 -0.00029
Na8 -0.00049 0.00035 -0.00067
Na9 0.00015 -0.00039 -0.00007
Cu1 -0.00076 -0.00023 -0.00060
Cu2 0.00081 0.00277 0.00264
Cu3 0.00284 0.00050 -0.00114
Cu4 -0.00023 0.00032 -0.00028
Cu5 0.00044 0.00048 -0.00060
Cu6 -0.00020 0.00046 0.00093
Cu7 -0.01375 0.01173 -0.00750
Cu8 -0.00077 0.00038 0.00014
Cu9 -0.00004 0.00024 -0.00159
Cu10 -0.00011 0.00088 -0.00078
Cu11 -0.00042 0.00002 -0.00020
Cu12 -0.01894 -0.01111 -0.01656
Ga1 0.00042 0.00017 -0.00061
Ga2 0.00093 -0.00198 -0.00131
Ga3 -0.00003 -0.00070 0.00033
Ga4 -0.00103 -0.00146 0.00040
Ga5 0.00052 0.00036 -0.00030
Ga6 -0.00075 0.00030 0.00011
Ga7 -0.00009 0.00083 0.00029
Ga8 -0.00077 0.00096 -0.00161
Ga9 -0.00429 0.00079 0.00043
In1 -0.00082 -0.00006 0.00091
In2 0.00005 0.00046 0.00060
In3 -0.01639 0.00943 0.00103
In4 0.00025 -0.00035 -0.00140
In5 -0.00640 -0.01118 0.00480
In6 -0.00004 -0.00020 -0.00001
In7 -0.00003 -0.00011 0.00018
In8 -0.00083 -0.00020 0.00027
In9 0.06652 -0.00320 0.01847

In9 moved by -0.00302 0.01469 0.00002; energy -182412.425697
Li1 0.00092 -0.00024 -0.00053
Li2 -0.00053 0.01437 0.01056
Li3 -0.00034 -0.00048 0.00122
Li4 0.00097 -0.00063 -0.00139
Li5 -0.00081 -0.00033 -0.00083
Li6 0.00003 0.00044 -0.00037
Li7 -0.00008 0.00265 -0.00124
Li8 0.00021 -0.00014 0.00030
Li9 -0.00161 0.00123 -0.00383
C1 -0.00016 -0.00081 -0.00011
C2 -0.00045 -0.00046 -0.00015
C3 -0.00164 0.00217 0.00042
C4 0.00012 -0.00013 -0.00096
C5 -0.00086 0.00012 0.00156
C6 -0.00040 -0.00029 0.00155
C7 0.00093 -0.00034 0.00007
C8 0.00052 -0.00156 -0.00036
C9 0.00065 0.00076 0.00091
C10 0.00076 0.00001 0.00022
C11 0.00056 -0.00055 -0.00088
C12 0.00127 0.00143 -0.00109
Na1 0.00027 0.00015 0.00042
Na2 0.00030 -0.00005 -0.00081
Na3 0.00029 -0.00018 0.00032
Na4 -0.00065 -0.00136 0.00073
Na5 0.00021 -0.00011 -0.00054
Na6 0.00051 0.00029 -0.00066
Na7 -0.00028 0.00000 -0.00029
Na8 -0.00049 0.00027 -0.00083
Na9 0.00013 -0.00035 -0.00005
Cu1 0.00015 -0.00004 0.00000
Cu2 -0.00301 0.01088 0.01091
Cu3 0.00023 -0.00176 -0.00297
Cu4 -0.00023 -0.00027 -0.00127
Cu5 0.00049 0.00047 0.00097
Cu6 -0.00129 -0.00023 0.00022
Cu7 -0.01257 0.00836 -0.00616
Cu8 -0.00036 0.00088 -0.00091
Cu9 -0.00064 0.00019 -0.00057
Cu10 -0.00090 -0.00003 0.00001
Cu11 0.00030 0.00052 0.00017
Cu12 0.00717 0.00207 0.00513
Ga1 0.00002 0.00017 -0.00026
Ga2 0.00261 0.00177 -0.00121
Ga3 0.00059 -0.00101 -0.00003
Ga4 0.00018 0.00055 0.00220
Ga5 0.00010 0.00147 -0.00145
Ga6 -0.00056 0.00106 -0.00005
Ga7 0.00027 0.00071 0.00055
Ga8 -0.00035 0.00243 -0.00170
Ga9 -0.00126 -0.00067 0.00042
In1 -0.00056 -0.00047 0.00053
In2 -0.00179 0.00202 0.00140
In3 -0.01572 0.01021 -0.00016
In4 0.00003 -0.00042 -0.00136
In5 0.01092 0.01266 -0.00648
In6 0.00009 -0.00002 -0.00048
In7 0.00011 0.00013 0.00038
In8 -0.00078 -0.00035 0.00028
In9 0.01641 -0.06715 -0.00145

In9 moved by 0.00302 -0.01469 -0.00002; energy -182412.425614
Li1 0.00118 -0.00011 -0.00061
Li2 0.00308 -0.01383 -0.00718
Li3 -0.00091 0.00020 0.00049
Li4 0.00095 -0.00041 -0.00099
Li5 -0.00105 -0.00018 -0.00090
Li6 -0.00015 0.00013 -0.00023
Li7 -0.00274 0.00123 0.00295
Li8 0.00046 -0.00056 0.00043
Li9 0.00052 -0.00085 0.00516
C1 -0.00014 -0.00086 0.00001
C2 -0.00051 -0.00046 -0.00018
C3 -0.00143 0.00138 0.00119
C4 0.00005 -0.00031 -0.00123
C5 -0.00096 0.00015 0.00116
C6 -0.00039 -0.00038 0.00154
C7 0.00061 -0.00027 -0.00107
C8 0.00042 -0.00141 -0.00125
C9 0.00068 0.00078 0.00050
C10 0.00077 0.00000 -0.00017
C11 0.00214 -0.00025 0.00037
C12 -0.00026 0.00068 -0.00049
Na1 0.00026 0.00029 0.00053
Na2 0.00035 0.00006 -0.00024
Na3 0.00026 -0.00052 0.00116
Na4 -0.00077 -0.00110 0.00072
Na5 0.00018 -0.00009 -0.00067
Na6 0.00062 -0.00002 -0.00072
Na7 -0.00033 -0.00014 -0.00014
Na8 -0.00057 0.00066 -0.00034
Na9 0.00012 -0.00031 -0.00001
Cu1 -0.00082 -0.00037 -0.00009
Cu2 0.00277 -0.01115 -0.01211
Cu3 0.00051 0.00144 0.00282
Cu4 -0.00057 0.00043 0.00134
Cu5 0.00125 0.00068 -0.00068
Cu6 0.00068 -0.00120 0.00034
Cu7 0.01403 -0.00914 0.00592
Cu8 -0.00061 0.00010 0.00008
Cu9 0.00054 -0.00045 0.00066
Cu10 0.00050 0.00008 -0.00101
Cu11 0.00030 -0.00063 0.00029
Cu12 -0.00785 -0.00093 -0.00371
Ga1 -0.00056 -0.00013 -0.00064
Ga2 0.00039 -0.00360 -0.00053
Ga3 -0.00027 -0.00064 -0.00015
Ga4 -0.00090 -0.00164 -0.00011
Ga5 0.00078 -0.00137 0.00096
Ga6 0.00036 0.00044 -0.00104
Ga7 -0.00001 0.00084 0.00050
Ga8 -0.00083 0.00133 -0.00136
Ga9 0.00046 0.00097 -0.00075
In1 0.00015 -0.00011 -0.00006
In2 0.00106 -0.00217 0.00056
In3 0.01379 -0.01144 0.00167
In4 0.00046 0.00014 -0.00129
In5 -0.00932 -0.01191 0.00609
In6 0.00021 -0.00056 0.00072
In7 -0.00012 0.00001 0.00020
In8 -0.00071 -0.00008 -0.00122
In9 -0.01810 0.06756 0.00283

In9 moved by -0.00187 -0.00097 0.01485; energy -182412.425422
Li1 0.00126 -0.00002 -0.00080
Li2 0.00120 0.00665 0.00595
Li3 -0.00002 -0.00029 0.00203
Li4 0.00098 -0.00080 -0.00152
Li5 -0.00119 -0.00004 -0.00123
Li6 -0.00009 0.00028 -0.00110
Li7 -0.00538 0.00004 0.00886
Li8 0.00045 -0.00028 -0.00017
Li9 0.00220 -0.00147 0.01164
C1 -0.00016 -0.00096 0.00062
C2 -0.00054 -0.00054 0.00031
C3 -0.00177 0.00329 0.00026
C4 0.00016 -0.00032 -0.00084
C5 -0.00099 0.00027 0.00167
C6 -0.00034 -0.00045 0.00205
C7 -0.00086 -0.00118 0.00033
C8 0.00154 -0.00116 -0.00019
C9 0.00054 0.00090 0.00115
C10 0.00079 -0.00004 0.00065
C11 0.00291 -0.00209 0.00231
C12 -0.00085 0.00055 -0.00088
Na1 0.00031 0.00026 0.00017
Na2 0.00025 0.00002 -0.00099
Na3 -0.00001 0.00008 0.00127
Na4 -0.00063 -0.00128 0.00122
Na5 0.00018 -0.00010 -0.00127
Na6 0.00052 0.00005 -0.00098
Na7 -0.00031 -0.00009 -0.00064
Na8 -0.00037 0.00001 -0.00092
Na9 0.00021 -0.00033 -0.00036
Cu1 0.00000 -0.00037 0.00093
Cu2 -0.00304 0.01211 0.01004
Cu3 0.00147 -0.00371 0.02803
Cu4 -0.00027 -0.00005 -0.00009
Cu5 0.00090 0.00076 -0.00041
Cu6 -0.00071 -0.00053 0.00067
Cu7 0.01003 -0.00643 0.00369
Cu8 -0.00084 0.00033 0.00078
Cu9 0.00074 0.00002 0.00019
Cu10 0.00012 0.00019 -0.00060
Cu11 -0.00066 0.00025 0.00139
Cu12 0.01529 0.00878 0.01062
Ga1 -0.00009 0.00003 -0.00085
Ga2 0.00181 0.00096 0.00048
Ga3 0.00061 -0.00027 0.00041
Ga4 -0.00088 0.00012 0.00181
Ga5 0.00072 -0.00151 0.00018
Ga6 0.00003 0.00084 -0.00009
Ga7 -0.00016 0.00050 0.00118
Ga8 0.00002 0.00134 -0.00252
Ga9 -0.00368 0.00055 0.00411
In1 -0.00058 -0.00038 0.00003
In2 -0.00016 0.00023 0.00089
In3 -0.00184 0.00042 -0.00273
In4 0.00034 0.00004 -0.00044
In5 -0.00829 -0.01279 0.00384
In6 -0.00013 -0.00067 0.00049
In7 0.00034 -0.00037 0.00053
In8 -0.00114 -0.00023 -0.00109
In9 -0.00993 -0.00112 -0.09014

In9 moved by 0.00187 0.00097 -0.01485; energy -182412.425596
Li1 0.00085 -0.00033 -0.00034
Li2 0.00138 -0.00649 -0.00303
Li3 -0.00121 0.00002 -0.00034
Li4 0.00093 -0.00023 -0.00086
Li5 -0.00067 -0.00047 -0.00049
Li6 -0.00003 0.00029 0.00051
Li7 0.00219 0.00364 -0.00687
Li8 0.00022 -0.00042 0.00091
Li9 -0.00295 0.00162 -0.00985
C1 -0.00014 -0.00071 -0.00073
C2 -0.00042 -0.00039 -0.00066
C3 -0.00129 0.00025 0.00137
C4 0.00002 -0.00012 -0.00137
C5 -0.00083 0.00000 0.00104
C6 -0.00044 -0.00022 0.00104
C7 0.00242 0.00057 -0.00134
C8 -0.00062 -0.00181 -0.00142
C9 0.00079 0.00064 0.00026
C10 0.00073 0.00004 -0.00063
C11 -0.00019 0.00132 -0.00286
C12 0.00186 0.00155 -0.00071
Na1 0.00023 0.00019 0.00079
Na2 0.00041 -0.00001 -0.00005
Na3 0.00057 -0.00078 0.00019
Na4 -0.00080 -0.00118 0.00022
Na5 0.00021 -0.00010 0.00008
Na6 0.00061 0.00023 -0.00040
Na7 -0.00030 -0.00005 0.00021
Na8 -0.00069 0.00091 -0.00025
Na9 0.00005 -0.00034 0.00030
Cu1 -0.00066 -0.00003 -0.00102
Cu2 0.00276 -0.01244 -0.01092
Cu3 -0.00087 0.00368 -0.03014
Cu4 -0.00053 0.00021 0.00016
Cu5 0.00084 0.00039 0.00069
Cu6 0.00010 -0.00088 -0.00009
Cu7 -0.00805 0.00542 -0.00343
Cu8 -0.00011 0.00064 -0.00161
Cu9 -0.00086 -0.00027 -0.00009
Cu10 -0.00051 -0.00019 -0.00041
Cu11 0.00127 -0.00037 -0.00096
Cu12 -0.01639 -0.00800 -0.00923
Ga1 -0.00044 0.00003 -0.00005
Ga2 0.00123 -0.00274 -0.00224
Ga3 -0.00029 -0.00140 -0.00065
Ga4 0.00015 -0.00121 0.00030
Ga5 0.00013 0.00164 -0.00067
Ga6 -0.00025 0.00067 -0.00100
Ga7 0.00043 0.00105 -0.00013
Ga8 -0.00121 0.00243 -0.00053
Ga9 0.00305 -0.00028 -0.00459
In1 0.00017 -0.00021 0.00045
In2 -0.00060 -0.00040 0.00109
In3 -0.00083 -0.00123 0.00430
In4 0.00014 -0.00034 -0.00227
In5 0.00964 0.01344 -0.00390
In6 0.00042 0.00008 -0.00024
In7 -0.00036 0.00050 0.00006
In8 -0.00033 -0.00022 0.00015
In9 0.00911 0.00240 0.09224
```

The force constants are Φ(iα, jβ) = −ΔF(jβ)/Δu(iα), with the forces at rest taken off. In the first cell the force on Li1 changes by -0.04732 eV/Å along its shift, so its spring that way is 0.04732/0.015 = 3.155 eV/Å² from this one sense. The two senses are averaged, and symmetry supplies the other atoms.

An exact Φ is symmetric, and each row sums to zero over the atoms, since moving the whole crystal costs nothing. The raw one is asymmetric by 0.0013 eV/Å² in root mean square and 0.055 at most, and its sums miss zero by up to 0.0081. Both faults were taken out. That repair, weighted by the masses and applied to a mode's eigenvector, measures the mode's noise, which is taken as no less than the root-mean-square asymmetry divided by the mode's mean mass, weighted by the squared displacements. For the lowest mode its size is 7.38e-05 eV/Å²/amu, which is worth 521.47 × √7.38e-05 = 4.5 cm⁻¹. A mode whose frequency is under its own noise can't be told from zero.

Each site's own block of Φ gives the springs that hold it when all other atoms stand still, and the frequencies at which it would rattle alone:

| Site | Atoms | Principal springs (eV/Å²) | Lone frequencies (cm⁻¹) |
| --- | --- | --- | --- |
| Li1 | 1 | 2.91 3.37 3.83 | 338 364 387 |
| Li2 | 1 | 1.12 1.90 5.31 | 209 273 456 |
| Li3 | 1 | 0.96 1.18 4.80 | 194 215 434 |
| Li4 | 1 | 2.86 3.67 4.14 | 335 379 403 |
| Li5 | 1 | 2.78 3.35 4.07 | 330 363 400 |
| Li6 | 1 | 3.09 3.49 3.86 | 348 370 389 |
| Li7 | 1 | 1.27 3.06 3.99 | 223 346 395 |
| Li8 | 1 | 3.03 3.47 3.97 | 344 369 394 |
| Li9 | 1 | 1.11 3.54 4.72 | 208 373 430 |
| C1 | 1 | 2.55 4.10 81.38 | 240 305 1357 |
| C2 | 1 | 1.77 2.36 83.09 | 200 231 1372 |
| C3 | 1 | 2.96 3.85 82.50 | 259 295 1367 |
| C4 | 1 | 2.61 3.22 82.34 | 243 270 1365 |
| C5 | 1 | 2.18 2.77 80.59 | 222 250 1351 |
| C6 | 1 | 2.19 2.58 80.72 | 223 242 1352 |
| C7 | 1 | 3.11 4.38 82.23 | 265 315 1364 |
| C8 | 1 | 2.45 3.74 82.43 | 236 291 1366 |
| C9 | 1 | 2.43 3.11 81.88 | 235 265 1362 |
| C10 | 1 | 2.42 3.43 82.28 | 234 279 1365 |
| C11 | 1 | 3.09 4.34 80.12 | 265 313 1347 |
| C12 | 1 | 3.04 3.77 78.98 | 262 292 1337 |
| Na1 | 1 | 1.09 1.61 2.94 | 113 138 186 |
| Na2 | 1 | 1.16 1.51 3.06 | 117 134 190 |
| Na3 | 1 | 1.73 2.26 3.42 | 143 164 201 |
| Na4 | 1 | 1.15 1.90 4.00 | 117 150 217 |
| Na5 | 1 | 1.86 2.56 2.73 | 148 174 180 |
| Na6 | 1 | 0.76 1.24 1.87 | 95 121 149 |
| Na7 | 1 | 1.18 1.75 2.46 | 118 144 170 |
| Na8 | 1 | 1.87 1.90 3.40 | 149 150 200 |
| Na9 | 1 | 1.03 1.20 2.29 | 110 119 165 |
| Cu1 | 1 | 3.46 4.58 9.56 | 122 140 202 |
| Cu2 | 1 | 4.54 5.19 7.05 | 139 149 174 |
| Cu3 | 1 | 4.88 6.88 8.45 | 145 172 190 |
| Cu4 | 1 | 2.97 5.16 7.13 | 113 149 175 |
| Cu5 | 1 | 2.01 7.57 9.36 | 93 180 200 |
| Cu6 | 1 | 3.66 7.14 9.57 | 125 175 202 |
| Cu7 | 1 | 1.33 5.22 6.25 | 75 149 163 |
| Cu8 | 1 | 3.68 4.73 8.54 | 125 142 191 |
| Cu9 | 1 | 5.06 6.70 10.73 | 147 169 214 |
| Cu10 | 1 | 3.21 5.03 8.25 | 117 147 188 |
| Cu11 | 1 | 2.71 5.35 6.41 | 108 151 166 |
| Cu12 | 1 | 4.30 5.48 8.46 | 136 153 190 |
| Ga1 | 1 | 2.08 5.48 7.59 | 90 146 172 |
| Ga2 | 1 | 0.88 3.92 7.73 | 59 124 174 |
| Ga3 | 1 | 3.28 4.89 7.82 | 113 138 175 |
| Ga4 | 1 | 6.49 8.77 9.87 | 159 185 196 |
| Ga5 | 1 | 3.60 9.31 12.44 | 119 191 220 |
| Ga6 | 1 | 2.63 3.87 6.50 | 101 123 159 |
| Ga7 | 1 | 1.72 4.66 5.41 | 82 135 145 |
| Ga8 | 1 | 4.10 5.16 6.77 | 126 142 163 |
| Ga9 | 1 | 2.55 7.23 10.08 | 100 168 198 |
| In1 | 1 | 3.39 3.61 8.36 | 90 93 141 |
| In2 | 1 | 2.87 5.49 6.52 | 82 114 124 |
| In3 | 1 | 3.58 4.53 5.22 | 92 104 111 |
| In4 | 1 | 1.31 5.00 5.59 | 56 109 115 |
| In5 | 1 | 3.54 5.20 6.09 | 92 111 120 |
| In6 | 1 | 3.48 3.83 5.22 | 91 95 111 |
| In7 | 1 | 2.86 5.76 6.11 | 82 117 120 |
| In8 | 1 | 1.74 4.07 5.70 | 64 98 116 |
| In9 | 1 | 3.69 4.70 6.92 | 93 106 128 |

### The modes

Dividing Φ by the square roots of the two masses gives the dynamical matrix, whose eigenvalues are the squared frequencies. Three are the crystal's rigid translations, which leaves 177 optical modes. The matrix was first split by the point group's representations, so that each mode has a label however close two frequencies lie. By symmetry the optical modes are 177A, allowed in both Raman and infrared spectra.

For the highest mode the eigenvalue is 13.5080 eV/Å²/amu, and 521.47 × √13.5080 = 1916.6 cm⁻¹. The number of atoms that take part is the inverse of the sum of the squares of their shares of the kinetic energy.

| Mode | cm⁻¹ | THz | Symmetry | Allowed in | Atoms taking part | Kinetic energy and motion |
| --- | --- | --- | --- | --- | --- | --- |
| 1 | 26.5 | 0.80 | A | Raman and infrared | 10.5 | Cu 41%, Ga 34%, In 23% |
| 2 | 27.9 | 0.84 | A | Raman and infrared | 6.7 | In 56%, Cu 21%, Ga 19% |
| 3 | 33.9 | 1.02 | A | Raman and infrared | 6.4 | In 60%, Ga 18%, Cu 16% |
| 4 | 35.8 | 1.07 | A | Raman and infrared | 11.4 | In 45%, Ga 35% |
| 5 | 39.0 | 1.17 | A | Raman and infrared | 5.0 | In 66% |
| 6 | 40.7 | 1.22 | A | Raman and infrared | 30.1 | Cu 28%, In 24%, Ga 18% |
| 7 | 44.9 | 1.35 | A | Raman and infrared | 31.6 | Cu 30%, In 28%, Ga 18% |
| 8 | 46.6 | 1.40 | A | Raman and infrared | 35.6 | In 24%, Ga 23%, Na 19% |
| 9 | 48.0 | 1.44 | A | Raman and infrared | 10.7 | Ga 35%, In 24%, Cu 20% |
| 10 | 51.7 | 1.55 | A | Raman and infrared | 7.6 | In 68% |
| 11 | 52.6 | 1.58 | A | Raman and infrared | 22.5 | In 43%, Ga 26% |
| 12 | 55.1 | 1.65 | A | Raman and infrared | 17.1 | Ga 30%, In 29%, Cu 18% |
| 13 | 58.4 | 1.75 | A | Raman and infrared | 16.4 | In 43%, Cu 36%, Ga 16% |
| 14 | 61.0 | 1.83 | A | Raman and infrared | 18.9 | In 41%, Ga 30% |
| 15 | 61.6 | 1.85 | A | Raman and infrared | 17.5 | In 58%, Cu 19%, Ga 16% |
| 16 | 65.8 | 1.97 | A | Raman and infrared | 19.4 | In 49%, Ga 28% |
| 17 | 68.4 | 2.05 | A | Raman and infrared | 17.9 | In 43%, Ga 31%, Cu 17% |
| 18 | 68.8 | 2.06 | A | Raman and infrared | 17.1 | In 31%, Cu 29%, Ga 25% |
| 19 | 69.5 | 2.08 | A | Raman and infrared | 14.1 | In 42%, Ga 30%, Cu 20% |
| 20 | 71.5 | 2.14 | A | Raman and infrared | 21.7 | Cu 37%, In 32%, Ga 23% |
| 21 | 72.9 | 2.19 | A | Raman and infrared | 17.3 | In 38%, Cu 21%, Na 19% |
| 22 | 75.0 | 2.25 | A | Raman and infrared | 16.4 | In 42%, Cu 35%, Ga 17% |
| 23 | 77.2 | 2.31 | A | Raman and infrared | 19.7 | Na 34%, In 24%, Ga 22% |
| 24 | 77.6 | 2.33 | A | Raman and infrared | 26.2 | In 34%, Ga 26%, Na 17% |
| 25 | 79.8 | 2.39 | A | Raman and infrared | 23.7 | In 36%, Ga 21%, Na 19% |
| 26 | 80.9 | 2.43 | A | Raman and infrared | 27.6 | Na 30%, In 27% |
| 27 | 82.6 | 2.48 | A | Raman and infrared | 22.2 | In 34%, Cu 25%, Na 18% |
| 28 | 83.0 | 2.49 | A | Raman and infrared | 20.0 | Ga 32%, Cu 30%, In 21% |
| 29 | 83.7 | 2.51 | A | Raman and infrared | 26.8 | In 33%, Ga 24%, Cu 19% |
| 30 | 85.6 | 2.57 | A | Raman and infrared | 22.5 | Na 28%, Cu 25%, In 19% |
| 31 | 86.9 | 2.60 | A | Raman and infrared | 22.6 | In 47%, Ga 16% |
| 32 | 89.7 | 2.69 | A | Raman and infrared | 24.7 | In 38%, Na 30% |
| 33 | 90.2 | 2.71 | A | Raman and infrared | 12.9 | In 42%, Cu 18%, Na 16% |
| 34 | 91.2 | 2.73 | A | Raman and infrared | 16.2 | In 40%, Na 24%, Ga 20% |
| 35 | 92.2 | 2.76 | A | Raman and infrared | 24.1 | In 28%, Ga 27%, Cu 18% |
| 36 | 92.9 | 2.79 | A | Raman and infrared | 18.8 | In 43%, Cu 25%, Ga 22% |
| 37 | 95.0 | 2.85 | A | Raman and infrared | 17.7 | Na 44%, In 19%, Ga 19% |
| 38 | 95.5 | 2.86 | A | Raman and infrared | 17.9 | Na 35%, In 30%, Ga 17% |
| 39 | 98.9 | 2.97 | A | Raman and infrared | 21.4 | In 29%, Na 24%, Cu 21% |
| 40 | 99.4 | 2.98 | A | Raman and infrared | 29.3 | Cu 28%, In 27%, Na 21% |
| 41 | 101.4 | 3.04 | A | Raman and infrared | 22.2 | Na 42%, Ga 19%, In 19% |
| 42 | 102.2 | 3.06 | A | Raman and infrared | 22.4 | Ga 30%, In 27%, Cu 26% |
| 43 | 103.2 | 3.09 | A | Raman and infrared | 22.3 | Cu 41%, In 29%, Ga 19% |
| 44 | 103.5 | 3.10 | A | Raman and infrared | 27.2 | Na 29%, Ga 26%, In 17% |
| 45 | 104.4 | 3.13 | A | Raman and infrared | 23.6 | Ga 26%, In 26%, Cu 24% |
| 46 | 106.4 | 3.19 | A | Raman and infrared | 21.0 | Na 37%, In 26%, Cu 17% |
| 47 | 107.4 | 3.22 | A | Raman and infrared | 27.4 | Na 35%, Cu 25%, In 16% |
| 48 | 108.1 | 3.24 | A | Raman and infrared | 28.8 | Na 27%, C 23%, In 17% |
| 49 | 110.4 | 3.31 | A | Raman and infrared | 23.9 | Cu 43%, Ga 21%, In 19% |
| 50 | 110.9 | 3.33 | A | Raman and infrared | 25.7 | In 33%, Na 24%, Cu 20% |
| 51 | 112.5 | 3.37 | A | Raman and infrared | 25.4 | Cu 37%, In 27%, Ga 16% |
| 52 | 114.6 | 3.44 | A | Raman and infrared | 24.9 | In 32%, Cu 25%, Na 25% |
| 53 | 115.3 | 3.46 | A | Raman and infrared | 23.0 | Na 30%, In 28%, Ga 17% |
| 54 | 117.9 | 3.54 | A | Raman and infrared | 28.4 | Cu 39%, Na 21%, Ga 17% |
| 55 | 118.1 | 3.54 | A | Raman and infrared | 23.3 | Cu 39%, In 28%, Ga 21% |
| 56 | 118.6 | 3.56 | A | Raman and infrared | 23.0 | Cu 36%, Na 25%, In 18% |
| 57 | 119.7 | 3.59 | A | Raman and infrared | 23.4 | In 27%, Na 25%, Cu 21% |
| 58 | 121.8 | 3.65 | A | Raman and infrared | 11.6 | Na 58%, Cu 17% |
| 59 | 123.1 | 3.69 | A | Raman and infrared | 24.6 | Cu 28%, Ga 23%, In 23% |
| 60 | 124.2 | 3.72 | A | Raman and infrared | 22.2 | Na 31%, Cu 30%, In 16% |
| 61 | 124.8 | 3.74 | A | Raman and infrared | 29.6 | Na 38%, In 20% |
| 62 | 126.6 | 3.80 | A | Raman and infrared | 23.3 | Cu 29%, In 29%, Na 20% |
| 63 | 128.1 | 3.84 | A | Raman and infrared | 18.8 | Na 34%, In 21%, Cu 21% |
| 64 | 128.4 | 3.85 | A | Raman and infrared | 30.4 | Cu 34%, Na 21%, In 19% |
| 65 | 130.8 | 3.92 | A | Raman and infrared | 27.1 | Cu 31%, Na 27%, In 19% |
| 66 | 131.3 | 3.94 | A | Raman and infrared | 16.3 | Na 51%, Cu 18% |
| 67 | 134.0 | 4.02 | A | Raman and infrared | 19.0 | Cu 48%, Ga 19%, In 16% |
| 68 | 135.0 | 4.05 | A | Raman and infrared | 21.4 | Na 37%, Cu 20%, Ga 17% |
| 69 | 135.7 | 4.07 | A | Raman and infrared | 27.4 | Cu 32%, Na 24%, Ga 18% |
| 70 | 136.3 | 4.09 | A | Raman and infrared | 22.7 | Na 42% |
| 71 | 138.0 | 4.14 | A | Raman and infrared | 20.0 | Na 47%, Cu 16% |
| 72 | 139.6 | 4.18 | A | Raman and infrared | 17.1 | Na 35%, In 18%, Ga 17% |
| 73 | 141.5 | 4.24 | A | Raman and infrared | 23.0 | Cu 41%, In 20%, Ga 19% |
| 74 | 142.0 | 4.26 | A | Raman and infrared | 26.2 | Cu 35%, Ga 26%, Na 18% |
| 75 | 144.8 | 4.34 | A | Raman and infrared | 22.9 | Cu 33%, Ga 26%, Na 22% |
| 76 | 147.6 | 4.43 | A | Raman and infrared | 25.8 | Cu 41%, Na 18%, In 18% |
| 77 | 148.2 | 4.44 | A | Raman and infrared | 27.5 | Na 34%, Cu 20%, In 16% |
| 78 | 149.1 | 4.47 | A | Raman and infrared | 19.7 | Cu 47%, In 19% |
| 79 | 150.0 | 4.50 | A | Raman and infrared | 18.1 | Na 37%, Cu 25% |
| 80 | 151.0 | 4.53 | A | Raman and infrared | 23.7 | Cu 30%, Na 27%, In 20% |
| 81 | 151.7 | 4.55 | A | Raman and infrared | 29.1 | Cu 31%, Ga 21%, In 18% |
| 82 | 153.7 | 4.61 | A | Raman and infrared | 26.3 | Na 38%, Cu 21%, In 17% |
| 83 | 155.7 | 4.67 | A | Raman and infrared | 17.7 | Na 51% |
| 84 | 157.1 | 4.71 | A | Raman and infrared | 27.8 | Cu 40%, Ga 23%, Na 21% |
| 85 | 157.7 | 4.73 | A | Raman and infrared | 27.0 | Na 31%, Cu 23%, Ga 16% |
| 86 | 159.3 | 4.77 | A | Raman and infrared | 24.8 | Na 29%, Li 20%, Ga 18% |
| 87 | 160.3 | 4.81 | A | Raman and infrared | 26.6 | Cu 40%, Ga 27%, In 18% |
| 88 | 161.3 | 4.83 | A | Raman and infrared | 27.8 | Na 22%, Cu 20%, Ga 19% |
| 89 | 163.8 | 4.91 | A | Raman and infrared | 29.5 | Cu 27%, Ga 26%, Na 22% |
| 90 | 165.3 | 4.95 | A | Raman and infrared | 29.8 | Cu 29%, Na 28%, Ga 16% |
| 91 | 166.6 | 4.99 | A | Raman and infrared | 24.1 | Na 30%, C 22% |
| 92 | 168.0 | 5.04 | A | Raman and infrared | 21.6 | Cu 49%, Ga 24% |
| 93 | 168.5 | 5.05 | A | Raman and infrared | 25.2 | Na 30%, Li 18%, Cu 16% |
| 94 | 169.7 | 5.09 | A | Raman and infrared | 27.4 | Cu 29%, Ga 27%, Na 16% |
| 95 | 171.7 | 5.15 | A | Raman and infrared | 16.8 | Cu 59%, Ga 24% |
| 96 | 174.8 | 5.24 | A | Raman and infrared | 29.2 | Na 23%, Ga 22%, C 18% |
| 97 | 175.1 | 5.25 | A | Raman and infrared | 31.5 | Cu 24%, Na 21%, Ga 20% |
| 98 | 177.1 | 5.31 | A | Raman and infrared | 27.8 | Cu 33%, C 25%, Na 21% |
| 99 | 177.7 | 5.33 | A | Raman and infrared | 22.7 | Na 33%, Cu 30% |
| 100 | 180.1 | 5.40 | A | Raman and infrared | 19.1 | Na 43%, C 28% |
| 101 | 181.2 | 5.43 | A | Raman and infrared | 23.3 | Cu 28%, Na 24%, C 19% |
| 102 | 181.8 | 5.45 | A | Raman and infrared | 21.8 | Na 40% |
| 103 | 183.1 | 5.49 | A | Raman and infrared | 17.5 | Cu 41%, Ga 31% |
| 104 | 185.7 | 5.57 | A | Raman and infrared | 28.2 | Cu 36%, Ga 29% |
| 105 | 186.8 | 5.60 | A | Raman and infrared | 23.4 | Cu 38%, Ga 35% |
| 106 | 189.4 | 5.68 | A | Raman and infrared | 15.0 | Cu 55%, Ga 31% |
| 107 | 191.2 | 5.73 | A | Raman and infrared | 19.0 | Cu 40%, C 17%, Ga 15% |
| 108 | 192.2 | 5.76 | A | Raman and infrared | 18.8 | C 48%, Na 20% |
| 109 | 193.6 | 5.80 | A | Raman and infrared | 23.5 | Cu 48%, Ga 25% |
| 110 | 199.6 | 5.98 | A | Raman and infrared | 17.1 | C 48%, Na 23%, Li 16% |
| 111 | 200.3 | 6.01 | A | Raman and infrared | 17.3 | Cu 61%, Ga 26% |
| 112 | 202.3 | 6.07 | A | Raman and infrared | 11.6 | Na 42%, C 33%, Li 17% |
| 113 | 206.5 | 6.19 | A | Raman and infrared | 19.8 | C 34%, Na 32% |
| 114 | 207.8 | 6.23 | A | Raman and infrared | 13.2 | Ga 42%, Cu 38% |
| 115 | 208.8 | 6.26 | A | Raman and infrared | 23.3 | C 35%, Na 30%, Li 15% |
| 116 | 210.9 | 6.32 | A | Raman and infrared | 27.8 | C 36%, Na 18%, Ga 18% |
| 117 | 212.0 | 6.36 | A | Raman and infrared | 15.1 | Cu 43%, Ga 31% |
| 118 | 215.3 | 6.46 | A | Raman and infrared | 13.3 | Cu 62%, Ga 27% |
| 119 | 216.5 | 6.49 | A | Raman and infrared | 22.4 | C 44%, Li 17%, Na 16% |
| 120 | 217.5 | 6.52 | A | Raman and infrared | 16.5 | C 56%, Li 22% |
| 121 | 220.6 | 6.61 | A | Raman and infrared | 22.7 | Ga 33%, Cu 28%, C 21% |
| 122 | 223.1 | 6.69 | A | Raman and infrared | 17.7 | C 47%, Cu 23% |
| 123 | 225.9 | 6.77 | A | Raman and infrared | 13.5 | Cu 57%, Ga 22% |
| 124 | 227.0 | 6.80 | A | Raman and infrared | 21.7 | C 40%, Cu 21%, Li 17% |
| 125 | 228.9 | 6.86 | A | Raman and infrared | 17.5 | C 47%, Cu 17%, Ga 16% |
| 126 | 232.5 | 6.97 | A | Raman and infrared | 11.3 | C 49%, Cu 16% |
| 127 | 232.7 | 6.98 | A | Raman and infrared | 8.8 | Cu 77%, Ga 19% |
| 128 | 235.2 | 7.05 | A | Raman and infrared | 12.6 | Cu 42%, Ga 40% |
| 129 | 237.8 | 7.13 | A | Raman and infrared | 11.9 | Li 41%, C 41% |
| 130 | 238.4 | 7.15 | A | Raman and infrared | 17.1 | C 55%, Li 21%, Na 16% |
| 131 | 241.3 | 7.23 | A | Raman and infrared | 11.8 | C 46%, Li 35%, Na 16% |
| 132 | 247.0 | 7.40 | A | Raman and infrared | 7.4 | Cu 56%, Ga 40% |
| 133 | 248.7 | 7.46 | A | Raman and infrared | 8.8 | C 70%, Li 18% |
| 134 | 256.7 | 7.70 | A | Raman and infrared | 13.8 | C 77% |
| 135 | 257.9 | 7.73 | A | Raman and infrared | 5.6 | Cu 60%, Ga 37% |
| 136 | 261.8 | 7.85 | A | Raman and infrared | 13.2 | C 70%, Li 19% |
| 137 | 263.5 | 7.90 | A | Raman and infrared | 12.9 | C 67%, Li 18% |
| 138 | 264.0 | 7.91 | A | Raman and infrared | 12.2 | Cu 63%, Ga 27% |
| 139 | 272.3 | 8.16 | A | Raman and infrared | 13.8 | C 75% |
| 140 | 273.5 | 8.20 | A | Raman and infrared | 3.9 | Cu 47%, Ga 43% |
| 141 | 276.7 | 8.30 | A | Raman and infrared | 7.5 | C 88% |
| 142 | 280.0 | 8.39 | A | Raman and infrared | 7.4 | C 75%, Li 16%; shifts C₂ groups |
| 143 | 283.1 | 8.49 | A | Raman and infrared | 12.4 | C 81%; shifts C₂ groups |
| 144 | 297.6 | 8.92 | A | Raman and infrared | 10.3 | C 84% |
| 145 | 301.9 | 9.05 | A | Raman and infrared | 7.5 | C 82%; shifts C₂ groups |
| 146 | 306.3 | 9.18 | A | Raman and infrared | 13.6 | C 70%, Li 24% |
| 147 | 310.4 | 9.30 | A | Raman and infrared | 5.3 | C 52%, Li 45% |
| 148 | 317.3 | 9.51 | A | Raman and infrared | 8.8 | C 70%, Li 27% |
| 149 | 323.1 | 9.69 | A | Raman and infrared | 10.1 | C 57%, Li 41% |
| 150 | 327.2 | 9.81 | A | Raman and infrared | 3.8 | C 66%, Li 25% |
| 151 | 334.4 | 10.02 | A | Raman and infrared | 10.3 | Li 69%, C 30% |
| 152 | 343.0 | 10.28 | A | Raman and infrared | 11.9 | Li 56%, C 42% |
| 153 | 348.2 | 10.44 | A | Raman and infrared | 9.4 | Li 71%, C 27% |
| 154 | 353.6 | 10.60 | A | Raman and infrared | 6.7 | Li 78%, C 21% |
| 155 | 359.2 | 10.77 | A | Raman and infrared | 7.7 | Li 68%, C 30% |
| 156 | 365.1 | 10.95 | A | Raman and infrared | 6.5 | Li 82%, C 16% |
| 157 | 368.0 | 11.03 | A | Raman and infrared | 6.1 | Li 81%, C 16% |
| 158 | 371.8 | 11.15 | A | Raman and infrared | 5.4 | Li 81%, C 17% |
| 159 | 382.7 | 11.47 | A | Raman and infrared | 9.3 | Li 80%, C 18% |
| 160 | 393.0 | 11.78 | A | Raman and infrared | 6.3 | Li 84% |
| 161 | 409.8 | 12.28 | A | Raman and infrared | 8.6 | Li 85% |
| 162 | 410.8 | 12.32 | A | Raman and infrared | 5.4 | Li 87% |
| 163 | 416.5 | 12.49 | A | Raman and infrared | 5.2 | Li 87% |
| 164 | 420.6 | 12.61 | A | Raman and infrared | 9.9 | Li 80%, C 19% |
| 165 | 429.6 | 12.88 | A | Raman and infrared | 7.9 | Li 83%, C 15% |
| 166 | 434.5 | 13.03 | A | Raman and infrared | 5.2 | Li 84% |
| 167 | 451.3 | 13.53 | A | Raman and infrared | 7.5 | Li 82%, C 17% |
| 168 | 458.1 | 13.73 | A | Raman and infrared | 7.3 | Li 85% |
| 169 | 463.2 | 13.89 | A | Raman and infrared | 7.5 | Li 83%, C 16% |
| 170 | 491.7 | 14.74 | A | Raman and infrared | 3.9 | Li 82%, C 17% |
| 171 | 493.4 | 14.79 | A | Raman and infrared | 5.1 | Li 83%, C 17% |
| 172 | 1880.6 | 56.38 | A | Raman and infrared | 2.0 | C 100%; stretches C–C |
| 173 | 1895.7 | 56.83 | A | Raman and infrared | 2.0 | C 100%; stretches C–C |
| 174 | 1910.4 | 57.27 | A | Raman and infrared | 4.2 | C 100%; stretches C–C |
| 175 | 1911.7 | 57.31 | A | Raman and infrared | 5.6 | C 100%; stretches C–C |
| 176 | 1911.9 | 57.32 | A | Raman and infrared | 3.5 | C 100%; stretches C–C |
| 177 | 1916.6 | 57.46 | A | Raman and infrared | 2.0 | C 100%; stretches C–C |

The eigenvectors of the lowest and highest modes follow, weighted by mass and of unit length, with one partner of any degenerate set:

| Atom | 27 cm⁻¹ (A) | 28 cm⁻¹ (A) | 34 cm⁻¹ (A) | 1912 cm⁻¹ (A) | 1917 cm⁻¹ (A) |
| --- | --- | --- | --- | --- | --- |
| Li1 | 0.004 -0.007 0.000 | -0.010 -0.004 -0.003 | 0.004 -0.018 0.006 | -0.005 -0.003 -0.003 | 0.004 -0.006 -0.005 |
| Li2 | -0.027 0.000 -0.018 | -0.016 -0.010 0.009 | -0.017 0.011 0.000 | 0.003 0.009 0.016 | 0.000 0.000 0.000 |
| Li3 | -0.015 -0.018 -0.030 | -0.017 0.002 -0.003 | -0.004 0.023 0.009 | 0.000 -0.001 0.003 | 0.000 0.000 0.001 |
| Li4 | 0.006 -0.007 -0.011 | -0.008 -0.006 0.002 | -0.001 -0.016 0.006 | 0.003 0.002 -0.005 | 0.000 -0.001 0.000 |
| Li5 | 0.002 -0.007 -0.003 | -0.007 -0.005 0.006 | 0.001 -0.017 0.001 | 0.005 -0.005 -0.004 | -0.002 -0.004 -0.005 |
| Li6 | 0.006 -0.005 -0.006 | -0.011 -0.003 -0.004 | -0.006 -0.017 0.001 | 0.003 0.000 -0.002 | -0.001 0.004 -0.005 |
| Li7 | 0.005 -0.009 -0.015 | 0.000 -0.001 -0.005 | 0.000 0.000 -0.002 | -0.002 0.002 0.002 | -0.001 0.000 0.001 |
| Li8 | 0.005 -0.004 -0.004 | -0.014 -0.003 -0.010 | -0.003 -0.016 0.007 | -0.004 -0.003 -0.003 | 0.007 0.006 -0.006 |
| Li9 | 0.012 -0.023 -0.002 | -0.005 -0.009 -0.002 | -0.011 0.008 -0.004 | 0.000 0.000 0.000 | 0.000 0.000 0.000 |
| C1 | 0.012 -0.010 -0.013 | -0.025 0.002 0.008 | 0.007 -0.020 -0.004 | -0.012 0.000 0.003 | 0.679 -0.018 -0.172 |
| C2 | 0.018 -0.009 0.007 | -0.033 0.000 -0.023 | 0.013 -0.030 0.018 | 0.011 -0.002 -0.004 | -0.684 0.019 0.183 |
| C3 | -0.017 -0.012 -0.011 | -0.011 -0.006 0.004 | -0.005 -0.010 0.003 | -0.027 -0.381 -0.465 | 0.000 -0.007 -0.008 |
| C4 | 0.006 -0.014 -0.010 | -0.012 -0.009 0.006 | 0.006 -0.018 0.009 | 0.026 0.383 0.462 | 0.000 0.007 0.008 |
| C5 | 0.009 -0.011 -0.014 | -0.013 -0.005 0.010 | 0.002 -0.028 0.002 | 0.028 0.026 0.002 | -0.006 -0.005 0.000 |
| C6 | 0.008 -0.010 -0.009 | -0.016 -0.002 0.015 | 0.004 -0.029 -0.007 | -0.027 -0.025 -0.002 | 0.006 0.005 0.000 |
| C7 | 0.003 -0.011 -0.024 | -0.009 -0.004 -0.006 | -0.003 -0.005 0.005 | 0.123 -0.040 -0.151 | 0.033 -0.011 -0.041 |
| C8 | 0.012 -0.014 -0.016 | -0.012 0.000 -0.008 | -0.005 -0.022 0.007 | -0.124 0.039 0.151 | -0.034 0.011 0.041 |
| C9 | 0.013 -0.009 -0.005 | -0.013 -0.010 0.002 | -0.002 -0.026 0.011 | -0.208 -0.231 -0.016 | 0.018 0.020 0.001 |
| C10 | 0.008 -0.004 -0.008 | -0.019 -0.004 -0.004 | -0.005 -0.024 0.017 | 0.208 0.232 0.018 | -0.018 -0.020 -0.002 |
| C11 | 0.002 -0.006 -0.001 | -0.011 -0.008 -0.001 | -0.004 -0.010 -0.003 | 0.000 0.000 0.000 | 0.005 0.004 0.000 |
| C12 | -0.002 -0.002 0.002 | -0.009 -0.010 0.000 | -0.001 -0.014 0.002 | 0.000 0.000 0.000 | -0.004 -0.004 0.000 |
| Na1 | 0.077 0.026 -0.013 | -0.151 -0.049 0.009 | 0.081 -0.031 0.003 | 0.000 0.000 0.000 | 0.001 0.000 0.002 |
| Na2 | 0.007 -0.006 -0.016 | -0.027 -0.026 0.007 | -0.033 -0.056 0.012 | -0.001 0.000 0.000 | 0.000 0.001 0.000 |
| Na3 | -0.016 -0.026 0.022 | -0.003 -0.012 0.003 | 0.014 -0.006 0.006 | 0.000 -0.001 0.000 | 0.000 0.000 0.000 |
| Na4 | -0.037 0.026 0.008 | -0.005 -0.026 -0.008 | 0.008 -0.027 0.005 | -0.001 -0.001 0.000 | 0.000 0.000 0.000 |
| Na5 | 0.024 -0.003 -0.001 | -0.049 0.004 -0.023 | 0.020 -0.054 0.006 | 0.000 -0.001 0.000 | -0.001 0.000 0.001 |
| Na6 | 0.012 0.010 -0.026 | -0.003 0.009 0.027 | -0.039 -0.095 -0.026 | 0.000 0.000 0.000 | 0.000 0.000 0.000 |
| Na7 | 0.009 -0.014 -0.009 | 0.001 -0.017 0.012 | -0.009 -0.037 0.013 | 0.000 0.001 -0.001 | 0.000 0.000 0.000 |
| Na8 | 0.002 -0.022 -0.014 | -0.020 -0.005 0.013 | 0.005 -0.036 0.019 | 0.000 0.000 -0.001 | 0.000 0.000 0.000 |
| Na9 | 0.016 -0.009 0.001 | -0.008 0.004 0.005 | -0.081 -0.093 0.025 | 0.000 0.000 0.001 | 0.000 0.000 0.000 |
| Cu1 | 0.045 -0.049 0.067 | 0.202 -0.041 0.019 | 0.135 0.016 -0.009 | 0.000 0.000 0.000 | 0.000 0.000 0.000 |
| Cu2 | -0.097 -0.023 -0.080 | 0.032 0.027 -0.101 | 0.030 0.133 -0.017 | 0.000 0.000 0.000 | 0.000 0.000 0.000 |
| Cu3 | -0.027 0.032 -0.013 | 0.045 0.038 0.062 | 0.025 0.072 -0.050 | 0.000 0.000 0.000 | 0.000 0.000 0.000 |
| Cu4 | -0.053 0.043 -0.028 | 0.031 0.087 -0.087 | -0.021 0.041 -0.007 | 0.000 0.000 0.000 | 0.000 0.000 0.000 |
| Cu5 | -0.068 -0.038 -0.092 | -0.018 0.017 -0.085 | -0.027 0.085 -0.096 | 0.000 0.000 0.000 | 0.000 0.000 0.000 |
| Cu6 | -0.010 -0.016 0.043 | 0.053 0.044 -0.026 | 0.006 0.083 0.013 | 0.000 0.000 0.000 | 0.000 0.000 0.000 |
| Cu7 | 0.343 0.264 0.150 | -0.034 -0.021 -0.015 | -0.169 -0.036 -0.095 | 0.000 0.000 0.000 | 0.000 0.000 0.000 |
| Cu8 | -0.060 -0.058 -0.060 | 0.045 -0.002 0.068 | 0.031 0.075 0.029 | 0.000 0.000 0.000 | 0.000 0.000 0.000 |
| Cu9 | -0.111 -0.112 0.253 | 0.048 -0.044 -0.031 | 0.064 0.029 -0.139 | 0.000 0.000 0.000 | 0.000 0.000 0.000 |
| Cu10 | -0.060 -0.022 0.001 | -0.043 -0.070 -0.036 | -0.057 -0.019 -0.053 | 0.000 0.000 0.000 | 0.000 0.000 0.000 |
| Cu11 | 0.068 0.066 -0.023 | 0.242 0.167 -0.083 | 0.104 0.034 -0.024 | 0.000 0.000 0.000 | 0.000 0.000 0.000 |
| Cu12 | -0.083 0.178 0.047 | 0.043 -0.012 0.022 | 0.023 0.031 -0.013 | 0.000 0.000 0.000 | 0.000 0.000 0.000 |
| Ga1 | 0.058 -0.001 0.045 | 0.239 -0.084 0.066 | 0.006 -0.090 0.101 | 0.000 0.000 0.000 | 0.000 0.000 0.000 |
| Ga2 | 0.241 0.298 0.136 | 0.097 0.060 0.060 | 0.050 0.149 0.151 | 0.000 0.000 0.000 | 0.000 0.000 0.000 |
| Ga3 | -0.105 -0.041 -0.043 | -0.005 0.108 0.099 | 0.138 -0.035 -0.126 | 0.000 0.000 0.000 | 0.000 0.000 0.000 |
| Ga4 | -0.094 -0.101 0.030 | 0.010 -0.078 0.029 | 0.010 0.020 0.133 | 0.000 0.000 0.000 | 0.000 0.000 0.000 |
| Ga5 | -0.086 -0.002 -0.193 | -0.006 0.033 -0.043 | -0.006 0.054 0.013 | 0.000 0.000 0.000 | 0.000 0.000 0.000 |
| Ga6 | 0.042 -0.012 0.027 | 0.169 -0.046 -0.002 | 0.113 -0.087 0.096 | 0.000 0.000 0.000 | 0.000 0.000 0.000 |
| Ga7 | 0.045 0.061 -0.010 | 0.104 -0.021 0.047 | -0.018 -0.044 0.016 | 0.000 0.000 0.000 | 0.000 0.000 0.000 |
| Ga8 | -0.183 0.097 0.043 | 0.015 -0.007 -0.030 | 0.029 0.036 -0.077 | 0.000 0.000 0.000 | 0.000 0.000 0.000 |
| Ga9 | -0.145 -0.047 0.109 | 0.053 0.060 0.146 | 0.056 0.127 0.039 | 0.000 0.000 0.000 | 0.000 0.000 0.000 |
| In1 | 0.146 0.015 0.084 | -0.107 -0.287 0.137 | -0.118 -0.142 0.065 | 0.000 0.000 0.000 | 0.000 0.000 0.000 |
| In2 | -0.105 -0.116 -0.096 | -0.057 0.053 -0.109 | -0.063 0.158 -0.072 | 0.000 0.000 0.000 | 0.000 0.000 0.000 |
| In3 | -0.060 -0.200 -0.004 | 0.012 -0.052 -0.007 | -0.027 0.117 0.007 | 0.000 0.000 0.000 | 0.000 0.000 0.000 |
| In4 | 0.213 -0.057 0.049 | -0.430 0.378 -0.108 | 0.254 -0.553 0.010 | 0.000 0.000 0.000 | 0.000 0.000 0.000 |
| In5 | -0.056 0.049 -0.109 | -0.096 0.122 0.069 | -0.103 0.191 0.054 | 0.000 0.000 0.000 | 0.000 0.000 0.000 |
| In6 | -0.062 -0.068 0.006 | -0.023 -0.107 -0.028 | -0.009 -0.026 -0.031 | 0.000 0.000 0.000 | 0.000 0.000 0.000 |
| In7 | -0.038 0.049 -0.113 | -0.023 -0.034 -0.087 | -0.052 -0.069 -0.045 | 0.000 0.000 0.000 | 0.000 0.000 0.000 |
| In8 | 0.016 0.047 -0.055 | -0.114 -0.152 0.022 | -0.207 -0.057 0.057 | 0.000 0.000 0.000 | 0.000 0.000 0.000 |
| In9 | 0.143 -0.049 0.007 | 0.032 -0.001 0.019 | -0.052 0.158 -0.026 | 0.000 0.000 0.000 | 0.000 0.000 0.000 |

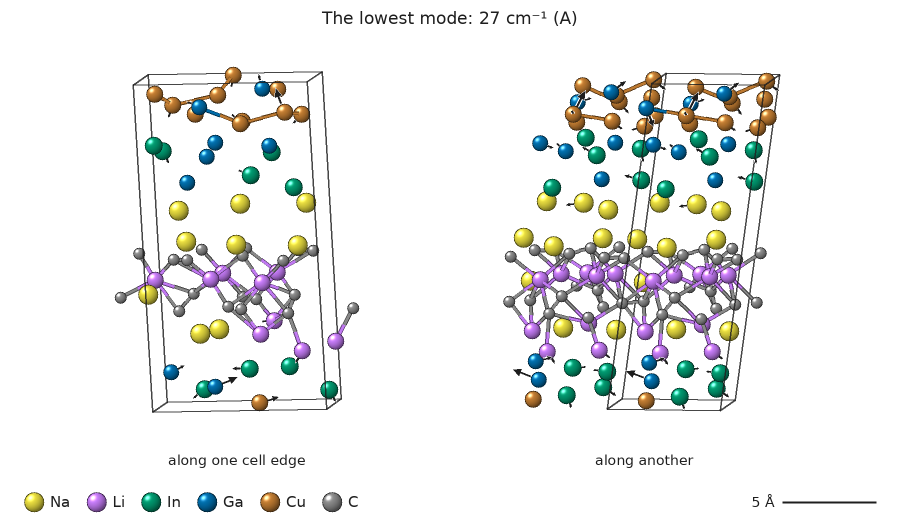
The lowest mode of polymorph S1 of Na3Li3In3Ga3Cu4C4, at 27 cm⁻¹ (A). Its kinetic energy and motion: Cu 41%, Ga 34%, In 23%. The arrows give the atoms' displacements, much enlarged and seen along two edges of the cell. Those under 15% of the largest are left out.

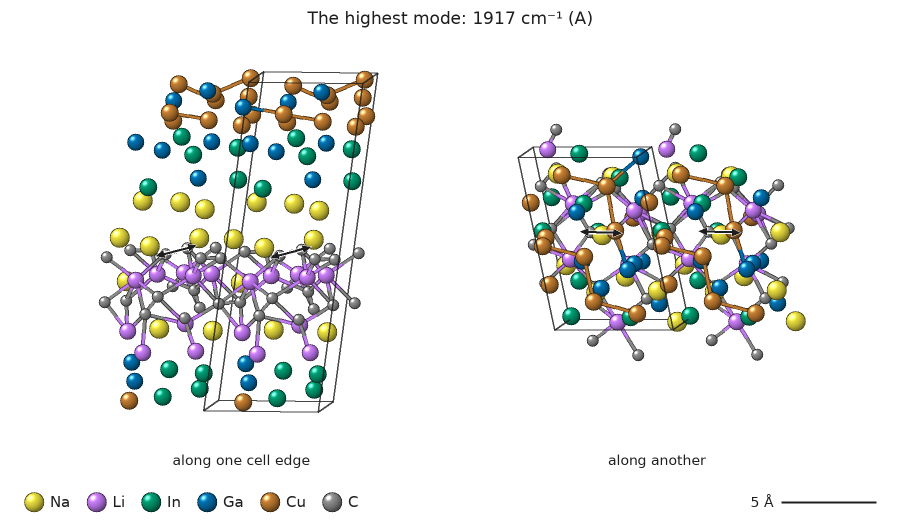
The highest mode of polymorph S1 of Na3Li3In3Ga3Cu4C4, at 1917 cm⁻¹ (A). Its kinetic energy and motion: C 100%; stretches C–C. The arrows give the atoms' displacements, much enlarged and seen along two edges of the cell. Those under 15% of the largest are left out.

### Convergence and error bars

To test the settings, a mode was frozen in, by 0.03 Å for the atom that moves most, in both senses. The table has its normal coordinate Q in Å √amu, and the returned forces projected on it, in eV/(Å √amu). The frequency is 521.47 times the root of (F₋ − F₊)/2Q.

| Mode | k-mesh | Cutoff (eV) | Q | F₊ | F₋ | cm⁻¹ |
| --- | --- | --- | --- | --- | --- | --- |
| 27 cm⁻¹ (A) | 6×4×2 | 500 | 0.52242 | -0.001202 | 0.001527 | 26.65 |
| 27 cm⁻¹ (A) | 9×6×3 | 500 | 0.52242 | -0.001988 | 0.000496 | 25.43 |
| 27 cm⁻¹ (A) | 6×4×2 | 650 | 0.52242 | -0.001177 | 0.001548 | 26.63 |
| 1917 cm⁻¹ (A) | 6×4×2 | 500 | 0.14684 | -2.361831 | 1.669262 | 1931.96 |
| 1917 cm⁻¹ (A) | 9×6×3 | 500 | 0.14684 | -2.361629 | 1.669538 | 1931.97 |
| 1917 cm⁻¹ (A) | 6×4×2 | 650 | 0.14684 | -2.361079 | 1.670118 | 1931.98 |

So the mode at 27 cm⁻¹ (A) moves by 1.22 for the finer mesh, 0.02 for the higher cutoff, 0.11 for freezing the mode in place of single atoms and 0.38 for the noise in the force constants, which add in quadrature to ±1.3 cm⁻¹.

So the mode at 1917 cm⁻¹ (A) moves by 0.02 for the finer mesh, 0.02 for the higher cutoff, 15.38 for freezing the mode in place of single atoms and 0.36 for the noise in the force constants, which add in quadrature to ±15.4 cm⁻¹.

A frozen mode moves its atoms further than the force constants' step does, so in a stiff bond the change from freezing it is largely that longer step's anharmonicity, and overstates the error.

The error bars are numerical, and rounded up. They leave out the functional's own error, which is usually the larger, and all effects of temperature.

### Against the learned potential

The search for structures calculated the same modes in its learned interatomic potential, which is neither PET-MAD nor PET-OMat, and returned the frequencies in the last column.

| Place | DFT (cm⁻¹) | Potential (cm⁻¹) |
| --- | --- | --- |
| 1 | 27 | 23 |
| 2 | 28 | 27 |
| 3 | 34 | 32 |
| 4 | 36 | 35 |
| 5 | 39 | 37 |
| 6 | 41 | 39 |
| 7 | 45 | 43 |
| 8 | 47 | 45 |
| 9 | 48 | 48 |
| 10 | 52 | 50 |
| 11 | 53 | 51 |
| 12 | 55 | 54 |
| 13 | 58 | 57 |
| 14 | 61 | 59 |
| 15 | 62 | 59 |
| 16 | 66 | 63 |
| 17 | 68 | 66 |
| 18 | 69 | 66 |
| 19 | 70 | 68 |
| 20 | 72 | 69 |
| 21 | 73 | 71 |
| 22 | 75 | 73 |
| 23 | 77 | 75 |
| 24 | 78 | 76 |
| 25 | 80 | 78 |
| 26 | 81 | 79 |
| 27 | 83 | 80 |
| 28 | 83 | 81 |
| 29 | 84 | 82 |
| 30 | 86 | 82 |
| 31 | 87 | 84 |
| 32 | 90 | 87 |
| 33 | 90 | 88 |
| 34 | 91 | 89 |
| 35 | 92 | 90 |
| 36 | 93 | 91 |
| 37 | 95 | 93 |
| 38 | 95 | 93 |
| 39 | 99 | 96 |
| 40 | 99 | 97 |
| 41 | 101 | 98 |
| 42 | 102 | 99 |
| 43 | 103 | 100 |
| 44 | 103 | 101 |
| 45 | 104 | 103 |
| 46 | 106 | 104 |
| 47 | 107 | 104 |
| 48 | 108 | 106 |
| 49 | 110 | 107 |
| 50 | 111 | 109 |
| 51 | 113 | 109 |
| 52 | 115 | 111 |
| 53 | 115 | 112 |
| 54 | 118 | 113 |
| 55 | 118 | 115 |
| 56 | 119 | 116 |
| 57 | 120 | 117 |
| 58 | 122 | 118 |
| 59 | 123 | 120 |
| 60 | 124 | 121 |
| 61 | 125 | 122 |
| 62 | 127 | 123 |
| 63 | 128 | 125 |
| 64 | 128 | 126 |
| 65 | 131 | 128 |
| 66 | 131 | 128 |
| 67 | 134 | 130 |
| 68 | 135 | 131 |
| 69 | 136 | 132 |
| 70 | 136 | 133 |
| 71 | 138 | 134 |
| 72 | 140 | 136 |
| 73 | 142 | 137 |
| 74 | 142 | 139 |
| 75 | 145 | 140 |
| 76 | 148 | 144 |
| 77 | 148 | 145 |
| 78 | 149 | 146 |
| 79 | 150 | 146 |
| 80 | 151 | 147 |
| 81 | 152 | 148 |
| 82 | 154 | 150 |
| 83 | 156 | 152 |
| 84 | 157 | 152 |
| 85 | 158 | 154 |
| 86 | 159 | 156 |
| 87 | 160 | 157 |
| 88 | 161 | 157 |
| 89 | 164 | 160 |
| 90 | 165 | 161 |
| 91 | 167 | 162 |
| 92 | 168 | 163 |
| 93 | 168 | 164 |
| 94 | 170 | 167 |
| 95 | 172 | 167 |
| 96 | 175 | 169 |
| 97 | 175 | 170 |
| 98 | 177 | 172 |
| 99 | 178 | 173 |
| 100 | 180 | 175 |
| 101 | 181 | 177 |
| 102 | 182 | 178 |
| 103 | 183 | 179 |
| 104 | 186 | 180 |
| 105 | 187 | 182 |
| 106 | 189 | 185 |
| 107 | 191 | 188 |
| 108 | 192 | 190 |
| 109 | 194 | 190 |
| 110 | 200 | 195 |
| 111 | 200 | 195 |
| 112 | 202 | 197 |
| 113 | 206 | 199 |
| 114 | 208 | 202 |
| 115 | 209 | 203 |
| 116 | 211 | 204 |
| 117 | 212 | 207 |
| 118 | 215 | 210 |
| 119 | 217 | 212 |
| 120 | 217 | 214 |
| 121 | 221 | 217 |
| 122 | 223 | 219 |
| 123 | 226 | 221 |
| 124 | 227 | 222 |
| 125 | 229 | 226 |
| 126 | 232 | 227 |
| 127 | 233 | 228 |
| 128 | 235 | 230 |
| 129 | 238 | 233 |
| 130 | 238 | 234 |
| 131 | 241 | 236 |
| 132 | 247 | 244 |
| 133 | 249 | 245 |
| 134 | 257 | 253 |
| 135 | 258 | 254 |
| 136 | 262 | 259 |
| 137 | 263 | 259 |
| 138 | 264 | 261 |
| 139 | 272 | 267 |
| 140 | 274 | 270 |
| 141 | 277 | 275 |
| 142 | 280 | 276 |
| 143 | 283 | 283 |
| 144 | 298 | 297 |
| 145 | 302 | 297 |
| 146 | 306 | 303 |
| 147 | 310 | 305 |
| 148 | 317 | 312 |
| 149 | 323 | 316 |
| 150 | 327 | 322 |
| 151 | 334 | 328 |
| 152 | 343 | 337 |
| 153 | 348 | 342 |
| 154 | 354 | 353 |
| 155 | 359 | 353 |
| 156 | 365 | 360 |
| 157 | 368 | 365 |
| 158 | 372 | 367 |
| 159 | 383 | 378 |
| 160 | 393 | 390 |
| 161 | 410 | 401 |
| 162 | 411 | 406 |
| 163 | 417 | 413 |
| 164 | 421 | 415 |
| 165 | 430 | 423 |
| 166 | 434 | 430 |
| 167 | 451 | 443 |
| 168 | 458 | 455 |
| 169 | 463 | 464 |
| 170 | 492 | 488 |
| 171 | 493 | 490 |
| 172 | 1881 | 1864 |
| 173 | 1896 | 1866 |
| 174 | 1910 | 1881 |
| 175 | 1912 | 1887 |
| 176 | 1912 | 1888 |
| 177 | 1917 | 1890 |

Paired in order of frequency, the learned potential's 177 optical modes differ from DFT's by 6 cm⁻¹ in root mean square, and by 30 at most. Above 100 cm⁻¹ the potential is 2.2% lower at the median. Its lowest is 23 cm⁻¹ and its highest 1890. Each method is on its own relaxed cell.

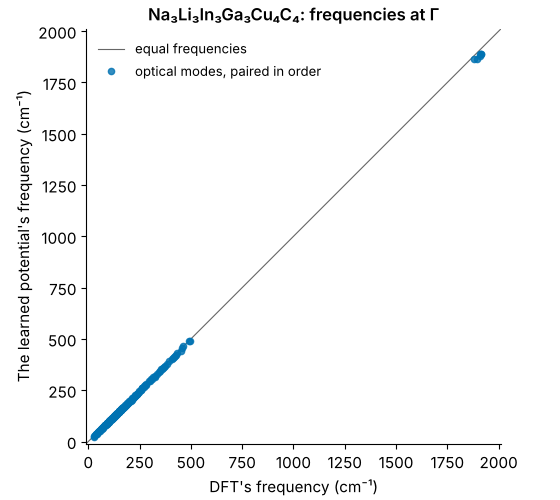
The optical frequencies at Γ of polymorph S1 of Na3Li3In3Ga3Cu4C4, in the learned potential against DFT, paired in order of frequency and not by symmetry. An imaginary frequency is drawn as negative.

```
Our DFT code, r²SCAN+rVV10, a relaxation of the cell and the atoms: 60 atoms (P1 at rest), 6×4×2 k-points, 500 eV, 86 s on one NVIDIA GB200 GPU
Our DFT code, r²SCAN+rVV10, the forces and stress at rest: 60 atoms (P1 at rest), 6×4×2 k-points, 500 eV, 12 s on one NVIDIA GB200 GPU
Our DFT code, r²SCAN+rVV10, the forces of a displaced cell: 60 atoms (P1 at rest), 6×4×2 k-points, 500 eV, 11 s (median of 360 runs) on one NVIDIA GB200 GPU
Our DFT code, r²SCAN+rVV10, the forces of a frozen mode: 60 atoms (P1 at rest), 6×4×2 k-points, 500 eV, 11 s (median of 4 runs) on one NVIDIA GB200 GPU
Our DFT code, r²SCAN+rVV10, the forces of a frozen mode: 60 atoms (P1 at rest), 9×6×3 k-points, 500 eV, 27 s (median of 4 runs) on one NVIDIA GB200 GPU
Our DFT code, r²SCAN+rVV10, the forces of a frozen mode: 60 atoms (P1 at rest), 6×4×2 k-points, 650 eV, 15 s (median of 4 runs) on one NVIDIA GB200 GPU
```

### Limits

Only Γ was calculated, so these modes say nothing of distortions that enlarge the cell. They are harmonic, at 0 K.
